# Simulated properties of Zn5SbSe4SCl3, polymorph F3 (part 2 of 3)

The nominal charges in Zn5SbSe4SCl3 are Zn +2, Sb +3, Se -2, S -2 and Cl -1. A structure search gave the polymorphs and their orderings their names. “The learned potential” is the interatomic potential of that search. PET-MAD and PET-OMat are open learned potentials, and are named wherever they're used. Our DFT code, like VASP, is a plane-wave DFT code. These logs supplement a report on the compound, whose other calculations supply the inputs that aren't derived here.

## Molecular dynamics of Zn5SbSe4SCl3, polymorph F3

Classical molecular dynamics in a learned interatomic potential, by velocity Verlet with stochastic rescaling of the velocities and of the cell, which sample the constant-temperature, constant-pressure ensemble. It asks whether the structure survives heat, where it melts, and how its atoms move. The nuclei are classical, which overstates the heat capacity and the expansion of light or stiffly bound atoms near room temperature, and understates their motion. The potential has no explicit electrons. The runs last tens of picoseconds in small boxes, so surviving them shows that nothing happens quickly, and says nothing of slow decomposition.

Polymorph F3 has several orderings. Those run were F3-1 (54%) and F3-2 (38%), with the shares that they stand for at 300 K, by which the averages are weighted. No run is long enough for the orderings to come to equilibrium, so each keeps the one that it began with unless atoms are seen to move.

### Ordering F3-1

#### The box

Relaxed again in the learned potential, the cell has 14 atoms, with a = 3.902, b = 6.389 and c = 13.808 Å, α = 93.7°, β = 90.0° and γ = 90.0°. Its volume is 24.535 Å³ per atom, the same as in r²SCAN+rVV10. This is the smallest cell with its shortest edges, and all directions below refer to it.

| Atom | Element | x | y | z |
| --- | --- | --- | --- | --- |
| 1 | S | 0.0000 | 0.2508 | 0.8763 |
| 2 | Cl | 0.5000 | 0.2520 | 0.1038 |
| 3 | Cl | 0.5000 | 0.2215 | 0.6428 |
| 4 | Cl | 0.0000 | 0.7682 | 0.0345 |
| 5 | Zn | 0.0000 | 0.1254 | 0.0302 |
| 6 | Zn | 0.5000 | 0.5844 | 0.6241 |
| 7 | Zn | 0.0000 | 0.5214 | 0.3706 |
| 8 | Zn | 0.5000 | 0.1214 | 0.7994 |
| 9 | Zn | 0.0000 | 0.6185 | 0.8774 |
| 10 | Se | 0.0000 | 0.6818 | 0.5354 |
| 11 | Se | 0.5000 | 0.6702 | 0.2896 |
| 12 | Se | 0.5000 | 0.7388 | 0.7922 |
| 13 | Se | 0.0000 | 0.1521 | 0.3117 |
| 14 | Sb | 0.5000 | 0.9863 | 0.4131 |

It was repeated 4×3×2 times, which gives 336 atoms and a box 15.6 Å wide at its narrowest. The time step was 3 fs, set by the lightest atom.

#### Heating until it flows

Three independent runs began at 100 K and were heated at 20 K/ps at zero pressure, with the cell free to change size and shape. The first run's table has every element. Each row is a mean over 2 ps. An element's order is the projection of its 20 strongest Bragg amplitudes on those of the crystal at rest, Re Σ F(hkl) F₀(hkl)* / Σ |F₀(hkl)|². Vibration lowers it gently, and melting takes it to 0. Its move is the mean squared shift, in Å², of its atoms' mean positions since two rows before. The order counts as lost from where its mean over the atoms stays under 0.25, which sliding layers or turning groups can bring about too. The box flows from where every element's move stays over 1.5 Å².

| T (K) | Enthalpy (meV/atom) | V (Å³/atom) | S order | Cl order | Zn order | Se order | Sb order | Mean order | S move | Cl move | Zn move | Se move | Sb move |
| --- | --- | --- | --- | --- | --- | --- | --- | --- | --- | --- | --- | --- | --- |
| 120 | 0.0 | 24.677 | 0.99 | 0.97 | 0.98 | 0.97 | 0.99 | 0.98 | 0.00 | 0.00 | 0.00 | 0.00 | 0.00 |
| 160 | 9.8 | 24.668 | 0.99 | 0.97 | 0.97 | 0.97 | 0.99 | 0.97 | 0.00 | 0.00 | 0.00 | 0.00 | 0.00 |
| 199 | 19.9 | 24.619 | 0.99 | 0.96 | 0.97 | 0.96 | 0.99 | 0.97 | 0.00 | 0.00 | 0.00 | 0.00 | 0.00 |
| 239 | 28.5 | 24.734 | 0.99 | 0.95 | 0.96 | 0.95 | 0.99 | 0.96 | 0.00 | 0.00 | 0.00 | 0.00 | 0.00 |
| 279 | 40.1 | 24.791 | 0.99 | 0.95 | 0.96 | 0.95 | 0.98 | 0.96 | 0.00 | 0.00 | 0.00 | 0.00 | 0.00 |
| 319 | 50.5 | 24.650 | 0.98 | 0.93 | 0.95 | 0.95 | 0.98 | 0.95 | 0.00 | 0.00 | 0.00 | 0.00 | 0.00 |
| 358 | 59.8 | 24.724 | 0.98 | 0.93 | 0.95 | 0.94 | 0.98 | 0.95 | 0.00 | 0.00 | 0.00 | 0.00 | 0.00 |
| 398 | 69.7 | 24.960 | 0.98 | 0.92 | 0.94 | 0.93 | 0.98 | 0.94 | 0.00 | 0.00 | 0.00 | 0.00 | 0.00 |
| 438 | 83.1 | 24.987 | 0.98 | 0.92 | 0.93 | 0.92 | 0.97 | 0.93 | 0.00 | 0.00 | 0.00 | 0.00 | 0.00 |
| 478 | 98.9 | 24.958 | 0.97 | 0.91 | 0.92 | 0.91 | 0.97 | 0.92 | 0.00 | 0.01 | 0.01 | 0.01 | 0.01 |
| 518 | 104.3 | 24.880 | 0.98 | 0.91 | 0.92 | 0.91 | 0.97 | 0.92 | 0.00 | 0.00 | 0.00 | 0.00 | 0.00 |
| 557 | 116.0 | 24.919 | 0.97 | 0.90 | 0.91 | 0.91 | 0.97 | 0.92 | 0.00 | 0.00 | 0.00 | 0.00 | 0.00 |
| 597 | 127.7 | 25.323 | 0.98 | 0.89 | 0.91 | 0.89 | 0.96 | 0.91 | 0.00 | 0.01 | 0.01 | 0.01 | 0.01 |
| 637 | 139.1 | 25.223 | 0.97 | 0.88 | 0.91 | 0.89 | 0.97 | 0.91 | 0.00 | 0.01 | 0.00 | 0.01 | 0.00 |
| 677 | 147.5 | 25.285 | 0.97 | 0.88 | 0.91 | 0.88 | 0.96 | 0.90 | 0.00 | 0.01 | 0.01 | 0.01 | 0.00 |
| 716 | 156.5 | 25.112 | 0.97 | 0.88 | 0.90 | 0.89 | 0.96 | 0.90 | 0.00 | 0.01 | 0.01 | 0.01 | 0.01 |
| 756 | 170.5 | 25.369 | 0.97 | 0.86 | 0.88 | 0.88 | 0.96 | 0.89 | 0.00 | 0.01 | 0.01 | 0.01 | 0.01 |
| 796 | 179.3 | 25.427 | 0.96 | 0.86 | 0.88 | 0.87 | 0.95 | 0.88 | 0.00 | 0.01 | 0.01 | 0.01 | 0.01 |
| 836 | 189.3 | 25.538 | 0.96 | 0.84 | 0.87 | 0.87 | 0.96 | 0.88 | 0.00 | 0.01 | 0.01 | 0.01 | 0.00 |
| 876 | 200.2 | 25.303 | 0.96 | 0.84 | 0.86 | 0.85 | 0.95 | 0.87 | 0.00 | 0.01 | 0.01 | 0.00 | 0.00 |
| 915 | 217.1 | 25.287 | 0.96 | 0.83 | 0.85 | 0.85 | 0.95 | 0.86 | 0.00 | 0.01 | 0.01 | 0.01 | 0.01 |
| 955 | 224.0 | 25.327 | 0.96 | 0.82 | 0.85 | 0.84 | 0.94 | 0.86 | 0.01 | 0.02 | 0.01 | 0.01 | 0.01 |
| 995 | 241.0 | 25.430 | 0.96 | 0.83 | 0.85 | 0.84 | 0.94 | 0.86 | 0.01 | 0.01 | 0.01 | 0.01 | 0.01 |
| 1035 | 244.9 | 25.604 | 0.95 | 0.82 | 0.84 | 0.84 | 0.95 | 0.85 | 0.00 | 0.01 | 0.01 | 0.01 | 0.01 |
| 1074 | 267.0 | 25.349 | 0.96 | 0.83 | 0.83 | 0.83 | 0.94 | 0.84 | 0.01 | 0.02 | 0.01 | 0.01 | 0.01 |
| 1114 | 271.0 | 25.524 | 0.95 | 0.81 | 0.82 | 0.83 | 0.94 | 0.84 | 0.01 | 0.02 | 0.09 | 0.01 | 0.01 |
| 1154 | 276.2 | 25.603 | 0.95 | 0.80 | 0.81 | 0.82 | 0.94 | 0.83 | 0.01 | 0.02 | 0.03 | 0.01 | 0.01 |
| 1194 | 303.8 | 25.569 | 0.94 | 0.78 | 0.80 | 0.81 | 0.93 | 0.82 | 0.01 | 0.03 | 0.10 | 0.01 | 0.01 |
| 1234 | 323.7 | 25.735 | 0.94 | 0.76 | 0.79 | 0.80 | 0.92 | 0.81 | 0.03 | 0.04 | 0.11 | 0.03 | 0.04 |
| 1273 | 338.0 | 25.981 | 0.93 | 0.76 | 0.76 | 0.77 | 0.91 | 0.79 | 0.01 | 0.04 | 0.11 | 0.02 | 0.02 |
| 1313 | 337.9 | 26.143 | 0.93 | 0.73 | 0.75 | 0.75 | 0.91 | 0.77 | 0.01 | 0.03 | 0.08 | 0.03 | 0.04 |
| 1353 | 353.2 | 25.996 | 0.93 | 0.75 | 0.74 | 0.76 | 0.91 | 0.77 | 0.01 | 0.03 | 0.10 | 0.02 | 0.02 |
| 1393 | 366.6 | 26.105 | 0.92 | 0.75 | 0.73 | 0.74 | 0.90 | 0.76 | 0.04 | 0.06 | 0.07 | 0.06 | 0.07 |
| 1433 | 377.8 | 25.781 | 0.93 | 0.74 | 0.72 | 0.75 | 0.90 | 0.76 | 0.01 | 0.04 | 0.04 | 0.02 | 0.02 |
| 1472 | 406.2 | 26.236 | 0.91 | 0.70 | 0.70 | 0.75 | 0.90 | 0.74 | 0.05 | 0.11 | 0.12 | 0.04 | 0.03 |
| 1512 | 411.1 | 26.322 | 0.91 | 0.70 | 0.67 | 0.72 | 0.88 | 0.72 | 0.06 | 0.07 | 0.23 | 0.07 | 0.09 |
| 1552 | 426.3 | 26.516 | 0.90 | 0.66 | 0.66 | 0.67 | 0.88 | 0.70 | 0.06 | 0.12 | 0.20 | 0.08 | 0.08 |
| 1592 | 417.7 | 26.196 | 0.91 | 0.70 | 0.70 | 0.68 | 0.86 | 0.72 | 0.05 | 0.09 | 0.22 | 0.05 | 0.05 |
| 1631 | 426.1 | 26.574 | 0.86 | 0.64 | 0.63 | 0.66 | 0.87 | 0.67 | 0.06 | 0.12 | 0.28 | 0.06 | 0.07 |
| 1671 | 452.3 | 26.546 | 0.89 | 0.65 | 0.62 | 0.67 | 0.85 | 0.68 | 0.05 | 0.11 | 0.27 | 0.06 | 0.08 |
| 1711 | 478.0 | 26.589 | 0.88 | 0.59 | 0.57 | 0.65 | 0.84 | 0.64 | 0.05 | 0.19 | 0.74 | 0.06 | 0.05 |
| 1751 | 516.5 | 26.645 | 0.83 | 0.56 | 0.48 | 0.61 | 0.84 | 0.58 | 0.09 | 0.96 | 2.39 | 0.12 | 0.10 |
| 1791 | 580.6 | 27.388 | 0.67 | 0.40 | 0.26 | 0.47 | 0.76 | 0.41 | 0.45 | 1.51 | 3.33 | 0.37 | 0.32 |
| 1830 | 642.5 | 27.974 | 0.38 | 0.14 | 0.06 | 0.15 | 0.46 | 0.15 | 2.37 | 4.74 | 8.74 | 2.66 | 2.11 |
| 1870 | 679.2 | 29.311 | 0.16 | 0.07 | 0.02 | 0.03 | 0.18 | 0.05 | 5.78 | 9.50 | 12.12 | 4.65 | 3.75 |
| 1910 | 701.5 | 30.615 | 0.13 | 0.02 | 0.01 | 0.00 | 0.06 | 0.02 | 8.36 | 13.03 | 14.41 | 8.73 | 9.13 |
| 1950 | 736.7 | 30.940 | 0.07 | 0.00 | -0.01 | -0.01 | 0.06 | 0.00 | 7.36 | 18.72 | 14.71 | 11.56 | 16.00 |
| 1989 | 742.7 | 31.338 | 0.10 | 0.01 | 0.01 | -0.02 | 0.00 | 0.01 | 11.12 | 24.94 | 20.80 | 15.60 | 16.98 |
| 2029 | 768.3 | 31.802 | 0.03 | 0.00 | 0.00 | 0.01 | -0.01 | 0.01 | 11.30 | 22.88 | 21.53 | 15.25 | 13.81 |

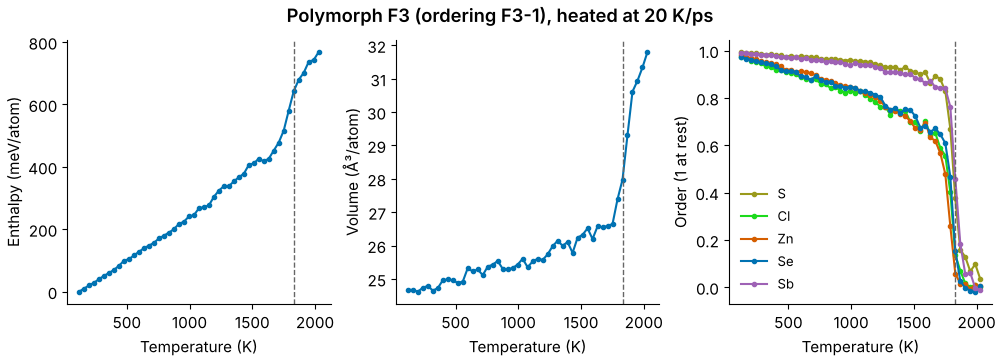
The enthalpy (from the first point), volume and each element's order as polymorph F3 (ordering F3-1) is heated at 20 K/ps in the learned potential. The dashed line, at 1830 K, is where the order's mean over the atoms falls under 0.25 for good.

Heated at 20 K/ps, the crystal lost its order at about 1830 K and flowed from there. A perfect crystal with no surface superheats at this rate, so it would melt below where it flowed.

Another run, with the order's mean over the atoms, and the least move among the elements:

| T (K) | Enthalpy (meV/atom) | V (Å³/atom) | Mean order | Move |
| --- | --- | --- | --- | --- |
| 120 | 0.0 | 24.595 | 0.98 | 0.00 |
| 160 | 9.7 | 24.683 | 0.98 | 0.00 |
| 199 | 20.0 | 24.675 | 0.97 | 0.00 |
| 239 | 30.0 | 24.720 | 0.97 | 0.00 |
| 279 | 41.9 | 24.668 | 0.96 | 0.00 |
| 319 | 48.9 | 24.740 | 0.95 | 0.00 |
| 358 | 61.9 | 24.763 | 0.94 | 0.00 |
| 398 | 71.0 | 24.852 | 0.93 | 0.01 |
| 438 | 80.2 | 24.897 | 0.93 | 0.00 |
| 478 | 91.7 | 24.782 | 0.92 | 0.00 |
| 518 | 104.0 | 24.781 | 0.92 | 0.00 |
| 557 | 116.1 | 25.050 | 0.92 | 0.00 |
| 597 | 125.9 | 24.988 | 0.92 | 0.00 |
| 637 | 137.6 | 24.978 | 0.91 | 0.00 |
| 677 | 149.0 | 25.040 | 0.90 | 0.00 |
| 716 | 161.3 | 25.263 | 0.88 | 0.01 |
| 756 | 169.5 | 25.280 | 0.88 | 0.01 |
| 796 | 180.4 | 25.091 | 0.88 | 0.00 |
| 836 | 193.4 | 25.068 | 0.88 | 0.01 |
| 876 | 200.9 | 25.044 | 0.88 | 0.00 |
| 915 | 221.6 | 25.313 | 0.85 | 0.02 |
| 955 | 226.1 | 25.123 | 0.85 | 0.02 |
| 995 | 228.1 | 25.544 | 0.84 | 0.02 |
| 1035 | 248.0 | 25.641 | 0.83 | 0.01 |
| 1074 | 255.2 | 25.422 | 0.84 | 0.01 |
| 1114 | 269.1 | 25.489 | 0.83 | 0.02 |
| 1154 | 280.8 | 25.440 | 0.82 | 0.02 |
| 1194 | 298.1 | 25.835 | 0.80 | 0.01 |
| 1234 | 315.3 | 25.907 | 0.78 | 0.02 |
| 1273 | 309.6 | 25.738 | 0.79 | 0.01 |
| 1313 | 333.6 | 25.823 | 0.78 | 0.02 |
| 1353 | 354.3 | 25.954 | 0.77 | 0.01 |
| 1393 | 363.5 | 26.037 | 0.73 | 0.08 |
| 1433 | 379.2 | 26.084 | 0.75 | 0.02 |
| 1472 | 383.7 | 26.105 | 0.74 | 0.03 |
| 1512 | 420.4 | 26.435 | 0.71 | 0.02 |
| 1552 | 435.4 | 26.493 | 0.68 | 0.04 |
| 1592 | 440.4 | 26.545 | 0.70 | 0.04 |
| 1631 | 464.7 | 26.608 | 0.67 | 0.03 |
| 1671 | 493.3 | 27.693 | 0.59 | 0.08 |
| 1711 | 546.2 | 27.880 | 0.43 | 0.44 |
| 1751 | 604.8 | 28.269 | 0.19 | 1.41 |
| 1791 | 651.2 | 28.967 | 0.05 | 4.71 |
| 1830 | 688.1 | 29.998 | 0.02 | 8.12 |
| 1870 | 691.9 | 30.226 | 0.00 | 9.25 |
| 1910 | 717.8 | 31.154 | 0.00 | 11.43 |
| 1950 | 735.2 | 31.911 | 0.00 | 12.85 |
| 1989 | 749.6 | 32.103 | 0.01 | 12.32 |

Another run, with the order's mean over the atoms, and the least move among the elements:

| T (K) | Enthalpy (meV/atom) | V (Å³/atom) | Mean order | Move |
| --- | --- | --- | --- | --- |
| 120 | 0.0 | 24.523 | 0.98 | 0.00 |
| 160 | 10.9 | 24.551 | 0.98 | 0.00 |
| 199 | 22.0 | 24.597 | 0.97 | 0.00 |
| 239 | 31.3 | 24.718 | 0.96 | 0.00 |
| 279 | 39.3 | 24.743 | 0.96 | 0.00 |
| 319 | 51.2 | 24.701 | 0.95 | 0.00 |
| 358 | 62.1 | 24.630 | 0.94 | 0.00 |
| 398 | 73.7 | 24.790 | 0.93 | 0.00 |
| 438 | 86.2 | 24.963 | 0.93 | 0.00 |
| 478 | 92.0 | 24.978 | 0.93 | 0.01 |
| 518 | 108.1 | 24.945 | 0.92 | 0.00 |
| 557 | 117.4 | 25.156 | 0.91 | 0.00 |
| 597 | 125.2 | 24.965 | 0.91 | 0.01 |
| 637 | 133.0 | 25.094 | 0.90 | 0.01 |
| 677 | 144.8 | 25.320 | 0.89 | 0.01 |
| 716 | 166.6 | 25.274 | 0.88 | 0.00 |
| 756 | 172.3 | 25.162 | 0.87 | 0.01 |
| 796 | 186.1 | 25.219 | 0.87 | 0.01 |
| 836 | 195.1 | 25.489 | 0.87 | 0.01 |
| 876 | 206.2 | 25.511 | 0.86 | 0.01 |
| 915 | 212.4 | 25.339 | 0.86 | 0.00 |
| 955 | 228.4 | 25.275 | 0.86 | 0.02 |
| 995 | 235.7 | 25.327 | 0.84 | 0.02 |
| 1035 | 247.7 | 25.295 | 0.85 | 0.01 |
| 1074 | 260.1 | 25.179 | 0.83 | 0.01 |
| 1114 | 268.0 | 25.244 | 0.80 | 0.00 |
| 1154 | 281.7 | 25.754 | 0.78 | 0.00 |
| 1194 | 294.1 | 25.742 | 0.80 | 0.01 |
| 1234 | 312.6 | 25.994 | 0.80 | 0.02 |
| 1273 | 314.3 | 25.700 | 0.79 | 0.01 |
| 1313 | 331.0 | 25.641 | 0.78 | 0.01 |
| 1353 | 343.5 | 25.771 | 0.62 | 0.26 |
| 1393 | 355.9 | 26.339 | 0.56 | 0.34 |
| 1433 | 367.4 | 26.258 | 0.38 | 0.15 |
| 1472 | 381.1 | 26.340 | 0.24 | 0.60 |
| 1512 | 415.9 | 27.055 | 0.27 | 0.09 |
| 1552 | 430.0 | 26.881 | 0.30 | 0.06 |
| 1592 | 436.9 | 26.582 | 0.26 | 0.02 |
| 1631 | 456.8 | 26.480 | 0.28 | 0.04 |
| 1671 | 477.6 | 26.497 | 0.26 | 0.06 |
| 1711 | 498.4 | 27.120 | 0.28 | 0.12 |
| 1751 | 504.5 | 27.245 | 0.26 | 0.07 |
| 1791 | 525.6 | 27.386 | 0.22 | 0.29 |
| 1830 | 586.0 | 27.448 | 0.21 | 0.21 |
| 1870 | 662.5 | 28.197 | 0.07 | 2.56 |
| 1910 | 699.4 | 29.538 | 0.01 | 6.11 |
| 1950 | 730.4 | 30.991 | 0.00 | 8.27 |
| 1989 | 774.7 | 33.291 | 0.00 | 10.61 |
| 2029 | 789.7 | 34.249 | 0.01 | 11.78 |
| 2069 | 767.9 | 32.815 | 0.01 | 14.13 |

Read in the same way, the runs give:

| Run | Order lost (K) | Flows (K) |
| --- | --- | --- |
| 1 | 1830 | 1830 |
| 2 | 1751 | 1791 |
| 3 | 1791 | 1870 |

Over 3 independent heating runs the order was lost at 1791 ± 23 K. That error is the runs' scatter, and leaves out the potential's own. It is the standard error of the mean, or half the step between rows if that is larger.

#### The crystal beside its own melt

A second copy of the box was melted, and cooled to 1310 K. That melt and the crystal were each followed there for 8 ps at zero pressure. The enthalpy is from the crystal at rest. Errors are from five blocks, and are doubled, since blocks so short are correlated.

|  | Enthalpy (meV/atom) | V (Å³/atom) |
| --- | --- | --- |
| Crystal | 368.2 ± 8.0 | 26.100 ± 0.080 |
| Melt | 539.3 ± 9.0 | 29.841 ± 0.170 |

So the heat of melting at that temperature is 539.3 − 368.2 = 171 ± 12 meV per atom, and the volume changes by 29.841/26.100 − 1 = 14%. A melt that is thick at that temperature may not have had time to settle, which those errors leave out.

A surface takes away the barrier to melting, so such a melt was stacked on a slab of the crystal 31.7 Å thick, cut across the a axis where that leaves the least dipole. That gave 1008 atoms, 51.1 Å long, with two interfaces of 554 Å². Copies settled for 4 ps at each temperature and then ran for 40 ps at zero pressure. Melting takes up heat and freezing gives it out, so the enthalpy shows which side grows. The table has it in meV per atom, from the mean of each run's first three values.

| Time (ps) | 1050 K | 1180 K | 1310 K | 1440 K | 1570 K | 1700 K |
| --- | --- | --- | --- | --- | --- | --- |
| 1 | -0.2 | 0.5 | -1.1 | -10.9 | -7.5 | -17.4 |
| 3 | 0.5 | 2.0 | 4.3 | 6.6 | -2.3 | -0.2 |
| 5 | -0.4 | -2.5 | -3.1 | 4.3 | 9.8 | 17.6 |
| 7 | -4.3 | -3.1 | -2.2 | 18.7 | 9.4 | 14.3 |
| 9 | -0.9 | -1.1 | 3.6 | 15.0 | 17.6 | 25.2 |
| 11 | -5.5 | -6.2 | 4.5 | 18.8 | 36.4 | 30.5 |
| 13 | -7.3 | -10.2 | 0.9 | 21.3 | 29.8 | 34.9 |
| 15 | -5.1 | -2.6 | -6.6 | 34.1 | 38.2 | 28.3 |
| 17 | -9.3 | -7.8 | 0.4 | 35.8 | 47.3 | 28.2 |
| 19 | -7.0 | -12.8 | 5.1 | 40.1 | 54.6 | 30.2 |
| 21 | 0.2 | -6.6 | 6.5 | 55.0 | 43.6 | 44.5 |
| 23 | -10.7 | -13.0 | 8.3 | 53.7 | 47.5 | 43.5 |
| 25 | -8.5 | -9.4 | -2.3 | 63.2 | 50.0 | 32.9 |
| 27 | -7.3 | -17.4 | 10.2 | 68.3 | 50.4 | 18.8 |
| 29 | -11.0 | -17.8 | 9.8 | 65.1 | 70.5 | 41.5 |
| 31 | -11.8 | -15.8 | 29.4 | 60.6 | 64.3 | 31.6 |
| 33 | -12.3 | -13.9 | 19.0 | 72.8 | 48.3 | 35.6 |
| 35 | -14.3 | -15.3 | 12.6 | 67.0 | 57.5 | 41.8 |
| 37 | -13.5 | -9.6 | 13.0 | 69.6 | 63.5 | 46.9 |
| 39 | -18.6 | -5.9 | 17.2 | 77.4 | 67.1 | 45.7 |

The mean of the last three values, over the heat of melting of 171 meV per atom, is the run's rise, which is about the share of the box that melted between those times. It misses what melted sooner, so it can be small in a hot run whose slab has gone. Its error is from the scatter between successive values, taken 1.6 times since they are correlated. The table also gives the share of each element's atoms in the slab that ended within 1.5 Å of where they began, and the share of the melt's atoms within 0.7 Å of the crystal's lattice, carried on beyond its faces, at the start and at the end. A run melts if its rise is over 6% and over twice its error. If instead no element kept 30% of its places, its slab counts as gone, by melting while it settled, provided that a colder run melted. Otherwise it has only left its places, as sliding would do too. It grows if half the melt ends on the lattice, or if the enthalpy fell by 6% and the share on the lattice rose by 10 points, since a cold melt also gives out heat by relaxing.

| T (K) | Rise (%) | S kept (%) | Cl kept (%) | Zn kept (%) | Se kept (%) | Sb kept (%) | Melt on the lattice (%) | Verdict |
| --- | --- | --- | --- | --- | --- | --- | --- | --- |
| 1050 | -9 ± 2 | 100 | 94 | 93 | 97 | 94 | 4 to 7 | steady |
| 1180 | -6 ± 2 | 98 | 91 | 84 | 93 | 81 | 3 to 7 | steady |
| 1310 | 8 ± 4 | 83 | 76 | 66 | 78 | 62 | 3 to 3 | melts |
| 1440 | 42 ± 4 | 8 | 2 | 2 | 5 | 2 | 2 to 1 | melts |
| 1570 | 37 ± 5 | 4 | 1 | 1 | 1 | 0 | 3 to 1 | melts |
| 1700 | 26 ± 5 | 2 | 0 | 0 | 1 | 0 | 1 to 1 | melts |

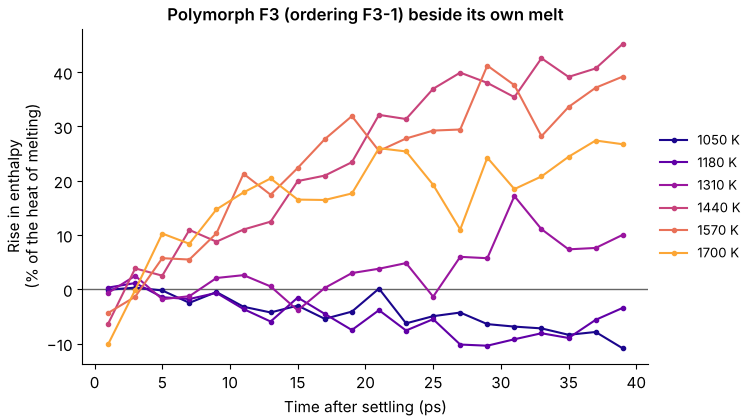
The enthalpy of a box of polymorph F3 (ordering F3-1) and its melt against time, at 6 temperatures, from each run's start and as a share of the heat of melting. A rising line is melting, and a falling one is growth or a relaxing melt. A level line is a slab that neither melts nor grows, or one that has already gone.

Beside its own melt it melted from 1310 K, and at 1180 K did not clearly melt in 40 ps. It was never seen to grow, so the melting point may be well below 1310 K, and below runs in which the slab stood. A complex crystal grows far more slowly than it melts, and a slab this thin can melt a little below the bulk. This is melting to a liquid of the same composition, and a real sample may first split into other compounds, which takes longer than any of these runs.

#### Runs at fixed temperatures

Independent runs began from the crystal at rest. Each settled for 10 ps and was measured for 20 ps at zero pressure, and then ran for 20 ps in its mean cell with a weak thermostat, so that the vibrations are undisturbed. The temperatures were chosen from the runs above. The enthalpy is measured from the crystal at rest, and errors are from five blocks.

| T set (K) | T found (K) | Enthalpy (meV/atom) | V (Å³/atom) | a (Å) | b (Å) | c (Å) | α (°) | β (°) | γ (°) |
| --- | --- | --- | --- | --- | --- | --- | --- | --- | --- |
| 300 | 300 | 78.5 ± 0.9 | 24.849 ± 0.028 | 3.912 ± 0.001 | 6.398 ± 0.006 | 13.931 ± 0.023 | 93.80 ± 0.09 | 90.07 ± 0.11 | 90.17 ± 0.14 |
| 525 | 523 | 138.1 ± 0.7 | 25.072 ± 0.026 | 3.916 ± 0.004 | 6.423 ± 0.004 | 13.983 ± 0.028 | 93.33 ± 0.29 | 90.30 ± 0.27 | 89.98 ± 0.17 |
| 750 | 740 | 197.4 ± 2.0 | 25.137 ± 0.025 | 3.945 ± 0.003 | 6.425 ± 0.009 | 13.910 ± 0.018 | 93.23 ± 0.26 | 89.94 ± 0.14 | 89.72 ± 0.12 |
| 975 | 979 | 264.9 ± 3.3 | 25.490 ± 0.090 | 3.932 ± 0.006 | 6.453 ± 0.005 | 14.090 ± 0.049 | 93.30 ± 0.15 | 89.58 ± 0.09 | 89.61 ± 0.15 |
| 1200 | 1186 | 326.5 ± 4.2 | 25.849 ± 0.080 | 3.943 ± 0.007 | 6.449 ± 0.013 | 14.284 ± 0.050 | 94.53 ± 0.38 | 89.31 ± 0.42 | 89.82 ± 0.06 |

A run that is still changing shows a drift. These are successive tenths of each measured stretch, as the enthalpy in meV per atom and V in Å³ per atom.

| Tenth | 300 K | 525 K | 750 K | 975 K | 1200 K |
| --- | --- | --- | --- | --- | --- |
| 1 | 75.7, 24.781 | 137.2, 25.045 | 196.3, 25.235 | 254.1, 25.789 | 330.4, 26.153 |
| 2 | 75.7, 24.781 | 134.9, 25.037 | 192.8, 25.141 | 264.9, 25.690 | 335.6, 25.840 |
| 3 | 78.2, 24.740 | 138.8, 24.960 | 191.4, 25.175 | 272.0, 25.849 | 331.2, 25.835 |
| 4 | 77.2, 24.860 | 140.1, 25.044 | 193.7, 25.033 | 266.1, 25.457 | 345.4, 25.871 |
| 5 | 77.6, 24.868 | 140.4, 25.033 | 195.1, 25.106 | 255.3, 25.299 | 323.1, 25.700 |
| 6 | 82.0, 24.814 | 137.0, 25.117 | 198.8, 25.057 | 254.6, 25.536 | 307.7, 25.434 |
| 7 | 79.9, 24.880 | 137.1, 24.985 | 209.1, 25.200 | 270.3, 25.255 | 324.1, 25.605 |
| 8 | 81.6, 24.890 | 136.9, 25.184 | 199.7, 25.207 | 265.9, 25.248 | 329.0, 26.032 |
| 9 | 78.0, 24.905 | 139.8, 25.138 | 198.9, 25.086 | 273.2, 25.274 | 319.5, 25.979 |
| 10 | 78.7, 24.970 | 139.1, 25.174 | 197.8, 25.126 | 273.1, 25.507 | 318.9, 26.038 |

Straight lines were put through the runs at 300, 525, 750, 975 and 1200 K. They take the two coldest runs, and further ones for as long as the framework stands, no element diffuses and the relaxed frame stays within 3 meV per atom of the coldest's (below). A line's slope is Σ (T − T̄) y / Σ (T − T̄)², where T is the temperature found and Σ (T − T̄)² = 496569 K². With y = ln V, the volume's expansion is 21.273/496569 = 43 ± 6 × 10⁻⁶/K. The same for a, b and c gives 9 ± 4, 9 ± 2 and 26 ± 10 × 10⁻⁶/K. With y the enthalpy in meV, the heat capacity is 138808/496569 = 0.2795 meV/K per atom, or 3.24 ± 0.05 k. The errors are from the blocks' errors, or from the points' scatter about the line where that is larger. These are means over that range with classical nuclei, and a classical harmonic crystal has exactly 3 k.

#### Whether it survives

The last frame of each run was relaxed at 0 K, cell and all. A crystal that only vibrated returns to its starting energy, one that gathered defects ends above it, and an end below it is a lower structure or distortion that this box can hold. The framework counts as standing if the order's mean over the atoms is over 0.2 and some element's is over 0.3.

| T (K) | S order | Cl order | Zn order | Se order | Sb order | Mean order | Relaxed energy (meV/atom) | Relaxed V (Å³/atom) | Atoms off their sites |
| --- | --- | --- | --- | --- | --- | --- | --- | --- | --- |
| 300 | 0.99 | 0.94 | 0.95 | 0.94 | 0.98 | 0.95 | 0.0 | 24.533 | 0 |
| 525 | 0.97 | 0.89 | 0.90 | 0.90 | 0.97 | 0.91 | 0.0 | 24.531 | 0 |
| 750 | 0.96 | 0.86 | 0.88 | 0.88 | 0.96 | 0.89 | 0.0 | 24.527 | 0 |
| 975 | 0.95 | 0.83 | 0.84 | 0.84 | 0.94 | 0.85 | 0.0 | 24.533 | 0 |
| 1200 | 0.94 | 0.78 | 0.80 | 0.79 | 0.93 | 0.81 | 0.0 | 24.533 | 0 |

The framework stood for 50 ps at 300, 525, 750, 975 and 1200 K. Relaxed at 0 K, the last frame from 300, 525, 750, 975 and 1200 K returned to the starting structure. No element's own diffusion was resolved while the framework stood.

#### Thermal motion

The atoms' paths were followed over the last 40 ps of each run.

The mean squared displacement of S, in Å²:

| Time (ps) | 300 K | 525 K | 750 K | 975 K | 1200 K |
| --- | --- | --- | --- | --- | --- |
| 0.05 | 0.031 | 0.057 | 0.081 | 0.108 | 0.136 |
| 0.10 | 0.033 | 0.059 | 0.085 | 0.118 | 0.155 |
| 0.15 | 0.070 | 0.121 | 0.166 | 0.216 | 0.261 |
| 0.26 | 0.091 | 0.156 | 0.212 | 0.279 | 0.339 |
| 0.46 | 0.074 | 0.135 | 0.164 | 0.226 | 0.301 |
| 0.77 | 0.075 | 0.155 | 0.177 | 0.245 | 0.331 |
| 1.33 | 0.074 | 0.167 | 0.163 | 0.262 | 0.374 |
| 2.29 | 0.065 | 0.173 | 0.166 | 0.262 | 0.369 |
| 3.98 | 0.070 | 0.133 | 0.163 | 0.252 | 0.361 |
| 6.02 | 0.074 | 0.177 | 0.165 | 0.261 | 0.355 |
| 8.01 | 0.069 | 0.144 | 0.163 | 0.242 | 0.342 |
| 10.00 | 0.072 | 0.138 | 0.164 | 0.256 | 0.346 |
| 11.98 | 0.068 | 0.157 | 0.166 | 0.235 | 0.371 |
| 13.97 | 0.072 | 0.139 | 0.165 | 0.236 | 0.396 |
| 16.01 | 0.077 | 0.140 | 0.179 | 0.279 | 0.322 |

The mean squared displacement of Cl, in Å²:

| Time (ps) | 300 K | 525 K | 750 K | 975 K | 1200 K |
| --- | --- | --- | --- | --- | --- |
| 0.05 | 0.042 | 0.075 | 0.106 | 0.138 | 0.171 |
| 0.10 | 0.098 | 0.175 | 0.249 | 0.331 | 0.413 |
| 0.15 | 0.154 | 0.266 | 0.370 | 0.488 | 0.603 |
| 0.26 | 0.195 | 0.331 | 0.456 | 0.607 | 0.748 |
| 0.46 | 0.150 | 0.264 | 0.345 | 0.476 | 0.609 |
| 0.77 | 0.158 | 0.293 | 0.366 | 0.491 | 0.628 |
| 1.33 | 0.146 | 0.275 | 0.326 | 0.474 | 0.642 |
| 2.29 | 0.152 | 0.314 | 0.346 | 0.499 | 0.664 |
| 3.98 | 0.143 | 0.259 | 0.344 | 0.499 | 0.667 |
| 6.02 | 0.159 | 0.297 | 0.340 | 0.484 | 0.658 |
| 8.01 | 0.136 | 0.275 | 0.341 | 0.469 | 0.634 |
| 10.00 | 0.149 | 0.253 | 0.346 | 0.489 | 0.646 |
| 11.98 | 0.148 | 0.287 | 0.340 | 0.486 | 0.674 |
| 13.97 | 0.143 | 0.268 | 0.323 | 0.489 | 0.688 |
| 16.01 | 0.152 | 0.266 | 0.348 | 0.513 | 0.627 |

The mean squared displacement of Zn, in Å²:

| Time (ps) | 300 K | 525 K | 750 K | 975 K | 1200 K |
| --- | --- | --- | --- | --- | --- |
| 0.05 | 0.025 | 0.043 | 0.062 | 0.080 | 0.098 |
| 0.10 | 0.062 | 0.109 | 0.160 | 0.212 | 0.265 |
| 0.15 | 0.093 | 0.163 | 0.240 | 0.324 | 0.409 |
| 0.26 | 0.128 | 0.223 | 0.326 | 0.453 | 0.581 |
| 0.46 | 0.104 | 0.190 | 0.250 | 0.355 | 0.486 |
| 0.77 | 0.108 | 0.215 | 0.265 | 0.379 | 0.511 |
| 1.33 | 0.101 | 0.207 | 0.233 | 0.371 | 0.535 |
| 2.29 | 0.103 | 0.238 | 0.257 | 0.389 | 0.551 |
| 3.98 | 0.097 | 0.186 | 0.247 | 0.375 | 0.536 |
| 6.02 | 0.104 | 0.230 | 0.241 | 0.374 | 0.525 |
| 8.01 | 0.099 | 0.208 | 0.250 | 0.354 | 0.514 |
| 10.00 | 0.099 | 0.193 | 0.249 | 0.369 | 0.522 |
| 11.98 | 0.097 | 0.213 | 0.245 | 0.368 | 0.532 |
| 13.97 | 0.104 | 0.195 | 0.232 | 0.371 | 0.556 |
| 16.01 | 0.115 | 0.193 | 0.257 | 0.401 | 0.505 |

The mean squared displacement of Se, in Å²:

| Time (ps) | 300 K | 525 K | 750 K | 975 K | 1200 K |
| --- | --- | --- | --- | --- | --- |
| 0.05 | 0.021 | 0.035 | 0.051 | 0.066 | 0.081 |
| 0.10 | 0.049 | 0.084 | 0.123 | 0.161 | 0.202 |
| 0.15 | 0.068 | 0.116 | 0.166 | 0.222 | 0.281 |
| 0.26 | 0.108 | 0.184 | 0.254 | 0.344 | 0.432 |
| 0.46 | 0.104 | 0.189 | 0.238 | 0.329 | 0.430 |
| 0.77 | 0.097 | 0.198 | 0.220 | 0.317 | 0.420 |
| 1.33 | 0.090 | 0.187 | 0.199 | 0.309 | 0.436 |
| 2.29 | 0.102 | 0.234 | 0.234 | 0.342 | 0.456 |
| 3.98 | 0.087 | 0.171 | 0.206 | 0.304 | 0.450 |
| 6.02 | 0.092 | 0.208 | 0.200 | 0.316 | 0.427 |
| 8.01 | 0.092 | 0.201 | 0.217 | 0.300 | 0.429 |
| 10.00 | 0.089 | 0.186 | 0.206 | 0.323 | 0.443 |
| 11.98 | 0.086 | 0.202 | 0.200 | 0.306 | 0.446 |
| 13.97 | 0.098 | 0.180 | 0.193 | 0.295 | 0.452 |
| 16.01 | 0.106 | 0.178 | 0.207 | 0.345 | 0.411 |

The mean squared displacement of Sb, in Å²:

| Time (ps) | 300 K | 525 K | 750 K | 975 K | 1200 K |
| --- | --- | --- | --- | --- | --- |
| 0.05 | 0.014 | 0.025 | 0.035 | 0.046 | 0.057 |
| 0.10 | 0.041 | 0.072 | 0.103 | 0.135 | 0.168 |
| 0.15 | 0.068 | 0.121 | 0.170 | 0.228 | 0.284 |
| 0.26 | 0.111 | 0.201 | 0.277 | 0.383 | 0.482 |
| 0.46 | 0.098 | 0.187 | 0.237 | 0.341 | 0.459 |
| 0.77 | 0.095 | 0.193 | 0.226 | 0.327 | 0.434 |
| 1.33 | 0.090 | 0.189 | 0.205 | 0.316 | 0.443 |
| 2.29 | 0.099 | 0.226 | 0.229 | 0.333 | 0.451 |
| 3.98 | 0.089 | 0.175 | 0.218 | 0.314 | 0.454 |
| 6.02 | 0.092 | 0.215 | 0.218 | 0.321 | 0.442 |
| 8.01 | 0.090 | 0.191 | 0.222 | 0.294 | 0.449 |
| 10.00 | 0.086 | 0.200 | 0.204 | 0.320 | 0.461 |
| 11.98 | 0.080 | 0.196 | 0.206 | 0.301 | 0.426 |
| 13.97 | 0.092 | 0.179 | 0.199 | 0.301 | 0.483 |
| 16.01 | 0.100 | 0.173 | 0.204 | 0.364 | 0.397 |

U is the variance of an atom's position along one direction, for the atoms that kept to one site, with their mean position over each picosecond within 1 Å of it, and B = 8π²U is the thermal factor that diffraction would measure. Their errors are from the scatter among copies of one site, and from how far the run was off its temperature, and are doubled, since the copies don't move independently. The counts and the furthest move compare an atom's mean position in the last picosecond with that in the first, so they leave out vibration and fast turning. D is a sixth of the slope of the mean squared displacement, between a tenth and four tenths of the run. It is resolved if it's over three times its error, from resampling the atoms, and ten atoms went beyond 2 Å, or if it's over twice its error and five went beyond 6 Å. The element then diffuses if two went beyond 6 Å, and otherwise D is an upper limit. Short of that, it changes place if any atom went beyond 2 Å, and strays if over a quarter of its atoms didn't keep to one site. Otherwise it vibrates, off its site if half its atoms ended over 0.5 Å from any.

| T (K) | Element | Atoms | Kept one site | Median from a site (Å) | U (Å²) | B (Å²) | Over 2 Å | Over 6 Å | Furthest (Å) | D (cm²/s) | Verdict |
| --- | --- | --- | --- | --- | --- | --- | --- | --- | --- | --- | --- |
| 300 | S | 24 | 24 | 0.03 | 0.0115 ± 0.0003 | 0.91 ± 0.02 | 0 | 0 | 0.1 | not resolved | vibrates |
| 300 | Cl | 72 | 72 | 0.05 | 0.0242 ± 0.0005 | 1.91 ± 0.04 | 0 | 0 | 0.2 | not resolved | vibrates |
| 300 | Zn | 120 | 120 | 0.04 | 0.0165 ± 0.0002 | 1.30 ± 0.02 | 0 | 0 | 0.2 | not resolved | vibrates |
| 300 | Se | 96 | 96 | 0.05 | 0.0149 ± 0.0003 | 1.18 ± 0.02 | 0 | 0 | 0.2 | not resolved | vibrates |
| 300 | Sb | 24 | 24 | 0.04 | 0.0144 ± 0.0004 | 1.14 ± 0.04 | 0 | 0 | 0.1 | not resolved | vibrates |
| 525 | S | 24 | 24 | 0.19 | 0.0256 ± 0.0005 | 2.03 ± 0.04 | 0 | 0 | 0.4 | not resolved | vibrates |
| 525 | Cl | 72 | 72 | 0.20 | 0.0468 ± 0.0007 | 3.69 ± 0.06 | 0 | 0 | 0.4 | not resolved | vibrates |
| 525 | Zn | 120 | 120 | 0.20 | 0.0344 ± 0.0005 | 2.72 ± 0.04 | 0 | 0 | 0.4 | not resolved | vibrates |
| 525 | Se | 96 | 96 | 0.19 | 0.0315 ± 0.0006 | 2.48 ± 0.05 | 0 | 0 | 0.5 | not resolved | vibrates |
| 525 | Sb | 24 | 24 | 0.16 | 0.0312 ± 0.0009 | 2.46 ± 0.07 | 0 | 0 | 0.4 | not resolved | vibrates |
| 750 | S | 24 | 24 | 0.05 | 0.0277 ± 0.0010 | 2.18 ± 0.08 | 0 | 0 | 0.2 | not resolved | vibrates |
| 750 | Cl | 72 | 72 | 0.08 | 0.0573 ± 0.0017 | 4.52 ± 0.14 | 0 | 0 | 0.3 | not resolved | vibrates |
| 750 | Zn | 120 | 120 | 0.07 | 0.0412 ± 0.0012 | 3.25 ± 0.09 | 0 | 0 | 0.3 | not resolved | vibrates |
| 750 | Se | 96 | 96 | 0.07 | 0.0347 ± 0.0011 | 2.74 ± 0.09 | 0 | 0 | 0.3 | not resolved | vibrates |
| 750 | Sb | 24 | 24 | 0.08 | 0.0352 ± 0.0012 | 2.78 ± 0.09 | 0 | 0 | 0.2 | not resolved | vibrates |
| 975 | S | 24 | 24 | 0.07 | 0.0415 ± 0.0009 | 3.28 ± 0.07 | 0 | 0 | 0.4 | not resolved | vibrates |
| 975 | Cl | 72 | 72 | 0.12 | 0.0815 ± 0.0013 | 6.43 ± 0.10 | 0 | 0 | 0.5 | not resolved | vibrates |
| 975 | Zn | 120 | 120 | 0.09 | 0.0620 ± 0.0010 | 4.90 ± 0.08 | 0 | 0 | 0.5 | not resolved | vibrates |
| 975 | Se | 96 | 96 | 0.09 | 0.0522 ± 0.0010 | 4.12 ± 0.08 | 0 | 0 | 0.5 | not resolved | vibrates |
| 975 | Sb | 24 | 24 | 0.08 | 0.0540 ± 0.0015 | 4.26 ± 0.12 | 0 | 0 | 0.4 | not resolved | vibrates |
| 1200 | S | 24 | 24 | 0.22 | 0.0607 ± 0.0018 | 4.80 ± 0.15 | 0 | 0 | 0.4 | not resolved | vibrates |
| 1200 | Cl | 72 | 66 | 0.23 | 0.1104 ± 0.0031 | 8.71 ± 0.25 | 0 | 0 | 0.7 | not resolved | vibrates |
| 1200 | Zn | 120 | 118 | 0.22 | 0.0900 ± 0.0025 | 7.11 ± 0.20 | 0 | 0 | 0.7 | not resolved | vibrates |
| 1200 | Se | 96 | 92 | 0.21 | 0.0752 ± 0.0023 | 5.94 ± 0.18 | 0 | 0 | 0.7 | not resolved | vibrates |
| 1200 | Sb | 24 | 24 | 0.17 | 0.0783 ± 0.0034 | 6.18 ± 0.27 | 0 | 0 | 0.7 | not resolved | vibrates |

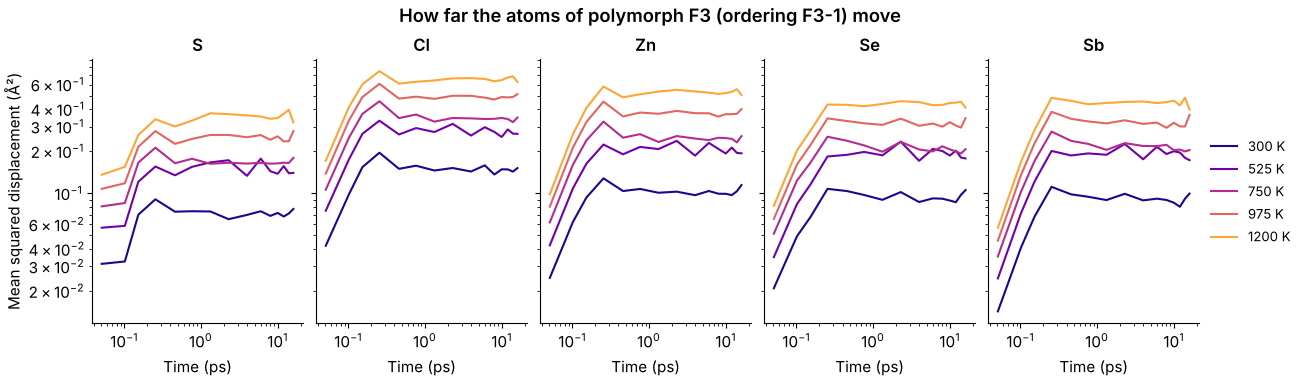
Each element's mean squared displacement against time in polymorph F3 (ordering F3-1), with no defects put in. A level line is bounded motion, such as vibration or a group's turning, and one that keeps rising is hopping, diffusion or the sliding of layers or chains.

#### Radial distributions

g(r) is the density of one element's atoms at a distance r from another's, over their mean density. It was gathered in the mean cell in steps of 0.05 Å, and is printed in steps of 0.1 Å from the first that isn't empty.

At 300 K:

| r (Å) | S–S | S–Cl | S–Zn | S–Se | S–Sb | Cl–Cl | Cl–Zn | Cl–Se | Cl–Sb | Zn–Zn | Zn–Se | Zn–Sb | Se–Se | Se–Sb | Sb–Sb |
| --- | --- | --- | --- | --- | --- | --- | --- | --- | --- | --- | --- | --- | --- | --- | --- |
| 2.15 | 0 | 0 | 0.33 | 0 | 0 | 0 | 0.88 | 0 | 0 | 0 | 0 | 0 | 0 | 0 | 0 |
| 2.25 | 0 | 0 | 10.29 | 0 | 0 | 0 | 7.24 | 0 | 0 | 0 | 0.37 | 0 | 0 | 0 | 0 |
| 2.35 | 0 | 0 | 20.17 | 0 | 0 | 0 | 9.20 | 0 | 0 | 0 | 6.01 | 0 | 0 | 0 | 0 |
| 2.45 | 0 | 0 | 8.25 | 0 | 0 | 0 | 2.79 | 0 | 0 | 0 | 11.26 | 0 | 0 | 1.46 | 0 |
| 2.55 | 0 | 0 | 1.04 | 0 | 0 | 0 | 0.33 | 0 | 0 | 0 | 4.68 | 0 | 0 | 9.49 | 0 |
| 2.65 | 0 | 0 | 0.05 | 0 | 0 | 0 | 0.05 | 0 | 0 | 0 | 0.69 | 0 | 0 | 12.80 | 0 |
| 2.75 | 0 | 0 | 0 | 0 | 0 | 0 | 0 | 0 | 0 | 0 | 0.06 | 0 | 0 | 5.31 | 0 |
| 2.85 | 0 | 0 | 0 | 0 | 0 | 0 | 0 | 0 | 0 | 0 | 0 | 0 | 0 | 0.82 | 0 |
| 2.95 | 0 | 0 | 0 | 0 | 0 | 0 | 0 | 0 | 0 | 0 | 0 | 0 | 0 | 0.10 | 0 |
| 3.05 | 0 | 0 | 0 | 0 | 0 | 0 | 0 | 0 | 0.01 | 0 | 0 | 0 | 0 | 0.55 | 0 |
| 3.15 | 0 | 0 | 0 | 0 | 0 | 0.01 | 0 | 0.02 | 0.16 | 0 | 0 | 0 | 0 | 1.94 | 0 |
| 3.25 | 0 | 0.01 | 0 | 0 | 0 | 0.04 | 0 | 0.11 | 0.83 | 0 | 0 | 0.06 | 0.01 | 3.45 | 0 |
| 3.35 | 0 | 0.10 | 0 | 0 | 0 | 0.27 | 0 | 0.40 | 1.62 | 0.03 | 0 | 0.56 | 0.11 | 3.30 | 0 |
| 3.45 | 0 | 1.04 | 0 | 0 | 0 | 0.82 | 0 | 0.86 | 2.48 | 0.15 | 0.01 | 1.77 | 0.43 | 2.11 | 0.04 |
| 3.55 | 0.07 | 3.19 | 0 | 0.02 | 0 | 2.17 | 0.01 | 1.40 | 1.51 | 0.65 | 0.02 | 2.76 | 1.31 | 0.82 | 0.07 |
| 3.65 | 0.70 | 6.85 | 0.02 | 0.29 | 0 | 3.55 | 0.05 | 2.08 | 0.71 | 2.08 | 0.09 | 2.38 | 2.47 | 0.30 | 1.30 |
| 3.75 | 3.70 | 10.04 | 0.10 | 1.87 | 0 | 4.61 | 0.10 | 2.98 | 0.32 | 4.07 | 0.22 | 1.58 | 3.95 | 0.05 | 5.01 |
| 3.85 | 12.30 | 9.52 | 0.35 | 4.91 | 0 | 4.82 | 0.22 | 3.29 | 0.06 | 6.07 | 0.35 | 1.61 | 6.14 | 0.01 | 10.16 |
| 3.95 | 12.27 | 5.61 | 0.82 | 6.15 | 0 | 4.37 | 0.47 | 2.90 | 0.02 | 6.38 | 0.47 | 2.52 | 6.39 | 0 | 11.29 |
| 4.05 | 5.77 | 1.96 | 1.02 | 3.62 | 0 | 3.27 | 0.87 | 2.04 | 0 | 4.73 | 0.54 | 2.67 | 4.34 | 0 | 6.31 |
| 4.15 | 1.24 | 0.34 | 0.75 | 0.99 | 0 | 1.97 | 1.24 | 1.39 | 0 | 2.26 | 0.50 | 1.87 | 1.89 | 0.01 | 1.68 |
| 4.25 | 0.11 | 0.04 | 0.68 | 0.07 | 0 | 1.34 | 1.88 | 1.15 | 0.02 | 0.80 | 0.52 | 0.90 | 0.91 | 0.02 | 0.31 |
| 4.35 | 0 | 0 | 1.32 | 0.01 | 0 | 0.72 | 2.64 | 0.95 | 0.12 | 0.21 | 0.79 | 0.36 | 0.84 | 0.14 | 0 |
| 4.45 | 0 | 0 | 2.87 | 0 | 0 | 0.37 | 3.06 | 0.78 | 0.24 | 0.04 | 1.24 | 0.29 | 0.97 | 0.53 | 0 |
| 4.55 | 0 | 0 | 4.06 | 0 | 0 | 0.18 | 3.04 | 0.61 | 0.54 | 0.01 | 1.75 | 0.48 | 0.78 | 1.48 | 0 |
| 4.65 | 0 | 0 | 3.79 | 0 | 0 | 0.06 | 2.45 | 0.54 | 0.83 | 0 | 1.82 | 0.66 | 0.34 | 2.70 | 0 |
| 4.75 | 0 | 0 | 2.21 | 0 | 0 | 0.01 | 1.63 | 0.48 | 0.99 | 0.01 | 1.47 | 0.49 | 0.10 | 2.75 | 0 |
| 4.85 | 0 | 0.01 | 0.93 | 0 | 0 | 0.01 | 1.02 | 0.51 | 1.00 | 0.03 | 0.99 | 0.33 | 0.03 | 2.21 | 0 |
| 4.95 | 0 | 0.05 | 0.22 | 0 | 0 | 0 | 0.65 | 0.57 | 1.15 | 0.06 | 0.61 | 0.17 | 0.01 | 1.63 | 0 |
| 5.05 | 0 | 0.19 | 0.04 | 0 | 0 | 0 | 0.41 | 0.73 | 1.24 | 0.13 | 0.56 | 0.10 | 0 | 1.18 | 0 |
| 5.15 | 0 | 0.50 | 0.01 | 0.01 | 0 | 0 | 0.49 | 0.89 | 1.33 | 0.27 | 0.62 | 0.19 | 0 | 1.01 | 0 |
| 5.25 | 0 | 1.19 | 0.03 | 0.04 | 0 | 0 | 0.73 | 1.14 | 1.20 | 0.52 | 0.75 | 0.39 | 0 | 0.75 | 0 |
| 5.35 | 0 | 1.93 | 0.21 | 0.15 | 0 | 0 | 0.94 | 1.29 | 1.10 | 0.93 | 0.86 | 0.63 | 0.01 | 0.54 | 0 |
| 5.45 | 0 | 2.54 | 0.74 | 0.43 | 0 | 0 | 1.18 | 1.25 | 1.00 | 1.21 | 1.01 | 1.02 | 0.03 | 0.60 | 0 |
| 5.55 | 0 | 2.33 | 1.57 | 0.64 | 0 | 0 | 1.25 | 1.09 | 1.06 | 1.26 | 1.23 | 1.42 | 0.08 | 0.83 | 0 |
| 5.65 | 0 | 1.87 | 2.00 | 0.95 | 0 | 0 | 1.36 | 0.96 | 1.20 | 1.04 | 1.30 | 1.51 | 0.21 | 1.31 | 0 |
| 5.75 | 0 | 0.99 | 2.03 | 0.87 | 0 | 0.01 | 1.51 | 0.93 | 1.60 | 0.67 | 1.28 | 1.40 | 0.53 | 1.68 | 0 |
| 5.85 | 0 | 0.44 | 1.86 | 0.67 | 0 | 0.03 | 1.61 | 0.92 | 1.73 | 0.31 | 1.34 | 1.23 | 0.91 | 1.31 | 0 |
| 5.95 | 0 | 0.16 | 2.14 | 0.61 | 0 | 0.10 | 1.66 | 0.84 | 2.01 | 0.16 | 1.73 | 1.18 | 1.01 | 1.15 | 0.07 |

At 525 K:

| r (Å) | S–S | S–Cl | S–Zn | S–Se | S–Sb | Cl–Cl | Cl–Zn | Cl–Se | Cl–Sb | Zn–Zn | Zn–Se | Zn–Sb | Se–Se | Se–Sb | Sb–Sb |
| --- | --- | --- | --- | --- | --- | --- | --- | --- | --- | --- | --- | --- | --- | --- | --- |
| 2.05 | 0 | 0 | 0 | 0 | 0 | 0 | 0.03 | 0 | 0 | 0 | 0 | 0 | 0 | 0 | 0 |
| 2.15 | 0 | 0 | 1.55 | 0 | 0 | 0 | 1.68 | 0 | 0 | 0 | 0.02 | 0 | 0 | 0 | 0 |
| 2.25 | 0 | 0 | 10.33 | 0 | 0 | 0 | 6.86 | 0 | 0 | 0 | 0.92 | 0 | 0 | 0 | 0 |
| 2.35 | 0 | 0 | 16.76 | 0 | 0 | 0 | 7.18 | 0 | 0 | 0 | 6.28 | 0 | 0 | 0.04 | 0 |
| 2.45 | 0 | 0 | 8.56 | 0 | 0 | 0 | 3.44 | 0 | 0 | 0 | 9.18 | 0 | 0 | 2.27 | 0 |
| 2.55 | 0 | 0 | 2.44 | 0 | 0 | 0 | 1.04 | 0 | 0 | 0 | 5.06 | 0 | 0 | 9.19 | 0 |
| 2.65 | 0 | 0 | 0.47 | 0 | 0 | 0 | 0.19 | 0 | 0 | 0 | 1.39 | 0 | 0 | 11.20 | 0 |
| 2.75 | 0 | 0 | 0.09 | 0 | 0 | 0 | 0.05 | 0 | 0 | 0 | 0.27 | 0 | 0 | 5.78 | 0 |
| 2.85 | 0 | 0 | 0.02 | 0 | 0 | 0 | 0.02 | 0 | 0 | 0 | 0.04 | 0 | 0 | 1.45 | 0 |
| 2.95 | 0 | 0 | 0 | 0 | 0 | 0 | 0 | 0 | 0.02 | 0 | 0.01 | 0.01 | 0 | 0.49 | 0 |
| 3.05 | 0 | 0.03 | 0 | 0 | 0 | 0.01 | 0 | 0.02 | 0.08 | 0 | 0 | 0 | 0 | 0.85 | 0 |
| 3.15 | 0 | 0.03 | 0 | 0 | 0 | 0.09 | 0 | 0.09 | 0.42 | 0 | 0 | 0.07 | 0.01 | 2.11 | 0 |
| 3.25 | 0 | 0.17 | 0 | 0 | 0 | 0.28 | 0 | 0.21 | 0.78 | 0.03 | 0 | 0.16 | 0.04 | 2.55 | 0 |
| 3.35 | 0 | 0.54 | 0 | 0.01 | 0 | 0.61 | 0.01 | 0.50 | 1.54 | 0.11 | 0 | 0.83 | 0.15 | 2.58 | 0 |
| 3.45 | 0.04 | 1.86 | 0.01 | 0.02 | 0 | 1.32 | 0.01 | 0.77 | 1.63 | 0.39 | 0.02 | 1.64 | 0.68 | 2.11 | 0.04 |
| 3.55 | 0.38 | 3.93 | 0.01 | 0.20 | 0 | 2.25 | 0.04 | 1.35 | 1.45 | 1.05 | 0.04 | 2.12 | 1.33 | 1.11 | 0.49 |
| 3.65 | 2.02 | 6.20 | 0.05 | 0.70 | 0 | 3.26 | 0.08 | 2.02 | 0.91 | 2.31 | 0.09 | 2.29 | 2.52 | 0.66 | 1.85 |
| 3.75 | 5.43 | 7.98 | 0.15 | 1.96 | 0 | 4.08 | 0.19 | 2.69 | 0.51 | 4.00 | 0.19 | 1.92 | 4.15 | 0.23 | 5.49 |
| 3.85 | 9.32 | 7.71 | 0.37 | 4.10 | 0 | 4.22 | 0.35 | 2.92 | 0.23 | 5.08 | 0.27 | 2.01 | 5.49 | 0.05 | 8.95 |
| 3.95 | 9.32 | 6.06 | 0.64 | 4.93 | 0 | 3.89 | 0.64 | 2.65 | 0.07 | 5.48 | 0.43 | 2.21 | 5.54 | 0.03 | 9.55 |
| 4.05 | 6.31 | 2.89 | 0.86 | 3.65 | 0 | 3.11 | 0.92 | 2.16 | 0.06 | 4.24 | 0.53 | 2.20 | 4.12 | 0.02 | 6.44 |
| 4.15 | 2.71 | 1.18 | 0.91 | 1.79 | 0 | 2.00 | 1.40 | 1.58 | 0.06 | 2.77 | 0.58 | 1.73 | 2.60 | 0.02 | 2.49 |
| 4.25 | 0.79 | 0.34 | 1.20 | 0.48 | 0 | 1.36 | 1.99 | 1.15 | 0.11 | 1.37 | 0.70 | 1.20 | 1.33 | 0.09 | 0.84 |
| 4.35 | 0.13 | 0.05 | 1.70 | 0.12 | 0 | 0.94 | 2.29 | 0.97 | 0.28 | 0.56 | 0.89 | 0.70 | 0.97 | 0.34 | 0.20 |
| 4.45 | 0 | 0 | 2.66 | 0.02 | 0 | 0.56 | 2.47 | 0.85 | 0.32 | 0.18 | 1.19 | 0.49 | 0.89 | 0.84 | 0.05 |
| 4.55 | 0 | 0 | 3.17 | 0 | 0 | 0.37 | 2.51 | 0.67 | 0.53 | 0.05 | 1.56 | 0.43 | 0.67 | 1.66 | 0 |
| 4.65 | 0 | 0.01 | 3.11 | 0 | 0 | 0.22 | 2.17 | 0.59 | 0.67 | 0.03 | 1.67 | 0.44 | 0.39 | 2.17 | 0 |
| 4.75 | 0 | 0.04 | 2.26 | 0 | 0 | 0.11 | 1.75 | 0.57 | 0.85 | 0.02 | 1.43 | 0.40 | 0.20 | 2.37 | 0 |
| 4.85 | 0 | 0.07 | 1.36 | 0 | 0 | 0.04 | 1.25 | 0.57 | 0.98 | 0.04 | 1.07 | 0.34 | 0.08 | 2.08 | 0 |
| 4.95 | 0 | 0.19 | 0.56 | 0 | 0 | 0.01 | 0.92 | 0.68 | 1.15 | 0.08 | 0.77 | 0.28 | 0.03 | 1.68 | 0 |
| 5.05 | 0 | 0.32 | 0.21 | 0.02 | 0 | 0.01 | 0.70 | 0.75 | 1.06 | 0.16 | 0.64 | 0.24 | 0.01 | 1.20 | 0 |
| 5.15 | 0 | 0.80 | 0.06 | 0.03 | 0 | 0.01 | 0.64 | 0.93 | 1.19 | 0.33 | 0.56 | 0.32 | 0.01 | 0.96 | 0 |
| 5.25 | 0 | 1.33 | 0.16 | 0.11 | 0 | 0 | 0.75 | 1.09 | 1.13 | 0.51 | 0.64 | 0.45 | 0.01 | 0.77 | 0 |
| 5.35 | 0 | 1.66 | 0.37 | 0.22 | 0 | 0 | 0.94 | 1.11 | 1.09 | 0.83 | 0.76 | 0.68 | 0.02 | 0.73 | 0 |
| 5.45 | 0 | 1.89 | 0.81 | 0.41 | 0 | 0 | 1.14 | 1.13 | 1.03 | 0.98 | 0.96 | 0.96 | 0.04 | 0.75 | 0 |
| 5.55 | 0 | 1.89 | 1.27 | 0.64 | 0 | 0.01 | 1.23 | 1.08 | 1.01 | 1.08 | 1.18 | 1.21 | 0.14 | 0.91 | 0 |
| 5.65 | 0 | 1.63 | 1.66 | 0.75 | 0 | 0.02 | 1.36 | 1.05 | 1.27 | 0.99 | 1.27 | 1.32 | 0.27 | 1.16 | 0.01 |
| 5.75 | 0 | 1.23 | 1.83 | 0.81 | 0 | 0.04 | 1.52 | 1.03 | 1.38 | 0.76 | 1.38 | 1.31 | 0.52 | 1.32 | 0.03 |
| 5.85 | 0 | 0.73 | 2.06 | 0.64 | 0 | 0.09 | 1.57 | 0.85 | 1.87 | 0.50 | 1.55 | 1.29 | 0.79 | 1.46 | 0.10 |
| 5.95 | 0.05 | 0.35 | 2.01 | 0.51 | 0 | 0.22 | 1.53 | 0.80 | 1.92 | 0.32 | 1.71 | 1.17 | 0.83 | 1.45 | 0.20 |

At 750 K:

| r (Å) | S–S | S–Cl | S–Zn | S–Se | S–Sb | Cl–Cl | Cl–Zn | Cl–Se | Cl–Sb | Zn–Zn | Zn–Se | Zn–Sb | Se–Se | Se–Sb | Sb–Sb |
| --- | --- | --- | --- | --- | --- | --- | --- | --- | --- | --- | --- | --- | --- | --- | --- |
| 2.05 | 0 | 0 | 0.12 | 0 | 0 | 0 | 0.17 | 0 | 0 | 0 | 0 | 0 | 0 | 0 | 0 |
| 2.15 | 0 | 0 | 2.71 | 0 | 0 | 0 | 2.30 | 0 | 0 | 0 | 0.10 | 0 | 0 | 0 | 0 |
| 2.25 | 0 | 0 | 9.93 | 0 | 0 | 0 | 6.11 | 0 | 0 | 0 | 1.67 | 0 | 0 | 0 | 0 |
| 2.35 | 0 | 0 | 13.63 | 0 | 0 | 0 | 6.20 | 0 | 0 | 0 | 6.01 | 0 | 0 | 0.15 | 0 |
| 2.45 | 0 | 0 | 8.42 | 0 | 0 | 0 | 3.42 | 0 | 0 | 0 | 7.46 | 0 | 0 | 2.60 | 0 |
| 2.55 | 0 | 0 | 3.45 | 0 | 0 | 0 | 1.46 | 0 | 0 | 0 | 4.89 | 0 | 0 | 8.64 | 0 |
| 2.65 | 0 | 0 | 1.27 | 0 | 0 | 0 | 0.49 | 0 | 0 | 0 | 1.96 | 0 | 0 | 9.71 | 0 |
| 2.75 | 0 | 0 | 0.28 | 0 | 0 | 0 | 0.18 | 0 | 0 | 0 | 0.70 | 0 | 0 | 5.77 | 0 |
| 2.85 | 0 | 0 | 0.15 | 0 | 0 | 0 | 0.05 | 0 | 0 | 0 | 0.19 | 0 | 0 | 2.50 | 0 |
| 2.95 | 0 | 0 | 0.02 | 0 | 0 | 0.01 | 0.02 | 0.02 | 0.06 | 0 | 0.06 | 0.01 | 0 | 1.30 | 0 |
| 3.05 | 0 | 0.03 | 0.02 | 0 | 0 | 0.09 | 0 | 0.05 | 0.29 | 0 | 0.01 | 0.02 | 0 | 1.34 | 0 |
| 3.15 | 0 | 0.13 | 0 | 0 | 0 | 0.21 | 0 | 0.16 | 0.53 | 0.03 | 0.02 | 0.19 | 0.01 | 1.64 | 0 |
| 3.25 | 0 | 0.42 | 0 | 0 | 0 | 0.45 | 0.02 | 0.27 | 0.93 | 0.09 | 0.01 | 0.40 | 0.08 | 2.33 | 0 |
| 3.35 | 0 | 0.94 | 0 | 0 | 0 | 0.94 | 0.03 | 0.61 | 1.12 | 0.32 | 0.02 | 0.93 | 0.30 | 2.18 | 0.04 |
| 3.45 | 0.16 | 2.46 | 0.03 | 0.06 | 0 | 1.59 | 0.06 | 1.00 | 1.35 | 0.66 | 0.05 | 1.57 | 0.72 | 1.87 | 0.20 |
| 3.55 | 0.68 | 4.05 | 0.06 | 0.43 | 0 | 2.30 | 0.09 | 1.49 | 1.42 | 1.41 | 0.08 | 1.86 | 1.50 | 1.32 | 0.60 |
| 3.65 | 2.50 | 6.09 | 0.11 | 1.21 | 0 | 3.11 | 0.15 | 2.03 | 0.87 | 2.33 | 0.17 | 2.09 | 2.53 | 0.63 | 2.57 |
| 3.75 | 4.50 | 6.91 | 0.27 | 2.23 | 0 | 3.66 | 0.32 | 2.53 | 0.58 | 3.52 | 0.23 | 2.21 | 3.77 | 0.34 | 4.19 |
| 3.85 | 6.12 | 6.44 | 0.38 | 3.66 | 0 | 3.62 | 0.48 | 2.73 | 0.31 | 4.28 | 0.31 | 2.00 | 4.74 | 0.18 | 6.71 |
| 3.95 | 8.91 | 5.39 | 0.56 | 3.89 | 0 | 3.37 | 0.77 | 2.49 | 0.16 | 4.51 | 0.38 | 2.05 | 4.69 | 0.06 | 8.27 |
| 4.05 | 7.03 | 3.47 | 0.81 | 3.20 | 0 | 2.77 | 1.03 | 2.10 | 0.15 | 3.91 | 0.47 | 1.78 | 4.12 | 0.04 | 6.72 |
| 4.15 | 3.71 | 1.71 | 1.08 | 2.06 | 0 | 2.12 | 1.49 | 1.58 | 0.10 | 2.94 | 0.58 | 1.57 | 3.01 | 0.08 | 3.93 |
| 4.25 | 1.79 | 0.73 | 1.27 | 0.90 | 0 | 1.47 | 1.76 | 1.26 | 0.25 | 1.79 | 0.76 | 1.26 | 2.01 | 0.20 | 1.87 |
| 4.35 | 0.45 | 0.24 | 1.68 | 0.30 | 0 | 1.02 | 2.05 | 1.03 | 0.36 | 1.02 | 0.93 | 0.91 | 1.27 | 0.42 | 0.73 |
| 4.45 | 0.14 | 0.06 | 2.30 | 0.07 | 0 | 0.72 | 2.16 | 0.78 | 0.38 | 0.43 | 1.14 | 0.63 | 0.85 | 0.80 | 0.10 |
| 4.55 | 0 | 0.03 | 2.59 | 0.01 | 0 | 0.49 | 2.16 | 0.76 | 0.52 | 0.20 | 1.32 | 0.50 | 0.62 | 1.47 | 0.02 |
| 4.65 | 0 | 0.02 | 2.72 | 0 | 0 | 0.32 | 2.01 | 0.67 | 0.68 | 0.09 | 1.39 | 0.43 | 0.42 | 1.92 | 0 |
| 4.75 | 0 | 0.06 | 2.23 | 0.01 | 0 | 0.18 | 1.73 | 0.65 | 0.87 | 0.07 | 1.33 | 0.40 | 0.22 | 1.99 | 0 |
| 4.85 | 0 | 0.14 | 1.47 | 0.01 | 0 | 0.12 | 1.38 | 0.63 | 0.93 | 0.08 | 1.17 | 0.33 | 0.12 | 2.05 | 0 |
| 4.95 | 0 | 0.32 | 0.99 | 0.01 | 0 | 0.08 | 1.10 | 0.70 | 1.10 | 0.14 | 0.96 | 0.36 | 0.05 | 1.61 | 0 |
| 5.05 | 0 | 0.45 | 0.48 | 0.03 | 0 | 0.04 | 0.94 | 0.75 | 1.04 | 0.25 | 0.81 | 0.37 | 0.03 | 1.39 | 0 |
| 5.15 | 0 | 0.81 | 0.28 | 0.10 | 0 | 0.02 | 0.85 | 0.85 | 1.05 | 0.40 | 0.71 | 0.39 | 0.01 | 1.13 | 0 |
| 5.25 | 0 | 1.12 | 0.33 | 0.19 | 0 | 0.01 | 0.81 | 0.99 | 1.15 | 0.54 | 0.75 | 0.59 | 0.02 | 1.01 | 0 |
| 5.35 | 0 | 1.35 | 0.47 | 0.29 | 0 | 0.01 | 0.92 | 1.06 | 1.02 | 0.68 | 0.82 | 0.80 | 0.03 | 0.82 | 0 |
| 5.45 | 0 | 1.51 | 0.82 | 0.49 | 0 | 0.02 | 1.08 | 1.11 | 1.20 | 0.79 | 0.94 | 1.02 | 0.10 | 0.78 | 0.02 |
| 5.55 | 0 | 1.57 | 1.14 | 0.64 | 0 | 0.02 | 1.20 | 1.01 | 1.29 | 0.87 | 1.10 | 1.14 | 0.17 | 1.00 | 0 |
| 5.65 | 0 | 1.55 | 1.45 | 0.67 | 0.01 | 0.06 | 1.38 | 1.01 | 1.33 | 0.89 | 1.25 | 1.27 | 0.31 | 1.18 | 0.01 |
| 5.75 | 0.01 | 1.29 | 1.82 | 0.66 | 0 | 0.10 | 1.41 | 0.97 | 1.57 | 0.75 | 1.33 | 1.21 | 0.51 | 1.24 | 0.04 |
| 5.85 | 0.01 | 0.93 | 1.82 | 0.66 | 0 | 0.20 | 1.43 | 0.89 | 1.74 | 0.62 | 1.47 | 1.11 | 0.65 | 1.31 | 0.17 |
| 5.95 | 0.24 | 0.62 | 1.83 | 0.62 | 0 | 0.36 | 1.45 | 0.82 | 1.80 | 0.48 | 1.62 | 1.00 | 0.74 | 1.48 | 0.31 |

At 975 K:

| r (Å) | S–S | S–Cl | S–Zn | S–Se | S–Sb | Cl–Cl | Cl–Zn | Cl–Se | Cl–Sb | Zn–Zn | Zn–Se | Zn–Sb | Se–Se | Se–Sb | Sb–Sb |
| --- | --- | --- | --- | --- | --- | --- | --- | --- | --- | --- | --- | --- | --- | --- | --- |
| 2.05 | 0 | 0 | 0.36 | 0 | 0 | 0 | 0.35 | 0 | 0 | 0 | 0.01 | 0 | 0 | 0 | 0 |
| 2.15 | 0 | 0 | 3.00 | 0 | 0 | 0 | 2.67 | 0 | 0 | 0 | 0.20 | 0 | 0 | 0 | 0 |
| 2.25 | 0 | 0 | 9.58 | 0 | 0 | 0 | 5.60 | 0 | 0 | 0 | 1.96 | 0 | 0 | 0 | 0 |
| 2.35 | 0 | 0 | 12.87 | 0 | 0 | 0 | 5.57 | 0 | 0 | 0 | 5.58 | 0 | 0 | 0.42 | 0 |
| 2.45 | 0 | 0 | 8.14 | 0 | 0 | 0 | 3.42 | 0 | 0 | 0 | 6.82 | 0 | 0 | 3.00 | 0 |
| 2.55 | 0 | 0 | 4.08 | 0 | 0 | 0 | 1.68 | 0 | 0 | 0 | 4.80 | 0 | 0 | 8.31 | 0 |
| 2.65 | 0 | 0 | 1.43 | 0 | 0 | 0 | 0.73 | 0 | 0 | 0 | 2.34 | 0 | 0 | 8.88 | 0 |
| 2.75 | 0 | 0 | 0.52 | 0 | 0 | 0 | 0.29 | 0 | 0 | 0 | 0.99 | 0 | 0 | 6.02 | 0 |
| 2.85 | 0 | 0 | 0.18 | 0 | 0 | 0.03 | 0.13 | 0.01 | 0.06 | 0 | 0.30 | 0 | 0 | 2.85 | 0 |
| 2.95 | 0 | 0.01 | 0.12 | 0 | 0 | 0.04 | 0.04 | 0.02 | 0.11 | 0 | 0.11 | 0.03 | 0 | 1.54 | 0 |
| 3.05 | 0 | 0.04 | 0.03 | 0 | 0 | 0.17 | 0.03 | 0.06 | 0.25 | 0.01 | 0.06 | 0.10 | 0.01 | 1.35 | 0 |
| 3.15 | 0 | 0.26 | 0.01 | 0 | 0 | 0.38 | 0.02 | 0.13 | 0.51 | 0.06 | 0.03 | 0.21 | 0.02 | 1.69 | 0 |
| 3.25 | 0 | 0.68 | 0.01 | 0 | 0 | 0.69 | 0.03 | 0.35 | 0.76 | 0.15 | 0.02 | 0.56 | 0.17 | 2.00 | 0.05 |
| 3.35 | 0.13 | 1.33 | 0.01 | 0.07 | 0 | 1.14 | 0.04 | 0.60 | 1.07 | 0.42 | 0.02 | 0.91 | 0.46 | 1.99 | 0 |
| 3.45 | 0.41 | 2.34 | 0.04 | 0.17 | 0 | 1.75 | 0.09 | 1.03 | 1.08 | 0.86 | 0.05 | 1.45 | 0.91 | 1.59 | 0.69 |
| 3.55 | 1.29 | 3.66 | 0.04 | 0.56 | 0 | 2.39 | 0.13 | 1.35 | 1.01 | 1.63 | 0.07 | 1.78 | 1.64 | 1.33 | 1.22 |
| 3.65 | 2.24 | 5.38 | 0.12 | 1.10 | 0 | 2.89 | 0.21 | 1.84 | 1.04 | 2.42 | 0.14 | 2.10 | 2.50 | 0.88 | 3.33 |
| 3.75 | 5.02 | 6.47 | 0.23 | 2.16 | 0 | 3.40 | 0.36 | 2.11 | 0.70 | 3.35 | 0.19 | 2.07 | 3.50 | 0.46 | 4.94 |
| 3.85 | 7.13 | 6.04 | 0.43 | 3.08 | 0 | 3.29 | 0.58 | 2.48 | 0.61 | 4.02 | 0.28 | 2.04 | 4.53 | 0.32 | 6.31 |
| 3.95 | 7.50 | 5.30 | 0.65 | 3.38 | 0 | 3.24 | 0.80 | 2.43 | 0.26 | 4.06 | 0.43 | 1.87 | 4.41 | 0.19 | 6.53 |
| 4.05 | 5.93 | 3.70 | 0.93 | 3.28 | 0 | 2.55 | 1.06 | 2.04 | 0.19 | 3.57 | 0.50 | 1.73 | 3.95 | 0.15 | 5.77 |
| 4.15 | 4.15 | 2.25 | 1.12 | 2.17 | 0 | 1.87 | 1.42 | 1.64 | 0.17 | 2.77 | 0.63 | 1.49 | 2.97 | 0.22 | 3.96 |
| 4.25 | 2.09 | 1.12 | 1.34 | 1.32 | 0 | 1.51 | 1.61 | 1.40 | 0.21 | 1.98 | 0.75 | 1.28 | 2.10 | 0.37 | 2.20 |
| 4.35 | 0.51 | 0.51 | 1.81 | 0.58 | 0 | 1.12 | 1.83 | 1.03 | 0.33 | 1.23 | 0.96 | 0.91 | 1.50 | 0.61 | 0.97 |
| 4.45 | 0.25 | 0.20 | 2.16 | 0.19 | 0 | 0.88 | 1.99 | 0.96 | 0.33 | 0.71 | 1.15 | 0.80 | 0.94 | 0.97 | 0.37 |
| 4.55 | 0.05 | 0.08 | 2.43 | 0.04 | 0 | 0.60 | 1.99 | 0.82 | 0.54 | 0.34 | 1.24 | 0.56 | 0.67 | 1.35 | 0.16 |
| 4.65 | 0.02 | 0.12 | 2.36 | 0.01 | 0 | 0.44 | 1.92 | 0.73 | 0.64 | 0.17 | 1.32 | 0.47 | 0.45 | 1.83 | 0.09 |
| 4.75 | 0 | 0.13 | 2.06 | 0.01 | 0 | 0.26 | 1.71 | 0.68 | 0.84 | 0.11 | 1.26 | 0.41 | 0.29 | 1.85 | 0.04 |
| 4.85 | 0 | 0.17 | 1.57 | 0.01 | 0 | 0.20 | 1.45 | 0.70 | 0.89 | 0.13 | 1.11 | 0.41 | 0.17 | 1.77 | 0 |
| 4.95 | 0 | 0.33 | 1.10 | 0.02 | 0 | 0.10 | 1.19 | 0.73 | 0.97 | 0.17 | 0.88 | 0.36 | 0.11 | 1.53 | 0 |
| 5.05 | 0 | 0.55 | 0.64 | 0.05 | 0 | 0.09 | 1.06 | 0.80 | 1.08 | 0.27 | 0.86 | 0.34 | 0.05 | 1.38 | 0 |
| 5.15 | 0 | 0.93 | 0.42 | 0.11 | 0 | 0.05 | 0.93 | 0.86 | 0.96 | 0.37 | 0.77 | 0.47 | 0.04 | 1.08 | 0 |
| 5.25 | 0 | 1.14 | 0.40 | 0.17 | 0 | 0.03 | 0.95 | 0.97 | 0.96 | 0.56 | 0.73 | 0.57 | 0.05 | 0.97 | 0 |
| 5.35 | 0 | 1.25 | 0.56 | 0.31 | 0 | 0.02 | 1.00 | 0.99 | 1.03 | 0.66 | 0.82 | 0.70 | 0.07 | 0.91 | 0.02 |
| 5.45 | 0 | 1.43 | 0.78 | 0.40 | 0 | 0.04 | 1.10 | 1.01 | 1.05 | 0.77 | 0.93 | 0.85 | 0.14 | 0.93 | 0 |
| 5.55 | 0 | 1.49 | 1.14 | 0.53 | 0 | 0.03 | 1.21 | 1.05 | 1.17 | 0.80 | 1.06 | 1.02 | 0.20 | 0.96 | 0.02 |
| 5.65 | 0.01 | 1.39 | 1.41 | 0.54 | 0 | 0.07 | 1.31 | 0.96 | 1.26 | 0.80 | 1.28 | 1.16 | 0.31 | 1.16 | 0.08 |
| 5.75 | 0.01 | 1.20 | 1.65 | 0.65 | 0 | 0.12 | 1.36 | 0.97 | 1.49 | 0.72 | 1.39 | 1.15 | 0.48 | 1.26 | 0.10 |
| 5.85 | 0.10 | 0.92 | 1.88 | 0.60 | 0 | 0.27 | 1.43 | 0.92 | 1.54 | 0.64 | 1.50 | 1.15 | 0.60 | 1.39 | 0.32 |
| 5.95 | 0.16 | 0.68 | 1.79 | 0.58 | 0.03 | 0.41 | 1.34 | 0.81 | 1.60 | 0.54 | 1.55 | 1.09 | 0.67 | 1.49 | 0.46 |

At 1200 K:

| r (Å) | S–S | S–Cl | S–Zn | S–Se | S–Sb | Cl–Cl | Cl–Zn | Cl–Se | Cl–Sb | Zn–Zn | Zn–Se | Zn–Sb | Se–Se | Se–Sb | Sb–Sb |
| --- | --- | --- | --- | --- | --- | --- | --- | --- | --- | --- | --- | --- | --- | --- | --- |
| 1.95 | 0 | 0 | 0.01 | 0 | 0 | 0 | 0.02 | 0 | 0 | 0 | 0 | 0 | 0 | 0 | 0 |
| 2.05 | 0 | 0 | 0.45 | 0 | 0 | 0 | 0.64 | 0 | 0 | 0 | 0.01 | 0 | 0 | 0 | 0 |
| 2.15 | 0 | 0 | 4.50 | 0 | 0 | 0 | 2.88 | 0 | 0 | 0 | 0.34 | 0 | 0 | 0 | 0 |
| 2.25 | 0 | 0 | 9.28 | 0 | 0 | 0 | 5.13 | 0 | 0 | 0 | 2.34 | 0 | 0 | 0.02 | 0 |
| 2.35 | 0 | 0 | 11.06 | 0 | 0 | 0 | 4.99 | 0 | 0 | 0 | 5.46 | 0 | 0 | 0.66 | 0 |
| 2.45 | 0 | 0 | 7.72 | 0 | 0 | 0 | 3.17 | 0 | 0 | 0 | 6.25 | 0 | 0 | 3.58 | 0 |
| 2.55 | 0 | 0 | 4.03 | 0 | 0 | 0 | 1.79 | 0 | 0 | 0 | 4.47 | 0 | 0 | 7.85 | 0 |
| 2.65 | 0 | 0 | 1.81 | 0 | 0 | 0 | 1.01 | 0 | 0 | 0 | 2.41 | 0 | 0 | 8.30 | 0 |
| 2.75 | 0 | 0 | 0.92 | 0 | 0 | 0.01 | 0.42 | 0.01 | 0.04 | 0 | 1.15 | 0 | 0 | 5.38 | 0 |
| 2.85 | 0 | 0 | 0.45 | 0 | 0 | 0.03 | 0.22 | 0.02 | 0.03 | 0.01 | 0.53 | 0 | 0 | 3.30 | 0 |
| 2.95 | 0 | 0.03 | 0.16 | 0 | 0 | 0.06 | 0.16 | 0.04 | 0.18 | 0.02 | 0.21 | 0.06 | 0 | 2.00 | 0 |
| 3.05 | 0 | 0.12 | 0.11 | 0 | 0 | 0.26 | 0.07 | 0.08 | 0.25 | 0.08 | 0.12 | 0.11 | 0.04 | 1.68 | 0 |
| 3.15 | 0 | 0.34 | 0.06 | 0 | 0 | 0.54 | 0.09 | 0.19 | 0.50 | 0.17 | 0.06 | 0.24 | 0.09 | 1.49 | 0.15 |
| 3.25 | 0.09 | 0.82 | 0.06 | 0.05 | 0 | 0.89 | 0.08 | 0.40 | 0.76 | 0.35 | 0.04 | 0.60 | 0.24 | 1.73 | 0.09 |
| 3.35 | 0.30 | 1.39 | 0.03 | 0.11 | 0 | 1.38 | 0.10 | 0.64 | 0.98 | 0.65 | 0.03 | 0.98 | 0.65 | 1.56 | 0.22 |
| 3.45 | 0.61 | 2.54 | 0.07 | 0.28 | 0 | 1.89 | 0.13 | 0.99 | 1.09 | 1.05 | 0.06 | 1.40 | 1.09 | 1.49 | 0.66 |
| 3.55 | 1.59 | 3.60 | 0.10 | 0.67 | 0 | 2.25 | 0.23 | 1.28 | 0.94 | 1.62 | 0.07 | 1.64 | 1.81 | 1.29 | 1.67 |
| 3.65 | 3.37 | 4.80 | 0.17 | 1.32 | 0 | 2.89 | 0.31 | 1.80 | 0.86 | 2.43 | 0.14 | 1.89 | 2.61 | 0.94 | 3.38 |
| 3.75 | 4.55 | 5.49 | 0.34 | 2.02 | 0 | 2.98 | 0.46 | 2.03 | 0.71 | 3.03 | 0.21 | 2.12 | 3.42 | 0.70 | 5.19 |
| 3.85 | 5.29 | 5.70 | 0.54 | 2.83 | 0 | 2.87 | 0.66 | 2.12 | 0.54 | 3.42 | 0.30 | 1.95 | 3.95 | 0.45 | 5.38 |
| 3.95 | 6.37 | 5.37 | 0.64 | 3.08 | 0 | 2.85 | 0.84 | 2.13 | 0.38 | 3.60 | 0.40 | 1.98 | 3.96 | 0.40 | 6.41 |
| 4.05 | 6.04 | 3.85 | 0.91 | 3.09 | 0 | 2.46 | 1.11 | 1.91 | 0.25 | 3.25 | 0.50 | 1.84 | 3.66 | 0.30 | 4.58 |
| 4.15 | 4.45 | 2.55 | 1.08 | 2.15 | 0 | 2.12 | 1.31 | 1.62 | 0.22 | 2.68 | 0.65 | 1.60 | 3.05 | 0.38 | 3.10 |
| 4.25 | 2.72 | 1.69 | 1.33 | 1.41 | 0 | 1.61 | 1.54 | 1.35 | 0.23 | 2.11 | 0.81 | 1.30 | 2.32 | 0.48 | 2.93 |
| 4.35 | 0.96 | 0.78 | 1.69 | 0.72 | 0 | 1.10 | 1.71 | 1.13 | 0.28 | 1.48 | 0.93 | 0.98 | 1.59 | 0.76 | 1.61 |
| 4.45 | 0.54 | 0.32 | 2.03 | 0.37 | 0 | 0.92 | 1.70 | 0.91 | 0.36 | 0.93 | 1.06 | 0.73 | 1.10 | 1.10 | 0.74 |
| 4.55 | 0.14 | 0.21 | 2.08 | 0.14 | 0 | 0.64 | 1.79 | 0.87 | 0.45 | 0.54 | 1.18 | 0.60 | 0.76 | 1.46 | 0.57 |
| 4.65 | 0.02 | 0.17 | 2.06 | 0.06 | 0 | 0.47 | 1.77 | 0.78 | 0.57 | 0.38 | 1.19 | 0.52 | 0.49 | 1.63 | 0.18 |
| 4.75 | 0.02 | 0.24 | 1.92 | 0.02 | 0 | 0.37 | 1.58 | 0.79 | 0.64 | 0.26 | 1.18 | 0.48 | 0.35 | 1.81 | 0.06 |
| 4.85 | 0 | 0.32 | 1.63 | 0.02 | 0 | 0.28 | 1.42 | 0.78 | 0.82 | 0.23 | 1.12 | 0.40 | 0.23 | 1.76 | 0.02 |
| 4.95 | 0 | 0.46 | 1.21 | 0.03 | 0 | 0.20 | 1.31 | 0.85 | 0.82 | 0.25 | 0.96 | 0.33 | 0.16 | 1.57 | 0.02 |
| 5.05 | 0 | 0.70 | 0.89 | 0.05 | 0 | 0.13 | 1.17 | 0.89 | 1.01 | 0.30 | 0.83 | 0.42 | 0.09 | 1.28 | 0 |
| 5.15 | 0 | 0.84 | 0.66 | 0.08 | 0 | 0.09 | 1.08 | 0.89 | 1.06 | 0.40 | 0.79 | 0.47 | 0.06 | 1.05 | 0 |
| 5.25 | 0 | 1.06 | 0.60 | 0.16 | 0 | 0.06 | 1.07 | 0.92 | 1.07 | 0.53 | 0.76 | 0.52 | 0.08 | 0.96 | 0 |
| 5.35 | 0 | 1.09 | 0.73 | 0.28 | 0 | 0.06 | 1.10 | 0.98 | 1.00 | 0.62 | 0.83 | 0.62 | 0.11 | 0.95 | 0 |
| 5.45 | 0 | 1.33 | 0.94 | 0.30 | 0 | 0.07 | 1.10 | 0.96 | 1.09 | 0.73 | 0.92 | 0.80 | 0.13 | 0.85 | 0 |
| 5.55 | 0 | 1.31 | 1.13 | 0.42 | 0 | 0.08 | 1.21 | 0.98 | 1.09 | 0.71 | 1.10 | 0.91 | 0.23 | 1.02 | 0.10 |
| 5.65 | 0 | 1.36 | 1.38 | 0.57 | 0 | 0.13 | 1.28 | 0.99 | 1.16 | 0.69 | 1.24 | 1.03 | 0.34 | 1.08 | 0.17 |
| 5.75 | 0.04 | 1.15 | 1.59 | 0.53 | 0.01 | 0.20 | 1.31 | 0.94 | 1.40 | 0.71 | 1.36 | 0.96 | 0.48 | 1.32 | 0.24 |
| 5.85 | 0.11 | 0.86 | 1.69 | 0.60 | 0.01 | 0.31 | 1.33 | 0.88 | 1.46 | 0.64 | 1.43 | 1.01 | 0.54 | 1.44 | 0.26 |
| 5.95 | 0.32 | 0.77 | 1.66 | 0.58 | 0.03 | 0.52 | 1.31 | 0.84 | 1.46 | 0.60 | 1.51 | 1.04 | 0.62 | 1.60 | 0.52 |

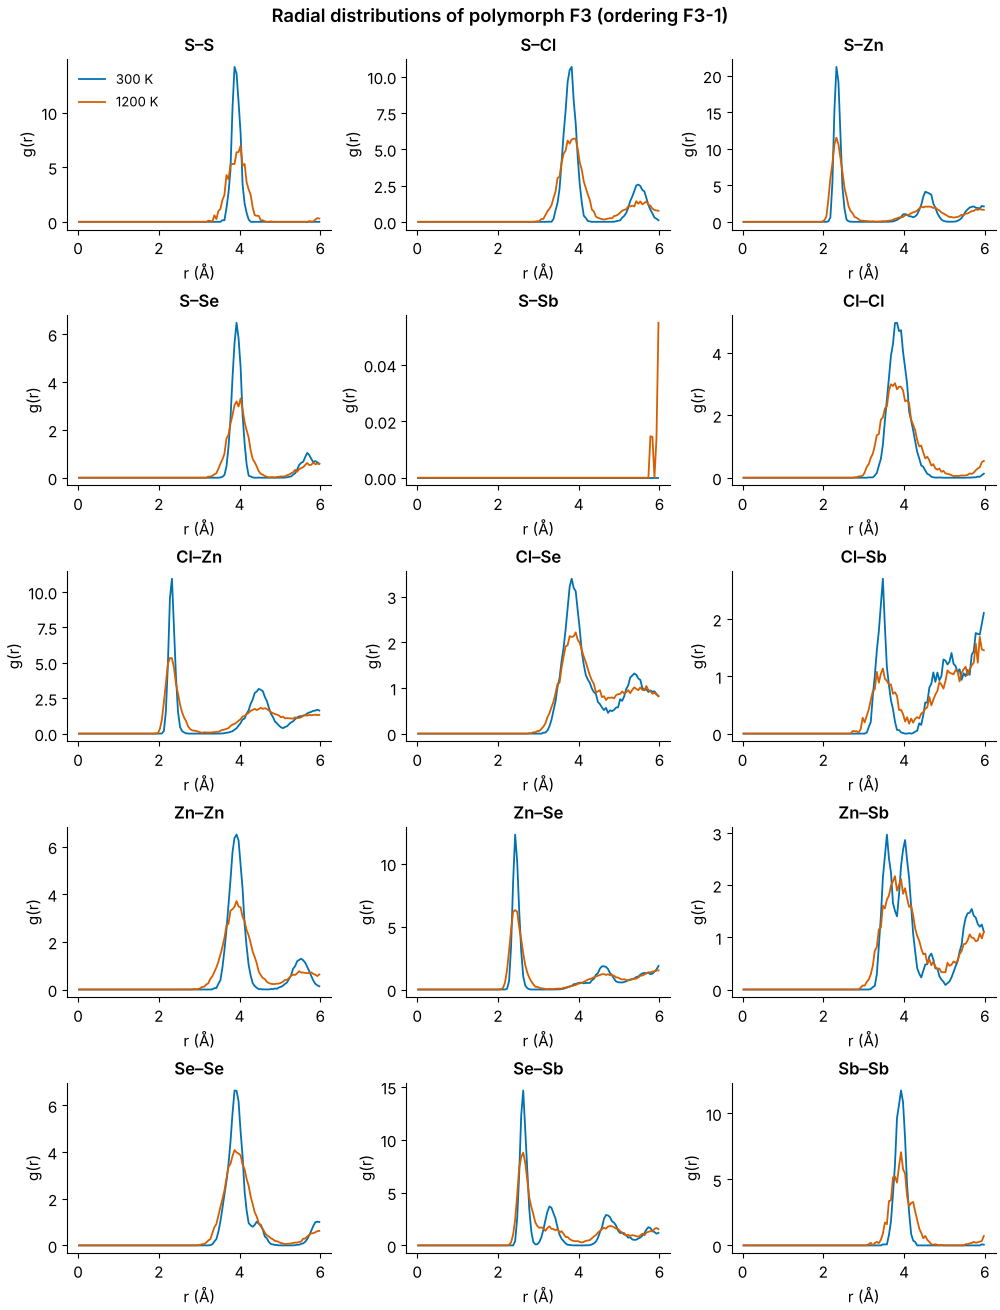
The radial distribution of each pair of elements in polymorph F3 (ordering F3-1), at 300 and 1200 K.

The number of neighbours is the integral of 4πr²ρ g(r) out to the minimum after the first peak, on the finer steps. A peak under 0.8 doesn't count, and a pair is left out unless g(r), smoothed, then falls to under 1 and under 0.6 of the peak within the range gathered.

| T (K) | Pair | Peak (Å) | Height | Minimum (Å) | Of the second round the first | Of the first round the second |
| --- | --- | --- | --- | --- | --- | --- |
| 300 | S–S | 3.88 | 14.2 | 4.40 | 2.00 | 2.00 |
| 525 | S–S | 3.88 | 9.9 | 4.55 | 2.00 | 2.00 |
| 750 | S–S | 3.98 | 9.6 | 4.65 | 2.00 | 2.00 |
| 975 | S–S | 3.93 | 8.0 | 4.80 | 2.00 | 2.00 |
| 1200 | S–S | 4.03 | 7.0 | 4.95 | 2.00 | 2.00 |
| 300 | S–Cl | 3.83 | 10.7 | 4.45 | 6.00 | 2.00 |
| 525 | S–Cl | 3.78 | 8.3 | 4.50 | 6.00 | 2.00 |
| 750 | S–Cl | 3.78 | 7.1 | 4.65 | 6.01 | 2.00 |
| 975 | S–Cl | 3.78 | 6.7 | 4.60 | 6.01 | 2.00 |
| 1200 | S–Cl | 3.88 | 5.7 | 4.65 | 6.03 | 2.01 |
| 300 | S–Zn | 2.33 | 21.2 | 2.85 | 4.00 | 0.80 |
| 525 | S–Zn | 2.33 | 17.6 | 3.05 | 4.00 | 0.80 |
| 750 | S–Zn | 2.33 | 14.4 | 3.25 | 4.00 | 0.80 |
| 975 | S–Zn | 2.33 | 13.0 | 3.30 | 4.00 | 0.80 |
| 1200 | S–Zn | 2.33 | 11.5 | 3.35 | 4.00 | 0.80 |
| 300 | S–Se | 3.93 | 6.5 | 4.65 | 4.00 | 1.00 |
| 525 | S–Se | 3.93 | 5.0 | 4.65 | 4.00 | 1.00 |
| 750 | S–Se | 3.88 | 3.9 | 4.75 | 4.00 | 1.00 |
| 975 | S–Se | 3.88 | 3.5 | 4.75 | 4.00 | 1.00 |
| 1200 | S–Se | 4.03 | 3.3 | 4.85 | 4.00 | 1.00 |
| 300 | Cl–Cl | 3.83 | 5.0 | 5.10 | 4.67 | 4.67 |
| 525 | Cl–Cl | 3.83 | 4.5 | 5.30 | 4.67 | 4.67 |
| 750 | Cl–Cl | 3.78 | 3.8 | 5.30 | 4.66 | 4.66 |
| 975 | Cl–Cl | 3.78 | 3.5 | 5.35 | 4.67 | 4.67 |
| 1200 | Cl–Cl | 3.78 | 3.0 | 5.35 | 4.67 | 4.67 |
| 300 | Cl–Zn | 2.33 | 10.9 | 2.90 | 2.00 | 1.20 |
| 525 | Cl–Zn | 2.27 | 8.0 | 3.00 | 2.00 | 1.20 |
| 750 | Cl–Zn | 2.27 | 7.0 | 3.15 | 2.00 | 1.20 |
| 975 | Cl–Zn | 2.27 | 6.2 | 3.15 | 2.00 | 1.20 |
| 1200 | Cl–Zn | 2.27 | 5.3 | 3.20 | 2.00 | 1.20 |
| 300 | Cl–Se | 3.83 | 3.4 | 4.80 | 4.97 | 3.73 |
| 525 | Cl–Se | 3.88 | 3.0 | 4.80 | 4.91 | 3.68 |
| 750 | Cl–Se | 3.88 | 2.8 | 4.80 | 4.98 | 3.74 |
| 975 | Cl–Se | 3.93 | 2.6 | 4.80 | 4.84 | 3.63 |
| 1200 | Cl–Se | 3.93 | 2.2 | 4.70 | 4.41 | 3.31 |
| 300 | Cl–Sb | 3.48 | 2.7 | 4.10 | 0.33 | 1.00 |
| 525 | Cl–Sb | 3.48 | 1.9 | 4.05 | 0.33 | 0.99 |
| 750 | Cl–Sb | 3.53 | 1.6 | 4.10 | 0.34 | 1.01 |
| 975 | Cl–Sb | 3.48 | 1.1 | 4.20 | 0.34 | 1.03 |
| 1200 | Cl–Sb | 3.48 | 1.1 | 4.15 | 0.33 | 0.98 |
| 300 | Zn–Zn | 3.93 | 6.5 | 4.65 | 7.60 | 7.60 |
| 525 | Zn–Zn | 3.93 | 5.6 | 4.75 | 7.61 | 7.61 |
| 750 | Zn–Zn | 3.93 | 4.6 | 4.80 | 7.63 | 7.63 |
| 975 | Zn–Zn | 3.88 | 4.2 | 4.80 | 7.61 | 7.61 |
| 1200 | Zn–Zn | 3.93 | 3.7 | 4.90 | 7.69 | 7.69 |
| 300 | Zn–Se | 2.43 | 12.3 | 3.00 | 2.00 | 2.50 |
| 525 | Zn–Se | 2.43 | 9.7 | 3.15 | 2.00 | 2.50 |
| 750 | Zn–Se | 2.43 | 7.9 | 3.25 | 2.00 | 2.50 |
| 975 | Zn–Se | 2.43 | 7.0 | 3.25 | 2.00 | 2.50 |
| 1200 | Zn–Se | 2.43 | 6.3 | 3.30 | 2.00 | 2.50 |
| 525 | Zn–Sb | 3.68 | 2.4 | 5.05 | 1.20 | 6.00 |
| 750 | Zn–Sb | 3.73 | 2.4 | 4.90 | 1.16 | 5.79 |
| 975 | Zn–Sb | 3.83 | 2.2 | 5.00 | 1.18 | 5.91 |
| 1200 | Zn–Sb | 3.78 | 2.2 | 4.95 | 1.16 | 5.82 |
| 300 | Se–Se | 3.88 | 6.6 | 5.20 | 7.00 | 7.00 |
| 525 | Se–Se | 3.93 | 5.8 | 5.20 | 7.00 | 7.00 |
| 750 | Se–Se | 3.88 | 4.9 | 5.15 | 7.00 | 7.00 |
| 975 | Se–Se | 3.88 | 4.6 | 5.15 | 7.00 | 7.00 |
| 1200 | Se–Se | 3.88 | 4.1 | 5.20 | 7.00 | 7.00 |
| 300 | Se–Sb | 2.62 | 14.7 | 3.00 | 0.75 | 3.01 |
| 525 | Se–Sb | 2.62 | 11.7 | 3.00 | 0.76 | 3.04 |
| 750 | Se–Sb | 2.58 | 10.3 | 4.05 | 1.25 | 5.00 |
| 975 | Se–Sb | 2.62 | 9.7 | 4.05 | 1.25 | 4.99 |
| 1200 | Se–Sb | 2.62 | 8.8 | 4.10 | 1.25 | 5.00 |
| 300 | Sb–Sb | 3.93 | 11.7 | 4.45 | 2.00 | 2.00 |
| 525 | Sb–Sb | 3.93 | 10.7 | 4.60 | 2.00 | 2.00 |
| 750 | Sb–Sb | 3.98 | 8.4 | 4.70 | 2.00 | 2.00 |
| 975 | Sb–Sb | 3.88 | 7.5 | 4.95 | 2.00 | 2.00 |
| 1200 | Sb–Sb | 3.93 | 7.1 | 5.10 | 2.00 | 2.00 |

#### Vibrational spectra

Each element's spectrum is the power of the Fourier transform of its velocities, in overlapping windows of 4 ps, with the frequencies corrected for the time step. For comparison the 1008 harmonic modes of the same box were found at 0 K by finite displacements, up to 10.3 THz, and none is imaginary beyond 0.3i THz. The difference between the two is from expansion and anharmonic motion.

The spectrum of S in 1/THz, smoothed by a Gaussian of σ = 0.15 THz, up to 11.6 THz and without the empty rows:

| THz | Harmonic | 300 K | 525 K | 750 K | 975 K | 1200 K |
| --- | --- | --- | --- | --- | --- | --- |
| 0.12 | 0.003 | 0.001 | 0.003 | 0.001 | 0.001 | 0.002 |
| 0.38 | 0.003 | 0.003 | 0.006 | 0.003 | 0.003 | 0.004 |
| 0.62 | 0.007 | 0.009 | 0.010 | 0.009 | 0.008 | 0.009 |
| 0.88 | 0.014 | 0.017 | 0.016 | 0.015 | 0.015 | 0.016 |
| 1.12 | 0.022 | 0.030 | 0.023 | 0.023 | 0.026 | 0.028 |
| 1.38 | 0.039 | 0.044 | 0.034 | 0.035 | 0.041 | 0.040 |
| 1.62 | 0.047 | 0.061 | 0.050 | 0.057 | 0.058 | 0.054 |
| 1.88 | 0.062 | 0.078 | 0.069 | 0.076 | 0.075 | 0.068 |
| 2.12 | 0.083 | 0.077 | 0.075 | 0.077 | 0.076 | 0.069 |
| 2.38 | 0.075 | 0.064 | 0.067 | 0.065 | 0.063 | 0.059 |
| 2.62 | 0.061 | 0.058 | 0.063 | 0.052 | 0.050 | 0.048 |
| 2.88 | 0.062 | 0.051 | 0.052 | 0.040 | 0.038 | 0.037 |
| 3.12 | 0.040 | 0.037 | 0.033 | 0.028 | 0.027 | 0.030 |
| 3.38 | 0.029 | 0.022 | 0.019 | 0.020 | 0.021 | 0.025 |
| 3.62 | 0.007 | 0.012 | 0.012 | 0.017 | 0.018 | 0.024 |
| 3.88 | 0.007 | 0.012 | 0.012 | 0.017 | 0.019 | 0.026 |
| 4.12 | 0.010 | 0.012 | 0.012 | 0.017 | 0.020 | 0.026 |
| 4.38 | 0.006 | 0.010 | 0.012 | 0.018 | 0.020 | 0.025 |
| 4.62 | 0.008 | 0.011 | 0.013 | 0.018 | 0.021 | 0.025 |
| 4.88 | 0.008 | 0.012 | 0.013 | 0.018 | 0.021 | 0.027 |
| 5.12 | 0.013 | 0.012 | 0.014 | 0.018 | 0.022 | 0.028 |
| 5.38 | 0.008 | 0.011 | 0.013 | 0.018 | 0.025 | 0.031 |
| 5.62 | 0.007 | 0.010 | 0.014 | 0.020 | 0.027 | 0.036 |
| 5.88 | 0.006 | 0.011 | 0.016 | 0.023 | 0.030 | 0.040 |
| 6.12 | 0.007 | 0.013 | 0.019 | 0.027 | 0.033 | 0.044 |
| 6.38 | 0.009 | 0.015 | 0.022 | 0.032 | 0.037 | 0.050 |
| 6.62 | 0.009 | 0.017 | 0.025 | 0.036 | 0.045 | 0.058 |
| 6.88 | 0.009 | 0.023 | 0.031 | 0.042 | 0.053 | 0.066 |
| 7.12 | 0.012 | 0.031 | 0.040 | 0.051 | 0.060 | 0.077 |
| 7.38 | 0.018 | 0.038 | 0.050 | 0.061 | 0.071 | 0.093 |
| 7.62 | 0.021 | 0.047 | 0.057 | 0.070 | 0.088 | 0.116 |
| 7.88 | 0.055 | 0.049 | 0.065 | 0.087 | 0.114 | 0.150 |
| 8.12 | 0.035 | 0.054 | 0.091 | 0.125 | 0.156 | 0.199 |
| 8.38 | 0.025 | 0.083 | 0.142 | 0.199 | 0.226 | 0.251 |
| 8.62 | 0.047 | 0.148 | 0.253 | 0.305 | 0.328 | 0.304 |
| 8.88 | 0.179 | 0.282 | 0.397 | 0.406 | 0.420 | 0.340 |
| 9.12 | 0.390 | 0.459 | 0.516 | 0.486 | 0.430 | 0.335 |
| 9.38 | 0.566 | 0.646 | 0.568 | 0.460 | 0.345 | 0.280 |
| 9.62 | 0.756 | 0.642 | 0.452 | 0.316 | 0.242 | 0.198 |
| 9.88 | 0.807 | 0.409 | 0.252 | 0.178 | 0.162 | 0.135 |
| 10.12 | 0.338 | 0.185 | 0.119 | 0.101 | 0.102 | 0.097 |
| 10.38 | 0.085 | 0.068 | 0.056 | 0.062 | 0.065 | 0.069 |
| 10.62 | 0.004 | 0.026 | 0.031 | 0.041 | 0.044 | 0.050 |
| 10.88 | 0.000 | 0.014 | 0.022 | 0.029 | 0.032 | 0.040 |
| 11.12 | 0.000 | 0.010 | 0.016 | 0.023 | 0.026 | 0.032 |
| 11.38 | 0.000 | 0.008 | 0.013 | 0.020 | 0.021 | 0.026 |
| 11.62 | 0.000 | 0.006 | 0.011 | 0.017 | 0.019 | 0.022 |

The spectrum of Cl in 1/THz, smoothed by a Gaussian of σ = 0.15 THz, up to 11.6 THz and without the empty rows:

| THz | Harmonic | 300 K | 525 K | 750 K | 975 K | 1200 K |
| --- | --- | --- | --- | --- | --- | --- |
| 0.12 | 0.004 | 0.001 | 0.003 | 0.001 | 0.001 | 0.002 |
| 0.38 | 0.003 | 0.004 | 0.007 | 0.004 | 0.005 | 0.006 |
| 0.62 | 0.010 | 0.014 | 0.016 | 0.013 | 0.014 | 0.015 |
| 0.88 | 0.027 | 0.034 | 0.029 | 0.029 | 0.030 | 0.032 |
| 1.12 | 0.051 | 0.065 | 0.050 | 0.053 | 0.056 | 0.063 |
| 1.38 | 0.123 | 0.114 | 0.097 | 0.104 | 0.106 | 0.104 |
| 1.62 | 0.209 | 0.181 | 0.158 | 0.174 | 0.162 | 0.146 |
| 1.88 | 0.252 | 0.223 | 0.192 | 0.209 | 0.195 | 0.188 |
| 2.12 | 0.233 | 0.216 | 0.209 | 0.213 | 0.208 | 0.219 |
| 2.38 | 0.217 | 0.185 | 0.206 | 0.195 | 0.201 | 0.214 |
| 2.62 | 0.147 | 0.161 | 0.192 | 0.173 | 0.187 | 0.192 |
| 2.88 | 0.181 | 0.180 | 0.205 | 0.183 | 0.193 | 0.185 |
| 3.12 | 0.238 | 0.211 | 0.213 | 0.193 | 0.193 | 0.177 |
| 3.38 | 0.178 | 0.160 | 0.157 | 0.161 | 0.154 | 0.148 |
| 3.62 | 0.047 | 0.085 | 0.091 | 0.111 | 0.110 | 0.117 |
| 3.88 | 0.053 | 0.063 | 0.066 | 0.081 | 0.087 | 0.099 |
| 4.12 | 0.034 | 0.047 | 0.048 | 0.062 | 0.073 | 0.085 |
| 4.38 | 0.019 | 0.031 | 0.038 | 0.052 | 0.065 | 0.077 |
| 4.62 | 0.017 | 0.025 | 0.034 | 0.050 | 0.062 | 0.075 |
| 4.88 | 0.010 | 0.024 | 0.035 | 0.052 | 0.062 | 0.077 |
| 5.12 | 0.018 | 0.027 | 0.038 | 0.056 | 0.066 | 0.081 |
| 5.38 | 0.018 | 0.029 | 0.042 | 0.060 | 0.073 | 0.088 |
| 5.62 | 0.015 | 0.031 | 0.050 | 0.068 | 0.078 | 0.092 |
| 5.88 | 0.015 | 0.039 | 0.064 | 0.080 | 0.087 | 0.096 |
| 6.12 | 0.020 | 0.056 | 0.080 | 0.095 | 0.100 | 0.099 |
| 6.38 | 0.045 | 0.078 | 0.100 | 0.113 | 0.110 | 0.103 |
| 6.62 | 0.081 | 0.114 | 0.127 | 0.131 | 0.122 | 0.110 |
| 6.88 | 0.117 | 0.167 | 0.156 | 0.147 | 0.137 | 0.115 |
| 7.12 | 0.177 | 0.198 | 0.173 | 0.158 | 0.144 | 0.119 |
| 7.38 | 0.202 | 0.193 | 0.180 | 0.161 | 0.145 | 0.122 |
| 7.62 | 0.196 | 0.188 | 0.180 | 0.158 | 0.135 | 0.117 |
| 7.88 | 0.219 | 0.190 | 0.170 | 0.144 | 0.120 | 0.101 |
| 8.12 | 0.178 | 0.189 | 0.159 | 0.119 | 0.103 | 0.084 |
| 8.38 | 0.228 | 0.168 | 0.127 | 0.089 | 0.082 | 0.071 |
| 8.62 | 0.211 | 0.111 | 0.079 | 0.060 | 0.060 | 0.060 |
| 8.88 | 0.114 | 0.054 | 0.048 | 0.042 | 0.045 | 0.050 |
| 9.12 | 0.033 | 0.030 | 0.034 | 0.034 | 0.035 | 0.040 |
| 9.38 | 0.022 | 0.025 | 0.027 | 0.027 | 0.027 | 0.031 |
| 9.62 | 0.016 | 0.019 | 0.020 | 0.021 | 0.022 | 0.024 |
| 9.88 | 0.012 | 0.012 | 0.014 | 0.015 | 0.017 | 0.020 |
| 10.12 | 0.004 | 0.007 | 0.009 | 0.012 | 0.013 | 0.017 |
| 10.38 | 0.001 | 0.004 | 0.007 | 0.009 | 0.011 | 0.014 |
| 10.62 | 0.000 | 0.003 | 0.005 | 0.007 | 0.009 | 0.012 |
| 10.88 | 0.000 | 0.003 | 0.004 | 0.006 | 0.007 | 0.010 |
| 11.12 | 0.000 | 0.002 | 0.003 | 0.005 | 0.006 | 0.008 |
| 11.38 | 0.000 | 0.002 | 0.003 | 0.004 | 0.005 | 0.007 |
| 11.62 | 0.000 | 0.001 | 0.002 | 0.004 | 0.005 | 0.006 |

The spectrum of Zn in 1/THz, smoothed by a Gaussian of σ = 0.15 THz, up to 11.6 THz and without the empty rows:

| THz | Harmonic | 300 K | 525 K | 750 K | 975 K | 1200 K |
| --- | --- | --- | --- | --- | --- | --- |
| 0.12 | 0.007 | 0.002 | 0.007 | 0.002 | 0.003 | 0.005 |
| 0.38 | 0.006 | 0.010 | 0.016 | 0.009 | 0.010 | 0.014 |
| 0.62 | 0.021 | 0.027 | 0.031 | 0.025 | 0.027 | 0.031 |
| 0.88 | 0.042 | 0.054 | 0.050 | 0.047 | 0.051 | 0.058 |
| 1.12 | 0.064 | 0.085 | 0.072 | 0.073 | 0.085 | 0.103 |
| 1.38 | 0.106 | 0.129 | 0.123 | 0.126 | 0.148 | 0.165 |
| 1.62 | 0.171 | 0.189 | 0.183 | 0.203 | 0.222 | 0.228 |
| 1.88 | 0.208 | 0.237 | 0.221 | 0.254 | 0.274 | 0.273 |
| 2.12 | 0.255 | 0.251 | 0.245 | 0.274 | 0.286 | 0.281 |
| 2.38 | 0.260 | 0.232 | 0.250 | 0.251 | 0.257 | 0.262 |
| 2.62 | 0.203 | 0.214 | 0.247 | 0.220 | 0.223 | 0.233 |
| 2.88 | 0.223 | 0.205 | 0.228 | 0.202 | 0.190 | 0.192 |
| 3.12 | 0.199 | 0.178 | 0.180 | 0.161 | 0.147 | 0.140 |
| 3.38 | 0.155 | 0.118 | 0.116 | 0.111 | 0.102 | 0.100 |
| 3.62 | 0.050 | 0.065 | 0.070 | 0.081 | 0.077 | 0.082 |
| 3.88 | 0.046 | 0.055 | 0.058 | 0.070 | 0.071 | 0.077 |
| 4.12 | 0.043 | 0.054 | 0.056 | 0.065 | 0.071 | 0.077 |
| 4.38 | 0.041 | 0.051 | 0.057 | 0.069 | 0.075 | 0.082 |
| 4.62 | 0.050 | 0.055 | 0.062 | 0.079 | 0.083 | 0.088 |
| 4.88 | 0.047 | 0.066 | 0.074 | 0.096 | 0.093 | 0.092 |
| 5.12 | 0.084 | 0.081 | 0.089 | 0.110 | 0.104 | 0.097 |
| 5.38 | 0.083 | 0.101 | 0.102 | 0.116 | 0.113 | 0.104 |
| 5.62 | 0.108 | 0.118 | 0.112 | 0.122 | 0.118 | 0.111 |
| 5.88 | 0.123 | 0.120 | 0.119 | 0.133 | 0.124 | 0.115 |
| 6.12 | 0.108 | 0.127 | 0.131 | 0.139 | 0.129 | 0.113 |
| 6.38 | 0.128 | 0.146 | 0.147 | 0.136 | 0.123 | 0.106 |
| 6.62 | 0.168 | 0.163 | 0.155 | 0.125 | 0.110 | 0.097 |
| 6.88 | 0.168 | 0.169 | 0.148 | 0.110 | 0.097 | 0.086 |
| 7.12 | 0.195 | 0.154 | 0.121 | 0.092 | 0.083 | 0.073 |
| 7.38 | 0.163 | 0.114 | 0.091 | 0.074 | 0.069 | 0.062 |
| 7.62 | 0.097 | 0.079 | 0.071 | 0.060 | 0.057 | 0.053 |
| 7.88 | 0.076 | 0.061 | 0.056 | 0.049 | 0.047 | 0.045 |
| 8.12 | 0.052 | 0.048 | 0.046 | 0.040 | 0.040 | 0.040 |
| 8.38 | 0.047 | 0.040 | 0.038 | 0.033 | 0.035 | 0.036 |
| 8.62 | 0.042 | 0.031 | 0.030 | 0.029 | 0.031 | 0.033 |
| 8.88 | 0.033 | 0.023 | 0.027 | 0.027 | 0.029 | 0.031 |
| 9.12 | 0.022 | 0.022 | 0.027 | 0.027 | 0.027 | 0.028 |
| 9.38 | 0.023 | 0.026 | 0.027 | 0.025 | 0.023 | 0.024 |
| 9.62 | 0.029 | 0.026 | 0.023 | 0.020 | 0.019 | 0.020 |
| 9.88 | 0.032 | 0.019 | 0.016 | 0.015 | 0.015 | 0.016 |
| 10.12 | 0.015 | 0.011 | 0.010 | 0.011 | 0.012 | 0.014 |
| 10.38 | 0.004 | 0.006 | 0.007 | 0.009 | 0.010 | 0.012 |
| 10.62 | 0.000 | 0.003 | 0.005 | 0.007 | 0.008 | 0.010 |
| 10.88 | 0.000 | 0.003 | 0.005 | 0.006 | 0.007 | 0.009 |
| 11.12 | 0.000 | 0.003 | 0.004 | 0.006 | 0.006 | 0.008 |
| 11.38 | 0.000 | 0.002 | 0.004 | 0.005 | 0.006 | 0.007 |
| 11.62 | 0.000 | 0.002 | 0.003 | 0.005 | 0.005 | 0.006 |

The spectrum of Se in 1/THz, smoothed by a Gaussian of σ = 0.15 THz, up to 11.6 THz and without the empty rows:

| THz | Harmonic | 300 K | 525 K | 750 K | 975 K | 1200 K |
| --- | --- | --- | --- | --- | --- | --- |
| 0.12 | 0.008 | 0.003 | 0.009 | 0.002 | 0.004 | 0.006 |
| 0.38 | 0.009 | 0.014 | 0.024 | 0.012 | 0.014 | 0.017 |
| 0.62 | 0.031 | 0.042 | 0.048 | 0.034 | 0.039 | 0.040 |
| 0.88 | 0.062 | 0.082 | 0.075 | 0.067 | 0.075 | 0.071 |
| 1.12 | 0.091 | 0.108 | 0.100 | 0.091 | 0.107 | 0.107 |
| 1.38 | 0.124 | 0.145 | 0.144 | 0.125 | 0.146 | 0.147 |
| 1.62 | 0.170 | 0.181 | 0.177 | 0.164 | 0.181 | 0.176 |
| 1.88 | 0.170 | 0.183 | 0.172 | 0.178 | 0.193 | 0.187 |
| 2.12 | 0.171 | 0.169 | 0.167 | 0.180 | 0.189 | 0.185 |
| 2.38 | 0.169 | 0.153 | 0.167 | 0.165 | 0.171 | 0.176 |
| 2.62 | 0.148 | 0.155 | 0.174 | 0.158 | 0.160 | 0.166 |
| 2.88 | 0.182 | 0.153 | 0.163 | 0.150 | 0.140 | 0.136 |
| 3.12 | 0.151 | 0.112 | 0.111 | 0.107 | 0.096 | 0.093 |
| 3.38 | 0.076 | 0.055 | 0.056 | 0.062 | 0.062 | 0.069 |
| 3.62 | 0.015 | 0.026 | 0.033 | 0.047 | 0.058 | 0.070 |
| 3.88 | 0.008 | 0.030 | 0.037 | 0.057 | 0.069 | 0.081 |
| 4.12 | 0.028 | 0.054 | 0.058 | 0.076 | 0.086 | 0.098 |
| 4.38 | 0.073 | 0.076 | 0.083 | 0.097 | 0.106 | 0.123 |
| 4.62 | 0.090 | 0.092 | 0.106 | 0.123 | 0.127 | 0.146 |
| 4.88 | 0.083 | 0.124 | 0.135 | 0.151 | 0.145 | 0.159 |
| 5.12 | 0.162 | 0.146 | 0.143 | 0.167 | 0.158 | 0.167 |
| 5.38 | 0.145 | 0.143 | 0.145 | 0.180 | 0.178 | 0.181 |
| 5.62 | 0.115 | 0.164 | 0.175 | 0.211 | 0.205 | 0.198 |
| 5.88 | 0.182 | 0.209 | 0.215 | 0.239 | 0.218 | 0.201 |
| 6.12 | 0.242 | 0.234 | 0.234 | 0.236 | 0.211 | 0.188 |
| 6.38 | 0.244 | 0.235 | 0.230 | 0.214 | 0.192 | 0.171 |
| 6.62 | 0.249 | 0.231 | 0.224 | 0.194 | 0.176 | 0.157 |
| 6.88 | 0.230 | 0.233 | 0.212 | 0.168 | 0.151 | 0.129 |
| 7.12 | 0.265 | 0.206 | 0.156 | 0.114 | 0.099 | 0.086 |
| 7.38 | 0.209 | 0.118 | 0.079 | 0.060 | 0.055 | 0.054 |
| 7.62 | 0.062 | 0.042 | 0.036 | 0.033 | 0.034 | 0.036 |
| 7.88 | 0.010 | 0.017 | 0.021 | 0.022 | 0.023 | 0.026 |
| 8.12 | 0.004 | 0.011 | 0.014 | 0.016 | 0.017 | 0.020 |
| 8.38 | 0.004 | 0.008 | 0.010 | 0.012 | 0.014 | 0.016 |
| 8.62 | 0.003 | 0.006 | 0.007 | 0.009 | 0.011 | 0.013 |
| 8.88 | 0.002 | 0.004 | 0.006 | 0.007 | 0.009 | 0.010 |
| 9.12 | 0.001 | 0.003 | 0.005 | 0.006 | 0.007 | 0.009 |
| 9.38 | 0.001 | 0.003 | 0.004 | 0.006 | 0.006 | 0.008 |
| 9.62 | 0.001 | 0.002 | 0.003 | 0.005 | 0.005 | 0.007 |
| 9.88 | 0.001 | 0.002 | 0.003 | 0.005 | 0.005 | 0.006 |
| 10.12 | 0.000 | 0.002 | 0.003 | 0.004 | 0.005 | 0.006 |
| 10.38 | 0.000 | 0.002 | 0.002 | 0.004 | 0.004 | 0.005 |
| 10.62 | 0.000 | 0.001 | 0.002 | 0.004 | 0.004 | 0.005 |
| 10.88 | 0.000 | 0.001 | 0.002 | 0.004 | 0.004 | 0.004 |
| 11.12 | 0.000 | 0.002 | 0.002 | 0.003 | 0.004 | 0.004 |
| 11.38 | 0.000 | 0.002 | 0.002 | 0.003 | 0.003 | 0.004 |
| 11.62 | 0.000 | 0.001 | 0.002 | 0.003 | 0.003 | 0.003 |

The spectrum of Sb in 1/THz, smoothed by a Gaussian of σ = 0.15 THz, up to 11.6 THz and without the empty rows:

| THz | Harmonic | 300 K | 525 K | 750 K | 975 K | 1200 K |
| --- | --- | --- | --- | --- | --- | --- |
| 0.12 | 0.012 | 0.004 | 0.014 | 0.004 | 0.006 | 0.009 |
| 0.38 | 0.012 | 0.019 | 0.034 | 0.017 | 0.020 | 0.026 |
| 0.62 | 0.039 | 0.057 | 0.068 | 0.056 | 0.059 | 0.068 |
| 0.88 | 0.094 | 0.121 | 0.117 | 0.119 | 0.125 | 0.127 |
| 1.12 | 0.129 | 0.176 | 0.173 | 0.170 | 0.190 | 0.198 |
| 1.38 | 0.213 | 0.265 | 0.276 | 0.237 | 0.279 | 0.288 |
| 1.62 | 0.341 | 0.356 | 0.364 | 0.328 | 0.374 | 0.371 |
| 1.88 | 0.399 | 0.369 | 0.368 | 0.372 | 0.396 | 0.394 |
| 2.12 | 0.342 | 0.317 | 0.325 | 0.354 | 0.341 | 0.349 |
| 2.38 | 0.314 | 0.248 | 0.269 | 0.285 | 0.265 | 0.268 |
| 2.62 | 0.214 | 0.219 | 0.231 | 0.220 | 0.200 | 0.189 |
| 2.88 | 0.236 | 0.189 | 0.182 | 0.168 | 0.136 | 0.124 |
| 3.12 | 0.156 | 0.117 | 0.101 | 0.097 | 0.076 | 0.065 |
| 3.38 | 0.050 | 0.045 | 0.039 | 0.043 | 0.041 | 0.038 |
| 3.62 | 0.007 | 0.016 | 0.018 | 0.025 | 0.030 | 0.035 |
| 3.88 | 0.003 | 0.012 | 0.014 | 0.024 | 0.031 | 0.039 |
| 4.12 | 0.006 | 0.016 | 0.018 | 0.031 | 0.037 | 0.048 |
| 4.38 | 0.012 | 0.022 | 0.028 | 0.047 | 0.054 | 0.070 |
| 4.62 | 0.016 | 0.043 | 0.059 | 0.075 | 0.078 | 0.093 |
| 4.88 | 0.042 | 0.100 | 0.105 | 0.103 | 0.094 | 0.103 |
| 5.12 | 0.156 | 0.131 | 0.111 | 0.111 | 0.095 | 0.095 |
| 5.38 | 0.123 | 0.105 | 0.090 | 0.107 | 0.097 | 0.089 |
| 5.62 | 0.068 | 0.097 | 0.096 | 0.109 | 0.103 | 0.094 |
| 5.88 | 0.115 | 0.114 | 0.108 | 0.107 | 0.107 | 0.098 |
| 6.12 | 0.166 | 0.107 | 0.102 | 0.101 | 0.111 | 0.103 |
| 6.38 | 0.093 | 0.091 | 0.095 | 0.108 | 0.117 | 0.119 |
| 6.62 | 0.086 | 0.098 | 0.121 | 0.147 | 0.149 | 0.144 |
| 6.88 | 0.096 | 0.160 | 0.173 | 0.176 | 0.160 | 0.134 |
| 7.12 | 0.212 | 0.196 | 0.153 | 0.125 | 0.102 | 0.083 |
| 7.38 | 0.173 | 0.118 | 0.072 | 0.053 | 0.042 | 0.039 |
| 7.62 | 0.051 | 0.034 | 0.024 | 0.020 | 0.019 | 0.019 |
| 7.88 | 0.009 | 0.010 | 0.010 | 0.010 | 0.010 | 0.011 |
| 8.12 | 0.002 | 0.005 | 0.005 | 0.006 | 0.007 | 0.008 |
| 8.38 | 0.002 | 0.003 | 0.003 | 0.004 | 0.005 | 0.006 |
| 8.62 | 0.001 | 0.002 | 0.002 | 0.003 | 0.004 | 0.005 |
| 8.88 | 0.001 | 0.001 | 0.002 | 0.003 | 0.004 | 0.004 |
| 9.12 | 0.000 | 0.001 | 0.001 | 0.003 | 0.003 | 0.004 |
| 9.38 | 0.000 | 0.001 | 0.001 | 0.002 | 0.003 | 0.003 |
| 9.62 | 0.000 | 0.001 | 0.002 | 0.002 | 0.002 | 0.003 |
| 9.88 | 0.000 | 0.001 | 0.002 | 0.002 | 0.002 | 0.003 |
| 10.12 | 0.000 | 0.001 | 0.002 | 0.002 | 0.002 | 0.002 |
| 10.38 | 0.000 | 0.001 | 0.001 | 0.002 | 0.002 | 0.002 |
| 10.62 | 0.000 | 0.001 | 0.001 | 0.001 | 0.002 | 0.002 |
| 10.88 | 0.000 | 0.001 | 0.001 | 0.001 | 0.002 | 0.002 |
| 11.12 | 0.000 | 0.001 | 0.001 | 0.001 | 0.001 | 0.002 |
| 11.38 | 0.000 | 0.001 | 0.001 | 0.001 | 0.001 | 0.002 |
| 11.62 | 0.000 | 0.000 | 0.001 | 0.001 | 0.001 | 0.001 |

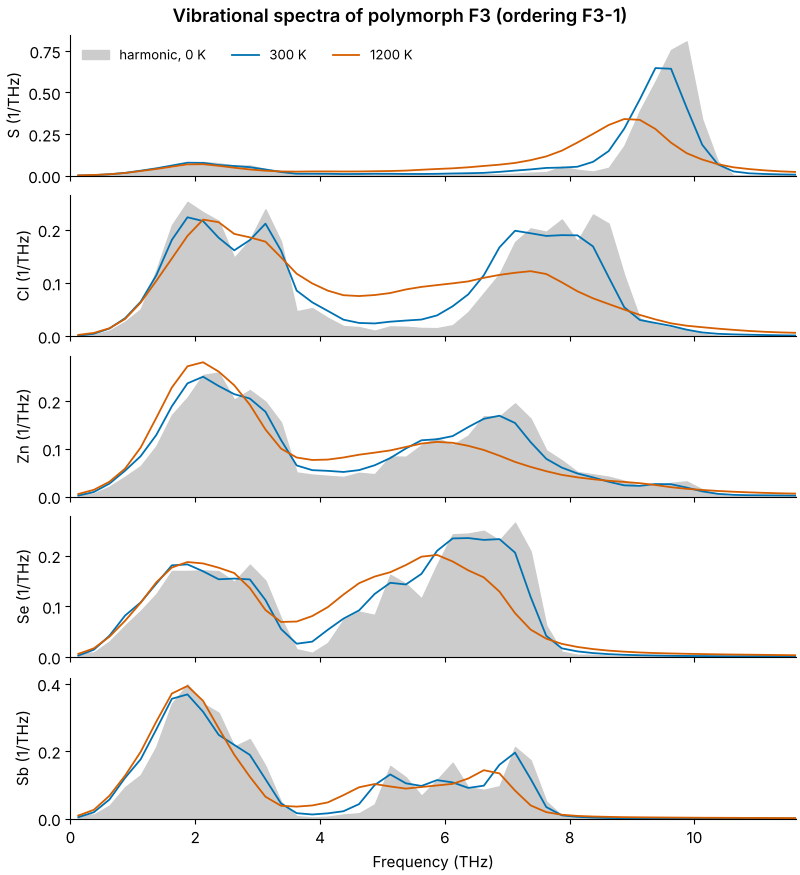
Each element's vibrational spectrum in polymorph F3 (ordering F3-1), from its velocities at 300 and 1200 K, over the harmonic spectrum of the same box at 0 K (grey). Each curve has an area of 1.

Each element's mean frequency is the first moment of its spectrum before smoothing, from 0.2 THz to a quarter above the highest harmonic mode. Broad tails count in it, so it can rise while the peaks fall. The table has it in THz, with the error from the scatter between parts of the run, and its change from the harmonic one.

| Element | Harmonic | 300 K | 525 K | 750 K | 975 K | 1200 K |
| --- | --- | --- | --- | --- | --- | --- |
| S | 8.39 | 8.16 ± 0.03 (−2.7%) | 8.07 ± 0.02 (−3.9%) | 7.94 ± 0.01 (−5.4%) | 7.82 ± 0.01 (−6.8%) | 7.68 ± 0.05 (−8.4%) |
| Cl | 5.05 | 4.99 ± 0.07 (−1.1%) | 4.94 ± 0.02 (−2.0%) | 4.84 ± 0.02 (−4.1%) | 4.79 ± 0.01 (−5.0%) | 4.74 ± 0.03 (−6.0%) |
| Zn | 4.53 | 4.40 ± 0.02 (−2.9%) | 4.35 ± 0.01 (−4.1%) | 4.27 ± 0.01 (−5.8%) | 4.18 ± 0.02 (−7.8%) | 4.10 ± 0.01 (−9.5%) |
| Se | 4.61 | 4.51 ± 0.03 (−2.1%) | 4.44 ± 0.02 (−3.6%) | 4.48 ± 0.03 (−2.7%) | 4.36 ± 0.01 (−5.4%) | 4.33 ± 0.02 (−6.1%) |
| Sb | 3.57 | 3.53 ± 0.07 (−1.1%) | 3.42 ± 0.04 (−4.1%) | 3.50 ± 0.09 (−1.8%) | 3.41 ± 0.04 (−4.4%) | 3.36 ± 0.04 (−5.9%) |

### Ordering F3-2

#### The box

Relaxed again in the learned potential, the cell has 28 atoms, with a = 7.490, b = 7.492 and c = 13.838 Å, α = 86.8°, β = 86.8° and γ = 62.7°. Its volume is 24.597 Å³ per atom, 0.3% less than in r²SCAN+rVV10. This is the smallest cell with its shortest edges, and all directions below refer to it.

| Atom | Element | x | y | z |
| --- | --- | --- | --- | --- |
| 1 | S | 0.0834 | 0.6644 | 0.8743 |
| 2 | S | 0.5898 | 0.6708 | 0.7915 |
| 3 | Cl | 0.3333 | 0.4173 | 0.1070 |
| 4 | Cl | 0.3469 | 0.4390 | 0.6409 |
| 5 | Cl | 0.8245 | 0.4153 | 0.0312 |
| 6 | Cl | 0.8376 | 0.9168 | 0.1070 |
| 7 | Cl | 0.8499 | 0.9211 | 0.6415 |
| 8 | Cl | 0.3265 | 0.8991 | 0.0301 |
| 9 | Zn | 0.1437 | 0.7245 | 0.0289 |
| 10 | Zn | 0.1702 | 0.2524 | 0.6228 |
| 11 | Zn | 0.9478 | 0.5324 | 0.3731 |
| 12 | Zn | 0.3995 | 0.4933 | 0.7961 |
| 13 | Zn | 0.8922 | 0.4859 | 0.8720 |
| 14 | Zn | 0.6495 | 0.2320 | 0.0356 |
| 15 | Zn | 0.6626 | 0.7436 | 0.6295 |
| 16 | Zn | 0.4511 | 0.0294 | 0.3726 |
| 17 | Zn | 0.9075 | 0.9764 | 0.7950 |
| 18 | Zn | 0.4000 | 0.9691 | 0.8728 |
| 19 | Se | 0.8666 | 0.4498 | 0.5373 |
| 20 | Se | 0.1255 | 0.2071 | 0.2929 |
| 21 | Se | 0.0908 | 0.1729 | 0.7893 |
| 22 | Se | 0.1329 | 0.7163 | 0.3140 |
| 23 | Se | 0.3698 | 0.9497 | 0.5373 |
| 24 | Se | 0.5838 | 0.1659 | 0.8761 |
| 25 | Se | 0.6255 | 0.7068 | 0.2903 |
| 26 | Se | 0.6350 | 0.2147 | 0.3138 |
| 27 | Sb | 0.9673 | 0.0486 | 0.4158 |
| 28 | Sb | 0.4672 | 0.5490 | 0.4135 |

It was repeated 3×3×1 times, which gives 252 atoms and a box 13.8 Å wide at its narrowest. The time step was 3 fs, set by the lightest atom.

#### Heating until it flows

Three independent runs began at 100 K and were heated at 20 K/ps at zero pressure, with the cell free to change size and shape. The first run's table has every element. Each row is a mean over 2 ps. An element's order is the projection of its 20 strongest Bragg amplitudes on those of the crystal at rest, Re Σ F(hkl) F₀(hkl)* / Σ |F₀(hkl)|². Vibration lowers it gently, and melting takes it to 0. Its move is the mean squared shift, in Å², of its atoms' mean positions since two rows before. The order counts as lost from where its mean over the atoms stays under 0.25, which sliding layers or turning groups can bring about too. The box flows from where every element's move stays over 1.5 Å².

| T (K) | Enthalpy (meV/atom) | V (Å³/atom) | S order | Cl order | Zn order | Se order | Sb order | Mean order | S move | Cl move | Zn move | Se move | Sb move |
| --- | --- | --- | --- | --- | --- | --- | --- | --- | --- | --- | --- | --- | --- |
| 120 | 0.0 | 24.603 | 1.00 | 0.98 | 0.98 | 0.98 | 0.99 | 0.98 | 0.00 | 0.00 | 0.00 | 0.00 | 0.00 |
| 160 | 10.3 | 24.720 | 0.99 | 0.97 | 0.98 | 0.98 | 0.99 | 0.98 | 0.00 | 0.00 | 0.00 | 0.00 | 0.00 |
| 199 | 19.7 | 24.813 | 0.99 | 0.96 | 0.97 | 0.97 | 0.99 | 0.97 | 0.00 | 0.00 | 0.00 | 0.00 | 0.00 |
| 239 | 30.0 | 24.776 | 0.99 | 0.95 | 0.97 | 0.97 | 0.99 | 0.97 | 0.00 | 0.00 | 0.00 | 0.00 | 0.00 |
| 279 | 40.1 | 24.694 | 0.99 | 0.95 | 0.96 | 0.97 | 0.99 | 0.96 | 0.00 | 0.00 | 0.00 | 0.00 | 0.00 |
| 319 | 50.2 | 24.791 | 0.99 | 0.94 | 0.95 | 0.96 | 0.99 | 0.96 | 0.00 | 0.00 | 0.00 | 0.00 | 0.00 |
| 358 | 63.1 | 24.870 | 0.99 | 0.92 | 0.95 | 0.95 | 0.98 | 0.95 | 0.00 | 0.00 | 0.00 | 0.00 | 0.00 |
| 398 | 74.4 | 24.889 | 0.98 | 0.92 | 0.94 | 0.95 | 0.98 | 0.94 | 0.00 | 0.00 | 0.00 | 0.00 | 0.00 |
| 438 | 79.0 | 25.032 | 0.98 | 0.91 | 0.93 | 0.93 | 0.98 | 0.93 | 0.00 | 0.00 | 0.00 | 0.00 | 0.00 |
| 478 | 93.6 | 24.837 | 0.98 | 0.90 | 0.92 | 0.93 | 0.98 | 0.93 | 0.00 | 0.00 | 0.00 | 0.00 | 0.00 |
| 518 | 105.7 | 24.884 | 0.98 | 0.89 | 0.92 | 0.93 | 0.97 | 0.92 | 0.00 | 0.01 | 0.00 | 0.00 | 0.00 |
| 557 | 112.2 | 24.931 | 0.98 | 0.90 | 0.92 | 0.92 | 0.97 | 0.92 | 0.00 | 0.01 | 0.00 | 0.00 | 0.00 |
| 597 | 124.4 | 25.171 | 0.98 | 0.87 | 0.91 | 0.91 | 0.97 | 0.91 | 0.00 | 0.01 | 0.01 | 0.01 | 0.01 |
| 637 | 137.6 | 25.255 | 0.97 | 0.86 | 0.91 | 0.92 | 0.97 | 0.91 | 0.00 | 0.01 | 0.00 | 0.00 | 0.00 |
| 677 | 145.9 | 25.155 | 0.97 | 0.87 | 0.90 | 0.91 | 0.96 | 0.91 | 0.00 | 0.01 | 0.00 | 0.00 | 0.00 |
| 716 | 160.3 | 25.240 | 0.97 | 0.86 | 0.90 | 0.90 | 0.96 | 0.90 | 0.00 | 0.01 | 0.00 | 0.01 | 0.00 |
| 756 | 170.5 | 25.131 | 0.96 | 0.85 | 0.89 | 0.90 | 0.96 | 0.90 | 0.00 | 0.01 | 0.00 | 0.01 | 0.01 |
| 796 | 167.0 | 25.280 | 0.97 | 0.86 | 0.89 | 0.90 | 0.96 | 0.90 | 0.00 | 0.01 | 0.00 | 0.00 | 0.00 |
| 836 | 197.3 | 25.462 | 0.96 | 0.84 | 0.87 | 0.88 | 0.96 | 0.88 | 0.00 | 0.01 | 0.01 | 0.01 | 0.01 |
| 876 | 194.2 | 25.489 | 0.96 | 0.82 | 0.86 | 0.86 | 0.95 | 0.86 | 0.00 | 0.01 | 0.01 | 0.01 | 0.01 |
| 915 | 215.0 | 25.431 | 0.95 | 0.82 | 0.85 | 0.85 | 0.94 | 0.85 | 0.00 | 0.01 | 0.01 | 0.01 | 0.01 |
| 955 | 229.7 | 25.724 | 0.96 | 0.79 | 0.85 | 0.85 | 0.94 | 0.85 | 0.00 | 0.01 | 0.01 | 0.01 | 0.01 |
| 995 | 236.5 | 25.444 | 0.96 | 0.80 | 0.84 | 0.86 | 0.95 | 0.85 | 0.01 | 0.02 | 0.02 | 0.02 | 0.01 |
| 1035 | 237.2 | 25.551 | 0.96 | 0.80 | 0.86 | 0.87 | 0.95 | 0.86 | 0.00 | 0.02 | 0.01 | 0.01 | 0.01 |
| 1074 | 256.5 | 25.552 | 0.96 | 0.79 | 0.85 | 0.86 | 0.94 | 0.85 | 0.00 | 0.02 | 0.02 | 0.01 | 0.01 |
| 1114 | 266.7 | 25.610 | 0.96 | 0.76 | 0.84 | 0.84 | 0.94 | 0.84 | 0.00 | 0.02 | 0.01 | 0.01 | 0.01 |
| 1154 | 281.4 | 25.736 | 0.95 | 0.76 | 0.82 | 0.84 | 0.94 | 0.83 | 0.00 | 0.02 | 0.01 | 0.01 | 0.01 |
| 1194 | 293.8 | 26.000 | 0.94 | 0.75 | 0.82 | 0.82 | 0.93 | 0.82 | 0.00 | 0.02 | 0.02 | 0.01 | 0.02 |
| 1234 | 311.3 | 25.917 | 0.94 | 0.76 | 0.81 | 0.82 | 0.92 | 0.82 | 0.00 | 0.02 | 0.02 | 0.01 | 0.01 |
| 1273 | 326.0 | 26.271 | 0.95 | 0.71 | 0.79 | 0.79 | 0.91 | 0.79 | 0.01 | 0.02 | 0.02 | 0.02 | 0.02 |
| 1313 | 354.1 | 25.901 | 0.94 | 0.71 | 0.76 | 0.78 | 0.91 | 0.78 | 0.01 | 0.04 | 0.04 | 0.04 | 0.04 |
| 1353 | 370.5 | 26.260 | 0.94 | 0.70 | 0.72 | 0.76 | 0.90 | 0.75 | 0.01 | 0.07 | 0.08 | 0.07 | 0.03 |
| 1393 | 367.6 | 26.264 | 0.93 | 0.71 | 0.75 | 0.80 | 0.91 | 0.78 | 0.01 | 0.03 | 0.04 | 0.02 | 0.02 |
| 1433 | 369.5 | 26.691 | 0.94 | 0.68 | 0.75 | 0.79 | 0.92 | 0.77 | 0.01 | 0.04 | 0.07 | 0.04 | 0.02 |
| 1472 | 408.7 | 26.530 | 0.93 | 0.65 | 0.69 | 0.75 | 0.89 | 0.73 | 0.01 | 0.08 | 0.21 | 0.03 | 0.03 |
| 1512 | 404.3 | 25.925 | 0.92 | 0.69 | 0.70 | 0.78 | 0.90 | 0.75 | 0.01 | 0.05 | 0.09 | 0.02 | 0.02 |
| 1552 | 412.9 | 26.150 | 0.92 | 0.68 | 0.72 | 0.75 | 0.89 | 0.75 | 0.01 | 0.06 | 0.20 | 0.03 | 0.04 |
| 1592 | 434.3 | 26.104 | 0.91 | 0.67 | 0.69 | 0.73 | 0.88 | 0.73 | 0.01 | 0.05 | 0.12 | 0.03 | 0.03 |
| 1631 | 456.1 | 26.248 | 0.91 | 0.65 | 0.62 | 0.73 | 0.88 | 0.70 | 0.03 | 0.07 | 0.18 | 0.05 | 0.05 |
| 1671 | 485.9 | 26.990 | 0.91 | 0.59 | 0.58 | 0.70 | 0.86 | 0.66 | 0.02 | 0.09 | 0.37 | 0.06 | 0.05 |
| 1711 | 492.1 | 26.884 | 0.86 | 0.54 | 0.50 | 0.67 | 0.87 | 0.61 | 0.08 | 0.23 | 0.98 | 0.12 | 0.08 |
| 1751 | 537.5 | 27.068 | 0.82 | 0.44 | 0.38 | 0.59 | 0.78 | 0.51 | 0.38 | 0.79 | 2.19 | 0.26 | 0.17 |
| 1791 | 605.9 | 27.721 | 0.52 | 0.11 | 0.13 | 0.34 | 0.58 | 0.25 | 2.12 | 5.00 | 7.04 | 0.83 | 1.35 |
| 1830 | 668.2 | 28.734 | 0.32 | 0.05 | 0.05 | 0.11 | 0.28 | 0.10 | 3.83 | 10.21 | 13.33 | 3.73 | 6.37 |
| 1870 | 706.8 | 29.429 | 0.09 | 0.00 | -0.01 | 0.02 | 0.10 | 0.02 | 6.15 | 12.69 | 15.59 | 5.46 | 7.14 |
| 1910 | 694.9 | 30.068 | 0.00 | 0.00 | 0.03 | 0.01 | 0.07 | 0.02 | 8.34 | 13.06 | 15.89 | 8.34 | 7.24 |
| 1950 | 705.1 | 30.099 | 0.01 | 0.01 | 0.00 | 0.02 | 0.06 | 0.01 | 11.14 | 16.24 | 18.21 | 10.91 | 13.64 |
| 1989 | 743.7 | 31.203 | 0.00 | 0.01 | 0.01 | -0.01 | 0.05 | 0.01 | 8.52 | 20.85 | 19.27 | 14.24 | 20.12 |
| 2029 | 766.4 | 31.774 | 0.04 | 0.01 | 0.01 | 0.00 | 0.02 | 0.01 | 11.71 | 24.73 | 20.73 | 13.43 | 19.94 |

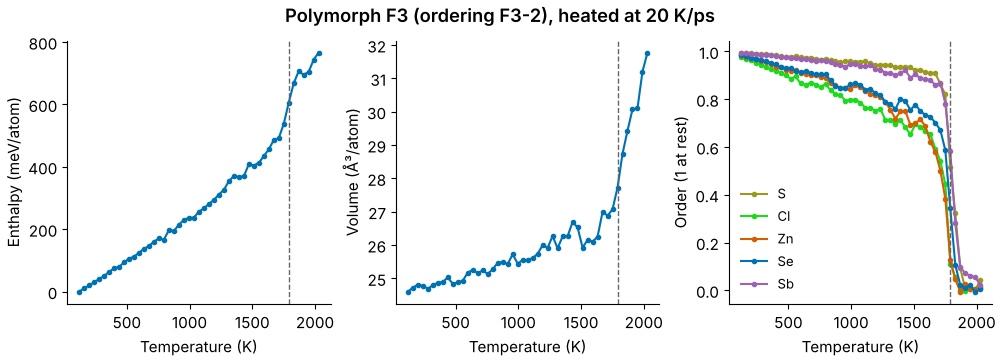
The enthalpy (from the first point), volume and each element's order as polymorph F3 (ordering F3-2) is heated at 20 K/ps in the learned potential. The dashed line, at 1791 K, is where the order's mean over the atoms falls under 0.25 for good.

Heated at 20 K/ps, the crystal lost its order at about 1791 K, and all its atoms flowed from about 1830 K. A perfect crystal with no surface superheats at this rate, so it would melt below where it flowed.

Another run, with the order's mean over the atoms, and the least move among the elements:

| T (K) | Enthalpy (meV/atom) | V (Å³/atom) | Mean order | Move |
| --- | --- | --- | --- | --- |
| 120 | 0.0 | 24.728 | 0.98 | 0.00 |
| 160 | 11.4 | 24.641 | 0.98 | 0.00 |
| 199 | 22.3 | 24.768 | 0.97 | 0.00 |
| 239 | 31.6 | 24.748 | 0.97 | 0.00 |
| 279 | 42.1 | 24.934 | 0.96 | 0.00 |
| 319 | 51.6 | 24.888 | 0.95 | 0.00 |
| 358 | 61.1 | 24.898 | 0.95 | 0.00 |
| 398 | 73.9 | 25.173 | 0.94 | 0.00 |
| 438 | 85.4 | 25.215 | 0.94 | 0.00 |
| 478 | 92.1 | 25.167 | 0.93 | 0.00 |
| 518 | 104.1 | 25.011 | 0.93 | 0.00 |
| 557 | 116.9 | 25.126 | 0.92 | 0.00 |
| 597 | 127.9 | 25.060 | 0.91 | 0.00 |
| 637 | 137.1 | 25.118 | 0.91 | 0.00 |
| 677 | 145.6 | 24.918 | 0.91 | 0.00 |
| 716 | 158.8 | 25.045 | 0.90 | 0.00 |
| 756 | 173.4 | 25.477 | 0.89 | 0.00 |
| 796 | 196.1 | 25.582 | 0.87 | 0.00 |
| 836 | 195.7 | 25.507 | 0.88 | 0.00 |
| 876 | 204.8 | 25.498 | 0.87 | 0.00 |
| 915 | 217.5 | 25.652 | 0.86 | 0.00 |
| 955 | 226.1 | 25.390 | 0.86 | 0.00 |
| 995 | 235.3 | 25.675 | 0.85 | 0.00 |
| 1035 | 244.7 | 25.599 | 0.85 | 0.00 |
| 1074 | 267.7 | 25.516 | 0.83 | 0.00 |
| 1114 | 280.3 | 25.648 | 0.84 | 0.00 |
| 1154 | 299.5 | 25.608 | 0.83 | 0.01 |
| 1194 | 293.1 | 25.915 | 0.83 | 0.01 |
| 1234 | 315.9 | 26.422 | 0.81 | 0.01 |
| 1273 | 330.3 | 25.970 | 0.80 | 0.01 |
| 1313 | 329.4 | 26.171 | 0.81 | 0.00 |
| 1353 | 318.8 | 26.035 | 0.80 | 0.02 |
| 1393 | 363.6 | 26.122 | 0.78 | 0.01 |
| 1433 | 387.9 | 25.730 | 0.77 | 0.01 |
| 1472 | 379.0 | 25.929 | 0.77 | 0.02 |
| 1512 | 430.8 | 26.415 | 0.73 | 0.01 |
| 1552 | 449.1 | 26.569 | 0.68 | 0.06 |
| 1592 | 480.7 | 26.993 | 0.59 | 0.09 |
| 1631 | 500.9 | 27.397 | 0.57 | 0.08 |
| 1671 | 527.8 | 27.531 | 0.54 | 0.10 |
| 1711 | 566.6 | 27.863 | 0.40 | 0.39 |
| 1751 | 586.3 | 28.158 | 0.31 | 0.90 |
| 1791 | 643.1 | 28.710 | 0.14 | 2.54 |
| 1830 | 667.4 | 29.385 | 0.06 | 4.31 |
| 1870 | 689.5 | 30.288 | 0.02 | 5.99 |
| 1910 | 708.3 | 29.622 | 0.00 | 8.92 |
| 1950 | 720.9 | 29.993 | -0.01 | 10.35 |
| 1989 | 763.3 | 30.875 | 0.00 | 14.87 |

Another run, with the order's mean over the atoms, and the least move among the elements:

| T (K) | Enthalpy (meV/atom) | V (Å³/atom) | Mean order | Move |
| --- | --- | --- | --- | --- |
| 120 | 0.0 | 24.582 | 0.98 | 0.00 |
| 160 | 11.4 | 24.568 | 0.98 | 0.00 |
| 199 | 22.1 | 24.577 | 0.97 | 0.00 |
| 239 | 29.4 | 24.763 | 0.97 | 0.00 |
| 279 | 40.1 | 24.653 | 0.96 | 0.00 |
| 319 | 55.5 | 24.918 | 0.96 | 0.00 |
| 358 | 64.9 | 24.850 | 0.95 | 0.00 |
| 398 | 76.2 | 24.844 | 0.95 | 0.00 |
| 438 | 85.6 | 25.014 | 0.94 | 0.00 |
| 478 | 98.0 | 25.159 | 0.93 | 0.00 |
| 518 | 107.2 | 25.075 | 0.92 | 0.00 |
| 557 | 118.2 | 25.091 | 0.93 | 0.00 |
| 597 | 123.5 | 25.209 | 0.92 | 0.00 |
| 637 | 138.0 | 25.208 | 0.92 | 0.00 |
| 677 | 144.1 | 25.100 | 0.92 | 0.00 |
| 716 | 157.5 | 25.141 | 0.90 | 0.00 |
| 756 | 166.7 | 25.104 | 0.90 | 0.00 |
| 796 | 181.1 | 25.311 | 0.89 | 0.00 |
| 836 | 198.8 | 25.538 | 0.89 | 0.00 |
| 876 | 207.2 | 25.407 | 0.88 | 0.00 |
| 915 | 217.5 | 25.343 | 0.88 | 0.00 |
| 955 | 222.7 | 25.468 | 0.86 | 0.00 |
| 995 | 234.4 | 25.464 | 0.86 | 0.00 |
| 1035 | 247.2 | 25.883 | 0.86 | 0.00 |
| 1074 | 255.2 | 25.644 | 0.86 | 0.00 |
| 1114 | 273.8 | 25.535 | 0.84 | 0.00 |
| 1154 | 281.3 | 25.786 | 0.84 | 0.00 |
| 1194 | 305.1 | 26.119 | 0.82 | 0.00 |
| 1234 | 312.7 | 25.747 | 0.82 | 0.00 |
| 1273 | 331.4 | 26.093 | 0.80 | 0.01 |
| 1313 | 341.6 | 26.414 | 0.76 | 0.01 |
| 1353 | 339.5 | 25.530 | 0.78 | 0.01 |
| 1393 | 373.4 | 25.814 | 0.78 | 0.02 |
| 1433 | 391.2 | 25.842 | 0.77 | 0.01 |
| 1472 | 402.8 | 25.558 | 0.74 | 0.01 |
| 1512 | 427.7 | 26.253 | 0.71 | 0.02 |
| 1552 | 422.2 | 26.001 | 0.71 | 0.03 |
| 1592 | 440.9 | 26.444 | 0.72 | 0.03 |
| 1631 | 467.0 | 26.463 | 0.67 | 0.04 |
| 1671 | 482.2 | 26.347 | 0.67 | 0.04 |
| 1711 | 515.6 | 26.905 | 0.61 | 0.06 |
| 1751 | 546.9 | 27.189 | 0.49 | 0.25 |
| 1791 | 614.9 | 28.915 | 0.23 | 1.03 |
| 1830 | 676.3 | 29.711 | 0.08 | 3.51 |
| 1870 | 691.3 | 29.872 | 0.00 | 9.15 |
| 1910 | 735.2 | 30.941 | 0.00 | 10.12 |
| 1950 | 731.0 | 30.960 | 0.00 | 13.10 |
| 1989 | 775.2 | 31.822 | 0.00 | 11.10 |
| 2029 | 765.4 | 32.808 | 0.01 | 14.24 |

Read in the same way, the runs give:

| Run | Order lost (K) | Flows (K) |
| --- | --- | --- |
| 1 | 1791 | 1830 |
| 2 | 1791 | 1791 |
| 3 | 1791 | 1830 |

Over 3 independent heating runs the order was lost at 1791 ± 20 K. That error is the runs' scatter, and leaves out the potential's own. It is the standard error of the mean, or half the step between rows if that is larger.

#### The crystal beside its own melt

A second copy of the box was melted, and cooled to 1310 K. That melt and the crystal were each followed there for 8 ps at zero pressure. The enthalpy is from the crystal at rest. Errors are from five blocks, and are doubled, since blocks so short are correlated.

|  | Enthalpy (meV/atom) | V (Å³/atom) |
| --- | --- | --- |
| Crystal | 355.6 ± 4.2 | 25.754 ± 0.136 |
| Melt | 541.5 ± 7.4 | 28.993 ± 0.488 |

So the heat of melting at that temperature is 541.5 − 355.6 = 186 ± 8 meV per atom, and the volume changes by 28.993/25.754 − 1 = 13%. A melt that is thick at that temperature may not have had time to settle, which those errors leave out.

A surface takes away the barrier to melting, so such a melt was stacked on a slab of the crystal 40.6 Å thick, cut across the b axis where that leaves the least dipole. That gave 756 atoms, 64.8 Å long, with two interfaces of 321 Å². Copies settled for 4 ps at each temperature and then ran for 40 ps at zero pressure. Melting takes up heat and freezing gives it out, so the enthalpy shows which side grows. The table has it in meV per atom, from the mean of each run's first three values.

| Time (ps) | 1050 K | 1180 K | 1310 K | 1440 K | 1570 K | 1700 K |
| --- | --- | --- | --- | --- | --- | --- |
| 1 | 5.1 | 2.9 | -7.5 | -0.1 | -8.7 | -12.2 |
| 3 | -0.1 | -1.3 | 0.2 | -0.2 | 8.2 | 8.5 |
| 5 | -5.0 | -1.6 | 7.3 | 0.3 | 0.5 | 3.8 |
| 7 | -6.5 | -4.1 | -0.8 | 11.1 | 11.5 | 18.4 |
| 9 | -2.4 | -10.1 | -0.9 | 16.0 | 20.5 | 18.2 |
| 11 | 0.3 | -14.8 | 6.6 | 9.5 | 25.6 | 31.5 |
| 13 | -5.7 | -10.1 | -1.2 | 23.0 | 25.7 | 18.5 |
| 15 | -4.5 | -8.1 | -7.4 | 22.3 | 38.2 | 25.7 |
| 17 | -3.1 | -12.6 | -13.1 | 30.1 | 42.8 | 32.0 |
| 19 | -4.8 | -12.7 | 3.5 | 37.3 | 51.3 | 37.1 |
| 21 | -11.0 | -5.6 | -13.4 | 41.2 | 63.1 | 39.4 |
| 23 | -10.0 | -9.5 | -11.6 | 44.9 | 61.3 | 52.0 |
| 25 | -13.0 | -12.2 | -7.7 | 41.1 | 63.1 | 43.8 |
| 27 | -15.3 | -5.3 | -10.2 | 50.5 | 72.3 | 48.6 |
| 29 | -18.0 | -6.6 | -4.2 | 48.9 | 75.1 | 52.7 |
| 31 | -17.9 | 0.0 | -4.2 | 44.7 | 72.5 | 49.4 |
| 33 | -16.5 | -5.9 | 9.9 | 58.2 | 68.6 | 52.7 |
| 35 | -20.1 | -5.2 | 10.3 | 70.8 | 73.0 | 42.2 |
| 37 | -18.8 | -10.5 | 14.1 | 74.7 | 59.3 | 49.3 |
| 39 | -14.9 | -6.9 | 22.8 | 71.9 | 53.5 | 35.4 |

The mean of the last three values, over the heat of melting of 186 meV per atom, is the run's rise, which is about the share of the box that melted between those times. It misses what melted sooner, so it can be small in a hot run whose slab has gone. Its error is from the scatter between successive values, taken 1.6 times since they are correlated. The table also gives the share of each element's atoms in the slab that ended within 1.5 Å of where they began, and the share of the melt's atoms within 0.7 Å of the crystal's lattice, carried on beyond its faces, at the start and at the end. A run melts if its rise is over 6% and over twice its error. If instead no element kept 30% of its places, its slab counts as gone, by melting while it settled, provided that a colder run melted. Otherwise it has only left its places, as sliding would do too. It grows if half the melt ends on the lattice, or if the enthalpy fell by 6% and the share on the lattice rose by 10 points, since a cold melt also gives out heat by relaxing.

| T (K) | Rise (%) | S kept (%) | Cl kept (%) | Zn kept (%) | Se kept (%) | Sb kept (%) | Melt on the lattice (%) | Verdict |
| --- | --- | --- | --- | --- | --- | --- | --- | --- |
| 1050 | -10 ± 2 | 100 | 96 | 94 | 99 | 100 | 3 to 5 | steady |
| 1180 | -4 ± 2 | 100 | 94 | 91 | 94 | 94 | 3 to 2 | steady |
| 1310 | 8 ± 4 | 86 | 78 | 73 | 78 | 72 | 0 to 3 | melts |
| 1440 | 39 ± 3 | 39 | 9 | 14 | 19 | 11 | 1 to 2 | melts |
| 1570 | 33 ± 4 | 3 | 1 | 1 | 0 | 0 | 1 to 2 | melts |
| 1700 | 23 ± 5 | 0 | 0 | 1 | 2 | 0 | 0 to 2 | melts |

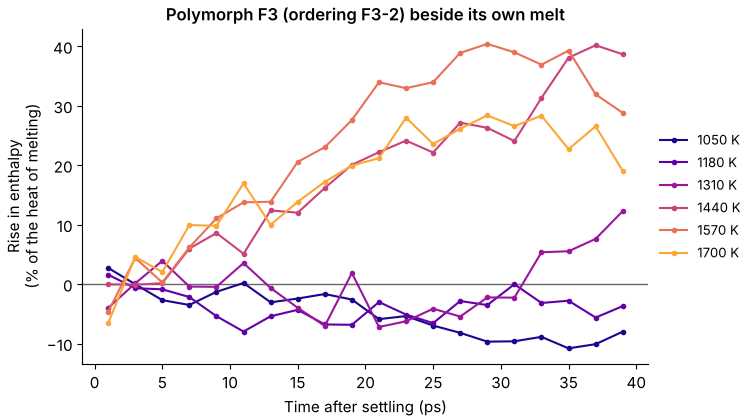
The enthalpy of a box of polymorph F3 (ordering F3-2) and its melt against time, at 6 temperatures, from each run's start and as a share of the heat of melting. A rising line is melting, and a falling one is growth or a relaxing melt. A level line is a slab that neither melts nor grows, or one that has already gone.

Beside its own melt it melted from 1310 K, and at 1180 K did not clearly melt in 40 ps. It was never seen to grow, so the melting point may be well below 1310 K, and below runs in which the slab stood. A complex crystal grows far more slowly than it melts, and a slab this thin can melt a little below the bulk. This is melting to a liquid of the same composition, and a real sample may first split into other compounds, which takes longer than any of these runs.

#### Runs at fixed temperatures

Independent runs began from the crystal at rest. Each settled for 10 ps and was measured for 20 ps at zero pressure, and then ran for 20 ps in its mean cell with a weak thermostat, so that the vibrations are undisturbed. The temperatures were chosen from the runs above. The enthalpy is measured from the crystal at rest, and errors are from five blocks.

| T set (K) | T found (K) | Enthalpy (meV/atom) | V (Å³/atom) | a (Å) | b (Å) | c (Å) | α (°) | β (°) | γ (°) |
| --- | --- | --- | --- | --- | --- | --- | --- | --- | --- |
| 300 | 296 | 77.4 ± 0.6 | 24.831 ± 0.026 | 7.506 ± 0.006 | 7.521 ± 0.011 | 13.890 ± 0.028 | 86.77 ± 0.12 | 86.88 ± 0.14 | 62.70 ± 0.08 |
| 525 | 526 | 138.6 ± 0.8 | 25.009 ± 0.047 | 7.531 ± 0.007 | 7.519 ± 0.016 | 13.936 ± 0.027 | 87.16 ± 0.22 | 87.11 ± 0.30 | 62.74 ± 0.11 |
| 750 | 776 | 207.6 ± 3.1 | 25.336 ± 0.097 | 7.576 ± 0.014 | 7.528 ± 0.012 | 14.045 ± 0.057 | 86.43 ± 0.32 | 86.48 ± 0.25 | 62.64 ± 0.15 |
| 975 | 993 | 270.3 ± 3.2 | 25.765 ± 0.044 | 7.528 ± 0.007 | 7.600 ± 0.015 | 14.222 ± 0.012 | 87.62 ± 0.15 | 87.26 ± 0.46 | 62.65 ± 0.17 |
| 1200 | 1202 | 333.5 ± 2.9 | 25.762 ± 0.086 | 7.624 ± 0.022 | 7.546 ± 0.015 | 14.130 ± 0.056 | 86.46 ± 0.51 | 86.81 ± 0.53 | 62.86 ± 0.22 |

A run that is still changing shows a drift. These are successive tenths of each measured stretch, as the enthalpy in meV per atom and V in Å³ per atom.

| Tenth | 300 K | 525 K | 750 K | 975 K | 1200 K |
| --- | --- | --- | --- | --- | --- |
| 1 | 76.1, 24.916 | 134.8, 25.100 | 204.7, 25.312 | 267.4, 25.693 | 331.4, 25.611 |
| 2 | 78.1, 24.943 | 136.7, 25.065 | 195.7, 25.212 | 264.9, 25.636 | 346.8, 25.707 |
| 3 | 79.8, 24.869 | 137.7, 25.084 | 201.5, 25.159 | 264.7, 25.441 | 337.2, 25.657 |
| 4 | 76.7, 24.733 | 141.1, 24.895 | 198.6, 25.016 | 281.8, 25.873 | 334.8, 25.785 |
| 5 | 76.9, 24.766 | 139.8, 24.902 | 210.2, 25.393 | 278.3, 25.889 | 339.2, 26.201 |
| 6 | 81.8, 24.845 | 141.4, 24.906 | 210.3, 25.609 | 283.6, 25.831 | 336.1, 25.955 |
| 7 | 77.7, 24.786 | 138.9, 24.854 | 209.3, 25.604 | 270.1, 25.871 | 321.6, 25.985 |
| 8 | 73.5, 24.779 | 138.6, 24.989 | 219.4, 25.630 | 267.6, 25.821 | 323.9, 25.577 |
| 9 | 76.9, 24.869 | 138.8, 25.188 | 215.2, 25.389 | 267.4, 26.008 | 320.5, 25.316 |
| 10 | 76.9, 24.800 | 138.2, 25.106 | 211.0, 25.038 | 257.0, 25.584 | 343.3, 25.832 |

Straight lines were put through the runs at 300, 525, 750, 975 and 1200 K. They take the two coldest runs, and further ones for as long as the framework stands, no element diffuses and the relaxed frame stays within 3 meV per atom of the coldest's (below). A line's slope is Σ (T − T̄) y / Σ (T − T̄)², where T is the temperature found and Σ (T − T̄)² = 519951 K². With y = ln V, the volume's expansion is 23.677/519951 = 46 ± 6 × 10⁻⁶/K. The same for a, b and c gives 13 ± 6, 8 ± 6 and 24 ± 7 × 10⁻⁶/K. With y the enthalpy in meV, the heat capacity is 146777/519951 = 0.2823 meV/K per atom, or 3.28 ± 0.05 k. The errors are from the blocks' errors, or from the points' scatter about the line where that is larger. These are means over that range with classical nuclei, and a classical harmonic crystal has exactly 3 k.

#### Whether it survives

The last frame of each run was relaxed at 0 K, cell and all. A crystal that only vibrated returns to its starting energy, one that gathered defects ends above it, and an end below it is a lower structure or distortion that this box can hold. The framework counts as standing if the order's mean over the atoms is over 0.2 and some element's is over 0.3.

| T (K) | S order | Cl order | Zn order | Se order | Sb order | Mean order | Relaxed energy (meV/atom) | Relaxed V (Å³/atom) | Atoms off their sites |
| --- | --- | --- | --- | --- | --- | --- | --- | --- | --- |
| 300 | 0.99 | 0.94 | 0.96 | 0.96 | 0.99 | 0.96 | 0.0 | 24.588 | 0 |
| 525 | 0.98 | 0.89 | 0.92 | 0.93 | 0.97 | 0.92 | 0.0 | 24.589 | 0 |
| 750 | 0.97 | 0.86 | 0.90 | 0.90 | 0.96 | 0.90 | 0.0 | 24.592 | 0 |
| 975 | 0.96 | 0.80 | 0.85 | 0.86 | 0.94 | 0.85 | 0.0 | 24.584 | 0 |
| 1200 | 0.95 | 0.78 | 0.81 | 0.83 | 0.93 | 0.83 | 0.0 | 24.589 | 0 |

The framework stood for 50 ps at 300, 525, 750, 975 and 1200 K. Relaxed at 0 K, the last frame from 300, 525, 750, 975 and 1200 K returned to the starting structure. No element's own diffusion was resolved while the framework stood.

#### Thermal motion

The atoms' paths were followed over the last 40 ps of each run.

The mean squared displacement of S, in Å²:

| Time (ps) | 300 K | 525 K | 750 K | 975 K | 1200 K |
| --- | --- | --- | --- | --- | --- |
| 0.05 | 0.033 | 0.057 | 0.084 | 0.107 | 0.140 |
| 0.10 | 0.031 | 0.058 | 0.087 | 0.118 | 0.161 |
| 0.15 | 0.067 | 0.116 | 0.161 | 0.202 | 0.260 |
| 0.26 | 0.080 | 0.140 | 0.198 | 0.251 | 0.333 |
| 0.46 | 0.058 | 0.097 | 0.150 | 0.204 | 0.288 |
| 0.77 | 0.058 | 0.106 | 0.164 | 0.214 | 0.298 |
| 1.33 | 0.049 | 0.095 | 0.142 | 0.189 | 0.259 |
| 2.29 | 0.056 | 0.102 | 0.150 | 0.199 | 0.286 |
| 3.98 | 0.056 | 0.099 | 0.150 | 0.186 | 0.280 |
| 6.02 | 0.052 | 0.102 | 0.149 | 0.207 | 0.269 |
| 8.01 | 0.063 | 0.104 | 0.155 | 0.183 | 0.269 |
| 10.00 | 0.056 | 0.103 | 0.157 | 0.222 | 0.278 |
| 11.98 | 0.060 | 0.105 | 0.156 | 0.196 | 0.272 |
| 13.97 | 0.057 | 0.096 | 0.154 | 0.215 | 0.284 |
| 16.01 | 0.061 | 0.113 | 0.143 | 0.203 | 0.252 |

The mean squared displacement of Cl, in Å²:

| Time (ps) | 300 K | 525 K | 750 K | 975 K | 1200 K |
| --- | --- | --- | --- | --- | --- |
| 0.05 | 0.041 | 0.076 | 0.110 | 0.140 | 0.172 |
| 0.10 | 0.096 | 0.178 | 0.257 | 0.335 | 0.417 |
| 0.15 | 0.150 | 0.271 | 0.381 | 0.493 | 0.610 |
| 0.26 | 0.183 | 0.333 | 0.471 | 0.625 | 0.766 |
| 0.46 | 0.135 | 0.242 | 0.361 | 0.502 | 0.645 |
| 0.77 | 0.140 | 0.255 | 0.366 | 0.476 | 0.618 |
| 1.33 | 0.119 | 0.229 | 0.336 | 0.445 | 0.590 |
| 2.29 | 0.127 | 0.235 | 0.350 | 0.478 | 0.618 |
| 3.98 | 0.126 | 0.235 | 0.348 | 0.475 | 0.608 |
| 6.02 | 0.125 | 0.235 | 0.332 | 0.464 | 0.598 |
| 8.01 | 0.138 | 0.247 | 0.358 | 0.461 | 0.611 |
| 10.00 | 0.137 | 0.234 | 0.370 | 0.512 | 0.599 |
| 11.98 | 0.126 | 0.234 | 0.347 | 0.476 | 0.603 |
| 13.97 | 0.139 | 0.235 | 0.328 | 0.516 | 0.615 |
| 16.01 | 0.127 | 0.247 | 0.336 | 0.501 | 0.572 |

The mean squared displacement of Zn, in Å²:

| Time (ps) | 300 K | 525 K | 750 K | 975 K | 1200 K |
| --- | --- | --- | --- | --- | --- |
| 0.05 | 0.024 | 0.044 | 0.062 | 0.081 | 0.101 |
| 0.10 | 0.059 | 0.111 | 0.161 | 0.213 | 0.272 |
| 0.15 | 0.088 | 0.165 | 0.241 | 0.323 | 0.424 |
| 0.26 | 0.116 | 0.220 | 0.327 | 0.450 | 0.610 |
| 0.46 | 0.087 | 0.160 | 0.249 | 0.354 | 0.514 |
| 0.77 | 0.087 | 0.163 | 0.253 | 0.347 | 0.508 |
| 1.33 | 0.073 | 0.148 | 0.226 | 0.318 | 0.476 |
| 2.29 | 0.079 | 0.156 | 0.238 | 0.342 | 0.511 |
| 3.98 | 0.082 | 0.155 | 0.239 | 0.320 | 0.514 |
| 6.02 | 0.076 | 0.154 | 0.230 | 0.345 | 0.492 |
| 8.01 | 0.089 | 0.160 | 0.233 | 0.311 | 0.501 |
| 10.00 | 0.082 | 0.159 | 0.246 | 0.356 | 0.494 |
| 11.98 | 0.085 | 0.157 | 0.242 | 0.331 | 0.478 |
| 13.97 | 0.085 | 0.150 | 0.238 | 0.350 | 0.503 |
| 16.01 | 0.084 | 0.158 | 0.232 | 0.337 | 0.455 |

The mean squared displacement of Se, in Å²:

| Time (ps) | 300 K | 525 K | 750 K | 975 K | 1200 K |
| --- | --- | --- | --- | --- | --- |
| 0.05 | 0.020 | 0.036 | 0.051 | 0.067 | 0.083 |
| 0.10 | 0.046 | 0.086 | 0.122 | 0.163 | 0.206 |
| 0.15 | 0.061 | 0.117 | 0.168 | 0.224 | 0.288 |
| 0.26 | 0.094 | 0.180 | 0.261 | 0.350 | 0.448 |
| 0.46 | 0.084 | 0.161 | 0.244 | 0.338 | 0.453 |
| 0.77 | 0.077 | 0.143 | 0.220 | 0.290 | 0.402 |
| 1.33 | 0.061 | 0.130 | 0.190 | 0.260 | 0.359 |
| 2.29 | 0.070 | 0.138 | 0.201 | 0.287 | 0.396 |
| 3.98 | 0.073 | 0.143 | 0.208 | 0.260 | 0.383 |
| 6.02 | 0.068 | 0.136 | 0.182 | 0.289 | 0.374 |
| 8.01 | 0.081 | 0.142 | 0.201 | 0.249 | 0.387 |
| 10.00 | 0.068 | 0.141 | 0.215 | 0.301 | 0.377 |
| 11.98 | 0.073 | 0.133 | 0.194 | 0.272 | 0.372 |
| 13.97 | 0.077 | 0.138 | 0.207 | 0.290 | 0.388 |
| 16.01 | 0.068 | 0.137 | 0.205 | 0.285 | 0.361 |

The mean squared displacement of Sb, in Å²:

| Time (ps) | 300 K | 525 K | 750 K | 975 K | 1200 K |
| --- | --- | --- | --- | --- | --- |
| 0.05 | 0.014 | 0.026 | 0.036 | 0.046 | 0.057 |
| 0.10 | 0.039 | 0.075 | 0.106 | 0.134 | 0.169 |
| 0.15 | 0.064 | 0.124 | 0.178 | 0.225 | 0.286 |
| 0.26 | 0.100 | 0.200 | 0.293 | 0.380 | 0.492 |
| 0.46 | 0.079 | 0.160 | 0.249 | 0.349 | 0.477 |
| 0.77 | 0.079 | 0.155 | 0.242 | 0.303 | 0.425 |
| 1.33 | 0.066 | 0.144 | 0.211 | 0.282 | 0.383 |
| 2.29 | 0.068 | 0.136 | 0.208 | 0.296 | 0.408 |
| 3.98 | 0.073 | 0.144 | 0.206 | 0.260 | 0.382 |
| 6.02 | 0.072 | 0.149 | 0.191 | 0.291 | 0.375 |
| 8.01 | 0.079 | 0.140 | 0.197 | 0.256 | 0.381 |
| 10.00 | 0.069 | 0.139 | 0.225 | 0.297 | 0.397 |
| 11.98 | 0.070 | 0.137 | 0.224 | 0.282 | 0.352 |
| 13.97 | 0.070 | 0.156 | 0.204 | 0.274 | 0.362 |
| 16.01 | 0.070 | 0.146 | 0.199 | 0.283 | 0.358 |

U is the variance of an atom's position along one direction, for the atoms that kept to one site, with their mean position over each picosecond within 1 Å of it, and B = 8π²U is the thermal factor that diffraction would measure. Their errors are from the scatter among copies of one site, and from how far the run was off its temperature, and are doubled, since the copies don't move independently. The counts and the furthest move compare an atom's mean position in the last picosecond with that in the first, so they leave out vibration and fast turning. D is a sixth of the slope of the mean squared displacement, between a tenth and four tenths of the run. It is resolved if it's over three times its error, from resampling the atoms, and ten atoms went beyond 2 Å, or if it's over twice its error and five went beyond 6 Å. The element then diffuses if two went beyond 6 Å, and otherwise D is an upper limit. Short of that, it changes place if any atom went beyond 2 Å, and strays if over a quarter of its atoms didn't keep to one site. Otherwise it vibrates, off its site if half its atoms ended over 0.5 Å from any.

| T (K) | Element | Atoms | Kept one site | Median from a site (Å) | U (Å²) | B (Å²) | Over 2 Å | Over 6 Å | Furthest (Å) | D (cm²/s) | Verdict |
| --- | --- | --- | --- | --- | --- | --- | --- | --- | --- | --- | --- |
| 300 | S | 18 | 18 | 0.03 | 0.0094 ± 0.0004 | 0.75 ± 0.03 | 0 | 0 | 0.1 | not resolved | vibrates |
| 300 | Cl | 54 | 54 | 0.04 | 0.0220 ± 0.0007 | 1.74 ± 0.06 | 0 | 0 | 0.2 | not resolved | vibrates |
| 300 | Zn | 90 | 90 | 0.03 | 0.0139 ± 0.0004 | 1.10 ± 0.03 | 0 | 0 | 0.2 | not resolved | vibrates |
| 300 | Se | 72 | 72 | 0.03 | 0.0120 ± 0.0004 | 0.95 ± 0.03 | 0 | 0 | 0.1 | not resolved | vibrates |
| 300 | Sb | 18 | 18 | 0.03 | 0.0118 ± 0.0006 | 0.93 ± 0.05 | 0 | 0 | 0.1 | not resolved | vibrates |
| 525 | S | 18 | 18 | 0.03 | 0.0170 ± 0.0005 | 1.34 ± 0.04 | 0 | 0 | 0.1 | not resolved | vibrates |
| 525 | Cl | 54 | 54 | 0.06 | 0.0402 ± 0.0007 | 3.18 ± 0.06 | 0 | 0 | 0.2 | not resolved | vibrates |
| 525 | Zn | 90 | 90 | 0.05 | 0.0262 ± 0.0004 | 2.07 ± 0.03 | 0 | 0 | 0.2 | not resolved | vibrates |
| 525 | Se | 72 | 72 | 0.05 | 0.0230 ± 0.0005 | 1.81 ± 0.04 | 0 | 0 | 0.2 | not resolved | vibrates |
| 525 | Sb | 18 | 18 | 0.04 | 0.0235 ± 0.0007 | 1.86 ± 0.05 | 0 | 0 | 0.2 | not resolved | vibrates |
| 750 | S | 18 | 18 | 0.04 | 0.0253 ± 0.0018 | 2.00 ± 0.15 | 0 | 0 | 0.1 | not resolved | vibrates |
| 750 | Cl | 54 | 54 | 0.08 | 0.0584 ± 0.0042 | 4.61 ± 0.33 | 0 | 0 | 0.3 | not resolved | vibrates |
| 750 | Zn | 90 | 90 | 0.06 | 0.0398 ± 0.0028 | 3.14 ± 0.22 | 0 | 0 | 0.3 | not resolved | vibrates |
| 750 | Se | 72 | 72 | 0.08 | 0.0342 ± 0.0024 | 2.70 ± 0.19 | 0 | 0 | 0.5 | not resolved | vibrates |
| 750 | Sb | 18 | 18 | 0.07 | 0.0356 ± 0.0028 | 2.81 ± 0.22 | 0 | 0 | 0.2 | not resolved | vibrates |
| 975 | S | 18 | 18 | 0.07 | 0.0335 ± 0.0017 | 2.65 ± 0.14 | 0 | 0 | 0.2 | not resolved | vibrates |
| 975 | Cl | 54 | 54 | 0.14 | 0.0790 ± 0.0034 | 6.24 ± 0.27 | 0 | 0 | 0.4 | not resolved | vibrates |
| 975 | Zn | 90 | 90 | 0.10 | 0.0560 ± 0.0022 | 4.42 ± 0.18 | 0 | 0 | 0.3 | not resolved | vibrates |
| 975 | Se | 72 | 72 | 0.10 | 0.0471 ± 0.0019 | 3.72 ± 0.15 | 0 | 0 | 0.3 | not resolved | vibrates |
| 975 | Sb | 18 | 18 | 0.10 | 0.0480 ± 0.0021 | 3.79 ± 0.17 | 0 | 0 | 0.2 | not resolved | vibrates |
| 1200 | S | 18 | 18 | 0.07 | 0.0456 ± 0.0013 | 3.60 ± 0.10 | 0 | 0 | 0.2 | not resolved | vibrates |
| 1200 | Cl | 54 | 54 | 0.13 | 0.1004 ± 0.0019 | 7.93 ± 0.15 | 0 | 0 | 0.4 | not resolved | vibrates |
| 1200 | Zn | 90 | 86 | 0.09 | 0.0793 ± 0.0018 | 6.26 ± 0.14 | 0 | 0 | 1.1 | not resolved | vibrates |
| 1200 | Se | 72 | 72 | 0.08 | 0.0629 ± 0.0010 | 4.96 ± 0.08 | 0 | 0 | 0.4 | not resolved | vibrates |
| 1200 | Sb | 18 | 18 | 0.08 | 0.0649 ± 0.0013 | 5.13 ± 0.10 | 0 | 0 | 0.3 | not resolved | vibrates |

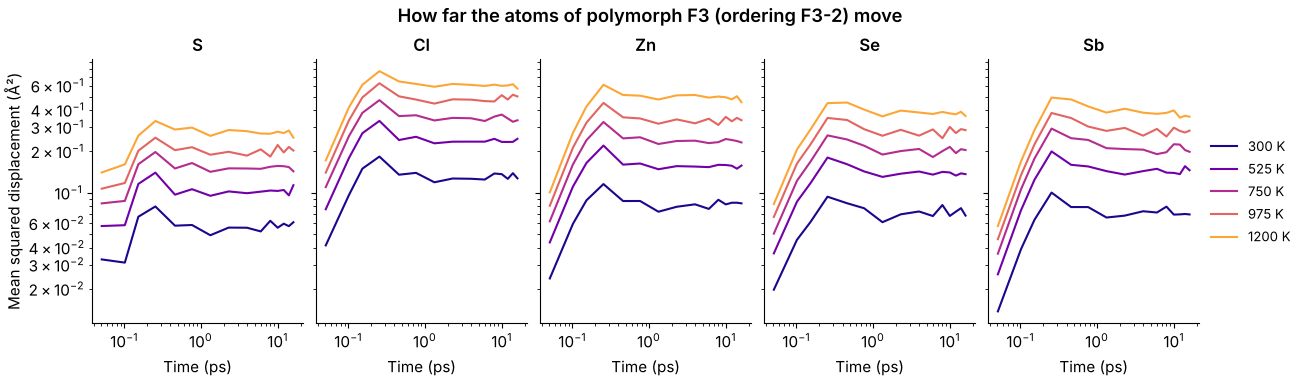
Each element's mean squared displacement against time in polymorph F3 (ordering F3-2), with no defects put in. A level line is bounded motion, such as vibration or a group's turning, and one that keeps rising is hopping, diffusion or the sliding of layers or chains.

#### Radial distributions

g(r) is the density of one element's atoms at a distance r from another's, over their mean density. It was gathered in the mean cell in steps of 0.05 Å, and is printed in steps of 0.1 Å from the first that isn't empty.

At 300 K:

| r (Å) | S–S | S–Cl | S–Zn | S–Se | S–Sb | Cl–Cl | Cl–Zn | Cl–Se | Cl–Sb | Zn–Zn | Zn–Se | Zn–Sb | Se–Se | Se–Sb | Sb–Sb |
| --- | --- | --- | --- | --- | --- | --- | --- | --- | --- | --- | --- | --- | --- | --- | --- |
| 2.05 | 0 | 0 | 0 | 0 | 0 | 0 | 0.01 | 0 | 0 | 0 | 0 | 0 | 0 | 0 | 0 |
| 2.15 | 0 | 0 | 0.30 | 0 | 0 | 0 | 0.82 | 0 | 0 | 0 | 0 | 0 | 0 | 0 | 0 |
| 2.25 | 0 | 0 | 8.47 | 0 | 0 | 0 | 7.65 | 0 | 0 | 0 | 0.30 | 0 | 0 | 0 | 0 |
| 2.35 | 0 | 0 | 20.79 | 0 | 0 | 0 | 8.91 | 0 | 0 | 0 | 6.17 | 0 | 0 | 0 | 0 |
| 2.45 | 0 | 0 | 8.95 | 0 | 0 | 0 | 2.70 | 0 | 0 | 0 | 11.70 | 0 | 0 | 1.41 | 0 |
| 2.55 | 0 | 0 | 1.24 | 0 | 0 | 0 | 0.37 | 0 | 0 | 0 | 4.30 | 0 | 0 | 9.67 | 0 |
| 2.65 | 0 | 0 | 0.08 | 0 | 0 | 0 | 0.03 | 0 | 0 | 0 | 0.60 | 0 | 0 | 12.94 | 0 |
| 2.75 | 0 | 0 | 0 | 0 | 0 | 0 | 0 | 0 | 0 | 0 | 0.04 | 0 | 0 | 5.41 | 0 |
| 2.85 | 0 | 0 | 0 | 0 | 0 | 0 | 0 | 0 | 0 | 0 | 0 | 0 | 0 | 0.53 | 0 |
| 2.95 | 0 | 0 | 0 | 0 | 0 | 0 | 0 | 0 | 0 | 0 | 0 | 0 | 0 | 0.06 | 0 |
| 3.05 | 0 | 0 | 0 | 0 | 0 | 0 | 0 | 0 | 0.03 | 0 | 0 | 0 | 0 | 0.62 | 0 |
| 3.15 | 0 | 0 | 0 | 0 | 0 | 0.01 | 0 | 0.02 | 0.26 | 0 | 0 | 0 | 0 | 2.11 | 0 |
| 3.25 | 0 | 0 | 0 | 0 | 0 | 0.08 | 0 | 0.13 | 1.40 | 0 | 0 | 0.07 | 0 | 3.58 | 0 |
| 3.35 | 0 | 0.01 | 0 | 0 | 0 | 0.16 | 0 | 0.45 | 2.18 | 0.02 | 0 | 0.45 | 0.05 | 3.34 | 0 |
| 3.45 | 0 | 0.47 | 0 | 0 | 0 | 0.87 | 0.01 | 1.02 | 1.95 | 0.10 | 0.01 | 1.71 | 0.34 | 1.99 | 0 |
| 3.55 | 0 | 1.95 | 0.01 | 0.04 | 0 | 1.89 | 0.01 | 1.70 | 1.48 | 0.54 | 0.02 | 2.90 | 1.22 | 0.77 | 0.15 |
| 3.65 | 0.56 | 5.85 | 0.04 | 0.29 | 0 | 3.35 | 0.05 | 2.49 | 0.44 | 1.85 | 0.08 | 2.37 | 2.51 | 0.15 | 1.22 |
| 3.75 | 3.87 | 9.15 | 0.22 | 2.00 | 0 | 4.56 | 0.10 | 3.10 | 0.13 | 4.21 | 0.18 | 1.52 | 3.93 | 0.03 | 5.38 |
| 3.85 | 10.77 | 8.53 | 0.55 | 5.79 | 0 | 4.88 | 0.25 | 3.62 | 0.03 | 6.36 | 0.28 | 1.66 | 5.85 | 0 | 9.93 |
| 3.95 | 11.91 | 4.59 | 0.98 | 7.48 | 0 | 4.13 | 0.42 | 2.98 | 0.01 | 6.59 | 0.46 | 2.37 | 6.51 | 0 | 12.23 |
| 4.05 | 6.98 | 1.30 | 0.95 | 4.76 | 0 | 3.33 | 0.68 | 2.05 | 0 | 4.58 | 0.53 | 2.93 | 3.75 | 0 | 5.41 |
| 4.15 | 1.69 | 0.23 | 0.60 | 1.56 | 0 | 2.03 | 1.15 | 1.45 | 0.01 | 2.24 | 0.54 | 1.88 | 1.14 | 0 | 1.61 |
| 4.25 | 0.10 | 0.04 | 0.55 | 0.29 | 0 | 1.42 | 1.76 | 1.22 | 0.06 | 0.74 | 0.46 | 0.82 | 0.52 | 0.02 | 0.28 |
| 4.35 | 0.03 | 0 | 1.41 | 0.03 | 0 | 0.87 | 2.63 | 0.95 | 0.17 | 0.18 | 0.72 | 0.34 | 0.74 | 0.10 | 0 |
| 4.45 | 0 | 0 | 2.62 | 0 | 0 | 0.50 | 3.13 | 0.83 | 0.37 | 0.04 | 1.39 | 0.24 | 1.13 | 0.45 | 0 |
| 4.55 | 0 | 0 | 4.01 | 0 | 0 | 0.24 | 3.04 | 0.63 | 0.74 | 0 | 2.07 | 0.46 | 0.79 | 1.46 | 0 |
| 4.65 | 0 | 0 | 3.89 | 0 | 0 | 0.06 | 2.57 | 0.59 | 0.91 | 0 | 2.12 | 0.54 | 0.32 | 2.53 | 0 |
| 4.75 | 0 | 0 | 2.30 | 0 | 0 | 0.02 | 1.78 | 0.53 | 0.94 | 0 | 1.52 | 0.56 | 0.08 | 2.66 | 0 |
| 4.85 | 0 | 0.02 | 0.88 | 0 | 0 | 0 | 1.09 | 0.57 | 1.01 | 0.02 | 0.83 | 0.40 | 0.02 | 2.02 | 0 |
| 4.95 | 0 | 0.11 | 0.20 | 0 | 0 | 0 | 0.57 | 0.55 | 1.24 | 0.06 | 0.49 | 0.20 | 0 | 1.59 | 0 |
| 5.05 | 0 | 0.36 | 0.03 | 0 | 0 | 0 | 0.41 | 0.58 | 1.22 | 0.13 | 0.48 | 0.23 | 0 | 1.56 | 0 |
| 5.15 | 0 | 0.88 | 0.01 | 0.01 | 0.02 | 0 | 0.46 | 0.76 | 1.35 | 0.29 | 0.61 | 0.38 | 0 | 1.15 | 0 |
| 5.25 | 0 | 1.58 | 0.05 | 0.04 | 0.19 | 0 | 0.67 | 0.98 | 1.16 | 0.49 | 0.71 | 0.50 | 0.01 | 0.85 | 0 |
| 5.35 | 0 | 2.30 | 0.24 | 0.12 | 0.36 | 0 | 0.95 | 1.14 | 0.90 | 0.87 | 0.79 | 0.68 | 0.05 | 0.48 | 0 |
| 5.45 | 0 | 2.99 | 0.83 | 0.26 | 0.98 | 0 | 1.15 | 1.13 | 0.77 | 1.19 | 0.95 | 1.00 | 0.13 | 0.38 | 0 |
| 5.55 | 0 | 2.65 | 1.60 | 0.41 | 1.15 | 0 | 1.20 | 1.00 | 0.79 | 1.34 | 1.18 | 1.33 | 0.24 | 0.58 | 0 |
| 5.65 | 0 | 2.20 | 1.85 | 0.45 | 0.90 | 0 | 1.23 | 0.92 | 1.24 | 1.09 | 1.33 | 1.53 | 0.41 | 1.02 | 0 |
| 5.75 | 0 | 1.41 | 1.77 | 0.42 | 0.54 | 0.01 | 1.48 | 0.93 | 1.61 | 0.68 | 1.24 | 1.44 | 0.73 | 1.42 | 0 |
| 5.85 | 0 | 0.58 | 1.67 | 0.27 | 0.24 | 0.04 | 1.78 | 0.92 | 1.93 | 0.31 | 1.41 | 1.05 | 1.14 | 1.24 | 0 |
| 5.95 | 0 | 0.19 | 2.05 | 0.22 | 0.07 | 0.08 | 1.80 | 0.82 | 2.41 | 0.14 | 1.81 | 1.07 | 1.23 | 1.11 | 0.04 |

At 525 K:

| r (Å) | S–S | S–Cl | S–Zn | S–Se | S–Sb | Cl–Cl | Cl–Zn | Cl–Se | Cl–Sb | Zn–Zn | Zn–Se | Zn–Sb | Se–Se | Se–Sb | Sb–Sb |
| --- | --- | --- | --- | --- | --- | --- | --- | --- | --- | --- | --- | --- | --- | --- | --- |
| 2.05 | 0 | 0 | 0.01 | 0 | 0 | 0 | 0.02 | 0 | 0 | 0 | 0 | 0 | 0 | 0 | 0 |
| 2.15 | 0 | 0 | 1.35 | 0 | 0 | 0 | 1.87 | 0 | 0 | 0 | 0.03 | 0 | 0 | 0 | 0 |
| 2.25 | 0 | 0 | 9.46 | 0 | 0 | 0 | 6.90 | 0 | 0 | 0 | 1.08 | 0 | 0 | 0 | 0 |
| 2.35 | 0 | 0 | 15.85 | 0 | 0 | 0 | 7.22 | 0 | 0 | 0 | 6.26 | 0 | 0 | 0.08 | 0 |
| 2.45 | 0 | 0 | 9.56 | 0 | 0 | 0 | 3.25 | 0 | 0 | 0 | 9.01 | 0 | 0 | 2.13 | 0 |
| 2.55 | 0 | 0 | 2.91 | 0 | 0 | 0 | 0.98 | 0 | 0 | 0 | 4.96 | 0 | 0 | 9.80 | 0 |
| 2.65 | 0 | 0 | 0.53 | 0 | 0 | 0 | 0.21 | 0 | 0 | 0 | 1.44 | 0 | 0 | 11.04 | 0 |
| 2.75 | 0 | 0 | 0.12 | 0 | 0 | 0 | 0.05 | 0 | 0 | 0 | 0.29 | 0 | 0 | 5.15 | 0 |
| 2.85 | 0 | 0 | 0.03 | 0 | 0 | 0 | 0.01 | 0 | 0.01 | 0 | 0.06 | 0 | 0 | 1.67 | 0 |
| 2.95 | 0 | 0 | 0.01 | 0 | 0 | 0 | 0 | 0 | 0.01 | 0 | 0.01 | 0 | 0 | 0.55 | 0 |
| 3.05 | 0 | 0 | 0 | 0 | 0 | 0.04 | 0 | 0.02 | 0.12 | 0 | 0 | 0.01 | 0 | 0.99 | 0 |
| 3.15 | 0 | 0.01 | 0 | 0 | 0 | 0.11 | 0 | 0.09 | 0.56 | 0 | 0 | 0.08 | 0 | 2.02 | 0 |
| 3.25 | 0 | 0.07 | 0 | 0 | 0 | 0.38 | 0 | 0.24 | 1.31 | 0.02 | 0 | 0.29 | 0.04 | 2.57 | 0 |
| 3.35 | 0 | 0.40 | 0 | 0 | 0 | 0.82 | 0 | 0.59 | 1.50 | 0.12 | 0.01 | 0.84 | 0.19 | 2.56 | 0 |
| 3.45 | 0.16 | 1.01 | 0.01 | 0.07 | 0 | 1.29 | 0.01 | 0.99 | 1.68 | 0.40 | 0.02 | 1.78 | 0.56 | 1.92 | 0.16 |
| 3.55 | 0.20 | 2.91 | 0.02 | 0.27 | 0 | 2.34 | 0.06 | 1.57 | 1.29 | 1.06 | 0.05 | 2.13 | 1.39 | 1.30 | 0.85 |
| 3.65 | 1.42 | 5.04 | 0.13 | 0.95 | 0 | 3.27 | 0.12 | 2.35 | 0.72 | 2.35 | 0.10 | 2.19 | 2.55 | 0.55 | 2.88 |
| 3.75 | 4.17 | 7.12 | 0.28 | 2.73 | 0 | 3.68 | 0.21 | 2.95 | 0.47 | 3.91 | 0.18 | 1.83 | 3.80 | 0.20 | 5.16 |
| 3.85 | 8.86 | 6.88 | 0.49 | 4.66 | 0 | 3.89 | 0.31 | 3.24 | 0.10 | 5.22 | 0.27 | 1.78 | 4.99 | 0.10 | 8.09 |
| 3.95 | 9.59 | 4.98 | 0.75 | 5.89 | 0 | 3.69 | 0.58 | 2.80 | 0.07 | 5.19 | 0.39 | 2.10 | 5.20 | 0.03 | 8.59 |
| 4.05 | 7.61 | 2.65 | 0.88 | 4.29 | 0 | 2.72 | 0.90 | 2.22 | 0.06 | 4.33 | 0.52 | 2.20 | 3.84 | 0 | 5.16 |
| 4.15 | 2.79 | 0.83 | 0.87 | 2.37 | 0 | 2.26 | 1.35 | 1.66 | 0.06 | 2.71 | 0.54 | 1.76 | 2.21 | 0.03 | 3.90 |
| 4.25 | 0.99 | 0.25 | 1.14 | 0.89 | 0 | 1.34 | 1.81 | 1.24 | 0.15 | 1.34 | 0.70 | 1.21 | 1.17 | 0.13 | 1.12 |
| 4.35 | 0.20 | 0.04 | 1.68 | 0.22 | 0 | 0.98 | 2.21 | 0.97 | 0.32 | 0.61 | 0.94 | 0.62 | 0.83 | 0.34 | 0.37 |
| 4.45 | 0 | 0.03 | 2.49 | 0.02 | 0 | 0.73 | 2.47 | 0.82 | 0.49 | 0.20 | 1.34 | 0.49 | 0.77 | 0.90 | 0.03 |
| 4.55 | 0 | 0 | 3.11 | 0.01 | 0 | 0.50 | 2.48 | 0.72 | 0.71 | 0.06 | 1.64 | 0.50 | 0.65 | 1.36 | 0 |
| 4.65 | 0 | 0.02 | 2.99 | 0 | 0 | 0.30 | 2.27 | 0.69 | 0.83 | 0.03 | 1.70 | 0.46 | 0.39 | 2.06 | 0 |
| 4.75 | 0 | 0.06 | 2.29 | 0 | 0 | 0.12 | 1.82 | 0.62 | 0.90 | 0.02 | 1.42 | 0.47 | 0.21 | 2.22 | 0 |
| 4.85 | 0 | 0.15 | 1.36 | 0 | 0.01 | 0.06 | 1.30 | 0.59 | 1.03 | 0.04 | 1.05 | 0.37 | 0.09 | 2.06 | 0 |
| 4.95 | 0 | 0.36 | 0.60 | 0 | 0 | 0.03 | 0.95 | 0.59 | 1.08 | 0.10 | 0.74 | 0.29 | 0.04 | 1.68 | 0 |
| 5.05 | 0 | 0.59 | 0.20 | 0.02 | 0.07 | 0.02 | 0.74 | 0.66 | 1.00 | 0.19 | 0.60 | 0.33 | 0.03 | 1.30 | 0 |
| 5.15 | 0 | 1.01 | 0.09 | 0.03 | 0.04 | 0.01 | 0.71 | 0.70 | 1.06 | 0.33 | 0.62 | 0.39 | 0.03 | 1.03 | 0 |
| 5.25 | 0 | 1.66 | 0.19 | 0.10 | 0.31 | 0 | 0.76 | 0.89 | 1.05 | 0.57 | 0.69 | 0.57 | 0.04 | 0.96 | 0 |
| 5.35 | 0 | 2.08 | 0.41 | 0.16 | 0.45 | 0 | 0.95 | 0.99 | 0.92 | 0.79 | 0.80 | 0.75 | 0.09 | 0.75 | 0 |
| 5.45 | 0 | 2.13 | 0.87 | 0.30 | 0.96 | 0 | 1.04 | 1.05 | 1.02 | 0.98 | 0.94 | 1.03 | 0.17 | 0.55 | 0 |
| 5.55 | 0 | 2.17 | 1.36 | 0.36 | 0.78 | 0.01 | 1.19 | 1.01 | 1.00 | 1.08 | 1.12 | 1.19 | 0.30 | 0.75 | 0 |
| 5.65 | 0 | 1.87 | 1.64 | 0.33 | 0.71 | 0.02 | 1.26 | 1.00 | 1.29 | 1.01 | 1.27 | 1.25 | 0.47 | 1.02 | 0 |
| 5.75 | 0 | 1.36 | 1.75 | 0.33 | 0.52 | 0.04 | 1.51 | 0.98 | 1.47 | 0.70 | 1.38 | 1.33 | 0.67 | 1.16 | 0.02 |
| 5.85 | 0 | 0.94 | 1.90 | 0.28 | 0.30 | 0.13 | 1.59 | 0.89 | 2.00 | 0.48 | 1.52 | 1.22 | 0.92 | 1.33 | 0.02 |
| 5.95 | 0 | 0.63 | 1.99 | 0.26 | 0.24 | 0.24 | 1.59 | 0.79 | 2.13 | 0.35 | 1.67 | 0.97 | 1.02 | 1.36 | 0.21 |

At 750 K:

| r (Å) | S–S | S–Cl | S–Zn | S–Se | S–Sb | Cl–Cl | Cl–Zn | Cl–Se | Cl–Sb | Zn–Zn | Zn–Se | Zn–Sb | Se–Se | Se–Sb | Sb–Sb |
| --- | --- | --- | --- | --- | --- | --- | --- | --- | --- | --- | --- | --- | --- | --- | --- |
| 1.95 | 0 | 0 | 0 | 0 | 0 | 0 | 0.01 | 0 | 0 | 0 | 0 | 0 | 0 | 0 | 0 |
| 2.05 | 0 | 0 | 0.10 | 0 | 0 | 0 | 0.20 | 0 | 0 | 0 | 0 | 0 | 0 | 0 | 0 |
| 2.15 | 0 | 0 | 2.32 | 0 | 0 | 0 | 2.09 | 0 | 0 | 0 | 0.08 | 0 | 0 | 0 | 0 |
| 2.25 | 0 | 0 | 9.41 | 0 | 0 | 0 | 5.81 | 0 | 0 | 0 | 1.45 | 0 | 0 | 0 | 0 |
| 2.35 | 0 | 0 | 13.64 | 0 | 0 | 0 | 6.46 | 0 | 0 | 0 | 6.00 | 0 | 0 | 0.21 | 0 |
| 2.45 | 0 | 0 | 9.21 | 0 | 0 | 0 | 3.53 | 0 | 0 | 0 | 8.03 | 0 | 0 | 2.64 | 0 |
| 2.55 | 0 | 0 | 3.67 | 0 | 0 | 0 | 1.57 | 0 | 0 | 0 | 4.99 | 0 | 0 | 8.71 | 0 |
| 2.65 | 0 | 0 | 1.27 | 0 | 0 | 0 | 0.49 | 0 | 0 | 0 | 2.02 | 0 | 0 | 10.32 | 0 |
| 2.75 | 0 | 0 | 0.29 | 0 | 0 | 0 | 0.20 | 0 | 0 | 0 | 0.51 | 0 | 0 | 5.39 | 0 |
| 2.85 | 0 | 0 | 0.12 | 0 | 0 | 0 | 0.07 | 0 | 0 | 0 | 0.15 | 0 | 0 | 2.43 | 0 |
| 2.95 | 0 | 0 | 0.02 | 0 | 0 | 0.01 | 0.02 | 0.02 | 0.11 | 0 | 0.03 | 0 | 0 | 1.17 | 0 |
| 3.05 | 0 | 0 | 0.02 | 0 | 0 | 0.05 | 0.01 | 0.05 | 0.25 | 0 | 0.01 | 0.01 | 0.01 | 1.24 | 0 |
| 3.15 | 0 | 0.04 | 0 | 0 | 0 | 0.21 | 0.01 | 0.16 | 0.56 | 0.02 | 0 | 0.10 | 0.01 | 1.92 | 0 |
| 3.25 | 0 | 0.25 | 0 | 0.01 | 0 | 0.50 | 0 | 0.28 | 0.93 | 0.05 | 0 | 0.34 | 0.11 | 2.35 | 0 |
| 3.35 | 0 | 0.61 | 0.02 | 0.03 | 0 | 0.87 | 0.02 | 0.62 | 1.22 | 0.21 | 0.01 | 0.96 | 0.25 | 2.19 | 0.17 |
| 3.45 | 0.21 | 1.79 | 0.02 | 0.11 | 0 | 1.47 | 0.05 | 1.06 | 1.48 | 0.58 | 0.03 | 1.49 | 0.74 | 1.60 | 0.53 |
| 3.55 | 0.35 | 3.05 | 0.08 | 0.40 | 0 | 2.33 | 0.08 | 1.55 | 1.38 | 1.32 | 0.04 | 1.80 | 1.53 | 1.18 | 1.16 |
| 3.65 | 1.63 | 4.87 | 0.18 | 1.27 | 0 | 2.96 | 0.15 | 2.19 | 0.98 | 2.43 | 0.09 | 2.21 | 2.50 | 0.86 | 2.29 |
| 3.75 | 4.22 | 6.11 | 0.36 | 2.67 | 0 | 3.40 | 0.29 | 2.51 | 0.54 | 3.55 | 0.16 | 1.98 | 3.69 | 0.42 | 5.46 |
| 3.85 | 7.46 | 5.93 | 0.53 | 4.17 | 0 | 3.70 | 0.47 | 2.85 | 0.22 | 4.61 | 0.28 | 2.11 | 4.61 | 0.18 | 7.60 |
| 3.95 | 7.88 | 4.69 | 0.78 | 4.78 | 0 | 3.31 | 0.67 | 2.72 | 0.14 | 4.64 | 0.37 | 2.07 | 4.46 | 0.10 | 6.72 |
| 4.05 | 7.06 | 2.98 | 0.73 | 4.28 | 0 | 2.93 | 1.04 | 2.20 | 0.06 | 3.99 | 0.47 | 1.92 | 3.84 | 0.06 | 5.95 |
| 4.15 | 4.43 | 1.53 | 0.85 | 2.69 | 0 | 2.12 | 1.38 | 1.71 | 0.07 | 2.86 | 0.62 | 1.61 | 2.58 | 0.07 | 3.40 |
| 4.25 | 1.85 | 0.55 | 1.19 | 1.49 | 0 | 1.60 | 1.68 | 1.32 | 0.20 | 1.75 | 0.77 | 1.34 | 1.56 | 0.20 | 2.41 |
| 4.35 | 0.75 | 0.15 | 1.49 | 0.44 | 0 | 1.08 | 2.09 | 1.09 | 0.20 | 0.97 | 1.02 | 0.83 | 1.01 | 0.54 | 0.48 |
| 4.45 | 0.16 | 0.05 | 2.25 | 0.14 | 0.02 | 0.73 | 2.25 | 0.86 | 0.32 | 0.46 | 1.30 | 0.61 | 0.78 | 0.93 | 0.39 |
| 4.55 | 0 | 0.01 | 2.75 | 0.02 | 0 | 0.53 | 2.22 | 0.79 | 0.54 | 0.17 | 1.48 | 0.43 | 0.59 | 1.50 | 0 |
| 4.65 | 0 | 0.03 | 2.61 | 0 | 0 | 0.39 | 2.06 | 0.72 | 0.78 | 0.08 | 1.44 | 0.38 | 0.43 | 1.85 | 0.03 |
| 4.75 | 0 | 0.10 | 2.32 | 0 | 0 | 0.26 | 1.63 | 0.70 | 0.82 | 0.06 | 1.38 | 0.48 | 0.25 | 1.93 | 0 |
| 4.85 | 0 | 0.20 | 1.66 | 0 | 0.01 | 0.12 | 1.31 | 0.68 | 0.98 | 0.08 | 1.08 | 0.44 | 0.15 | 1.96 | 0 |
| 4.95 | 0 | 0.44 | 0.95 | 0.01 | 0 | 0.09 | 1.16 | 0.67 | 1.18 | 0.14 | 0.85 | 0.40 | 0.05 | 1.67 | 0 |
| 5.05 | 0 | 0.74 | 0.44 | 0.02 | 0.05 | 0.05 | 0.87 | 0.71 | 1.08 | 0.23 | 0.71 | 0.35 | 0.03 | 1.34 | 0 |
| 5.15 | 0 | 1.03 | 0.29 | 0.03 | 0.12 | 0.01 | 0.83 | 0.77 | 1.04 | 0.34 | 0.65 | 0.42 | 0.05 | 1.00 | 0 |
| 5.25 | 0 | 1.39 | 0.30 | 0.05 | 0.29 | 0.03 | 0.84 | 0.96 | 1.07 | 0.53 | 0.67 | 0.52 | 0.07 | 0.85 | 0 |
| 5.35 | 0 | 1.89 | 0.48 | 0.15 | 0.48 | 0.01 | 0.90 | 0.95 | 0.97 | 0.71 | 0.82 | 0.73 | 0.11 | 0.78 | 0 |
| 5.45 | 0 | 2.12 | 0.81 | 0.23 | 0.45 | 0.01 | 1.05 | 0.97 | 0.94 | 0.87 | 0.91 | 0.95 | 0.20 | 0.71 | 0 |
| 5.55 | 0 | 1.95 | 1.23 | 0.27 | 0.60 | 0.03 | 1.24 | 0.94 | 1.01 | 0.94 | 1.06 | 1.04 | 0.29 | 0.81 | 0 |
| 5.65 | 0 | 1.77 | 1.49 | 0.35 | 0.81 | 0.06 | 1.34 | 0.95 | 1.10 | 0.89 | 1.23 | 1.22 | 0.49 | 0.99 | 0 |
| 5.75 | 0 | 1.39 | 1.67 | 0.32 | 0.66 | 0.09 | 1.43 | 0.90 | 1.51 | 0.72 | 1.42 | 1.14 | 0.66 | 1.07 | 0.08 |
| 5.85 | 0 | 1.05 | 1.83 | 0.35 | 0.39 | 0.18 | 1.49 | 0.78 | 1.94 | 0.56 | 1.50 | 1.11 | 0.83 | 1.33 | 0.07 |
| 5.95 | 0 | 0.76 | 1.86 | 0.26 | 0.26 | 0.30 | 1.41 | 0.81 | 1.93 | 0.45 | 1.65 | 1.11 | 0.87 | 1.49 | 0.40 |

At 975 K:

| r (Å) | S–S | S–Cl | S–Zn | S–Se | S–Sb | Cl–Cl | Cl–Zn | Cl–Se | Cl–Sb | Zn–Zn | Zn–Se | Zn–Sb | Se–Se | Se–Sb | Sb–Sb |
| --- | --- | --- | --- | --- | --- | --- | --- | --- | --- | --- | --- | --- | --- | --- | --- |
| 1.95 | 0 | 0 | 0.02 | 0 | 0 | 0 | 0.01 | 0 | 0 | 0 | 0 | 0 | 0 | 0 | 0 |
| 2.05 | 0 | 0 | 0.29 | 0 | 0 | 0 | 0.38 | 0 | 0 | 0 | 0.01 | 0 | 0 | 0 | 0 |
| 2.15 | 0 | 0 | 2.80 | 0 | 0 | 0 | 2.56 | 0 | 0 | 0 | 0.15 | 0 | 0 | 0 | 0 |
| 2.25 | 0 | 0 | 9.41 | 0 | 0 | 0 | 5.69 | 0 | 0 | 0 | 2.05 | 0 | 0 | 0 | 0 |
| 2.35 | 0 | 0 | 12.20 | 0 | 0 | 0 | 5.60 | 0 | 0 | 0 | 5.60 | 0 | 0 | 0.32 | 0 |
| 2.45 | 0 | 0 | 8.47 | 0 | 0 | 0 | 3.65 | 0 | 0 | 0 | 7.05 | 0 | 0 | 3.10 | 0 |
| 2.55 | 0 | 0 | 4.62 | 0 | 0 | 0 | 1.58 | 0 | 0 | 0 | 4.84 | 0 | 0 | 8.48 | 0 |
| 2.65 | 0 | 0 | 1.60 | 0 | 0 | 0 | 0.69 | 0 | 0 | 0 | 2.38 | 0 | 0 | 9.15 | 0 |
| 2.75 | 0 | 0 | 0.71 | 0 | 0 | 0 | 0.30 | 0 | 0.03 | 0 | 0.86 | 0 | 0 | 5.88 | 0 |
| 2.85 | 0 | 0 | 0.23 | 0 | 0 | 0.02 | 0.15 | 0 | 0.03 | 0 | 0.35 | 0 | 0 | 2.72 | 0 |
| 2.95 | 0 | 0 | 0.06 | 0 | 0 | 0.04 | 0.07 | 0.02 | 0.12 | 0 | 0.11 | 0.01 | 0 | 1.54 | 0 |
| 3.05 | 0 | 0.04 | 0.02 | 0 | 0 | 0.18 | 0.04 | 0.07 | 0.21 | 0.01 | 0.06 | 0.09 | 0.03 | 1.36 | 0 |
| 3.15 | 0 | 0.13 | 0.02 | 0 | 0 | 0.36 | 0.03 | 0.14 | 0.61 | 0.05 | 0.01 | 0.22 | 0.03 | 1.72 | 0 |
| 3.25 | 0 | 0.39 | 0.01 | 0 | 0 | 0.65 | 0.03 | 0.29 | 0.89 | 0.18 | 0.01 | 0.48 | 0.10 | 1.86 | 0 |
| 3.35 | 0.06 | 0.94 | 0.03 | 0.04 | 0 | 1.07 | 0.06 | 0.54 | 0.97 | 0.44 | 0.01 | 1.15 | 0.38 | 1.80 | 0.23 |
| 3.45 | 0.28 | 1.96 | 0.07 | 0.18 | 0 | 1.74 | 0.08 | 0.96 | 1.19 | 0.89 | 0.03 | 1.40 | 0.98 | 1.70 | 0.70 |
| 3.55 | 0.72 | 2.84 | 0.11 | 0.63 | 0 | 2.24 | 0.14 | 1.46 | 1.15 | 1.53 | 0.05 | 1.75 | 1.61 | 1.32 | 1.64 |
| 3.65 | 3.02 | 4.21 | 0.23 | 1.31 | 0 | 2.85 | 0.23 | 1.99 | 0.96 | 2.44 | 0.10 | 1.98 | 2.43 | 0.94 | 3.02 |
| 3.75 | 5.13 | 5.42 | 0.29 | 2.72 | 0 | 3.10 | 0.35 | 2.49 | 0.63 | 3.37 | 0.17 | 2.10 | 3.50 | 0.60 | 4.58 |
| 3.85 | 6.80 | 5.83 | 0.60 | 3.24 | 0 | 3.35 | 0.52 | 2.54 | 0.53 | 3.92 | 0.24 | 1.84 | 4.00 | 0.38 | 6.23 |
| 3.95 | 7.34 | 4.71 | 0.70 | 4.25 | 0 | 2.98 | 0.71 | 2.48 | 0.28 | 4.02 | 0.34 | 1.77 | 4.20 | 0.19 | 7.21 |
| 4.05 | 5.99 | 3.32 | 0.84 | 4.03 | 0 | 2.72 | 0.97 | 2.18 | 0.17 | 3.66 | 0.51 | 1.99 | 3.81 | 0.19 | 5.83 |
| 4.15 | 3.75 | 1.66 | 1.08 | 3.00 | 0 | 2.22 | 1.23 | 1.84 | 0.21 | 2.97 | 0.65 | 1.51 | 2.82 | 0.24 | 3.41 |
| 4.25 | 2.53 | 1.00 | 1.26 | 1.84 | 0 | 1.55 | 1.69 | 1.38 | 0.22 | 1.90 | 0.85 | 1.36 | 1.85 | 0.35 | 2.42 |
| 4.35 | 0.86 | 0.36 | 1.67 | 0.90 | 0 | 1.07 | 1.73 | 1.17 | 0.28 | 1.29 | 1.03 | 0.99 | 1.21 | 0.66 | 1.10 |
| 4.45 | 0.36 | 0.14 | 2.00 | 0.33 | 0 | 0.95 | 1.95 | 0.96 | 0.47 | 0.71 | 1.21 | 0.78 | 0.86 | 0.94 | 0.46 |
| 4.55 | 0.03 | 0.08 | 2.36 | 0.13 | 0 | 0.65 | 1.88 | 0.83 | 0.62 | 0.37 | 1.32 | 0.55 | 0.56 | 1.34 | 0.06 |
| 4.65 | 0.03 | 0.10 | 2.27 | 0.05 | 0 | 0.42 | 1.91 | 0.79 | 0.67 | 0.20 | 1.33 | 0.44 | 0.46 | 1.66 | 0.12 |
| 4.75 | 0 | 0.19 | 2.19 | 0.01 | 0 | 0.32 | 1.65 | 0.76 | 0.86 | 0.12 | 1.25 | 0.41 | 0.27 | 1.96 | 0.03 |
| 4.85 | 0 | 0.33 | 1.63 | 0.01 | 0 | 0.20 | 1.54 | 0.72 | 0.95 | 0.13 | 1.09 | 0.40 | 0.22 | 1.92 | 0 |
| 4.95 | 0 | 0.50 | 1.08 | 0.01 | 0.15 | 0.13 | 1.30 | 0.74 | 0.97 | 0.17 | 0.92 | 0.38 | 0.11 | 1.62 | 0 |
| 5.05 | 0 | 0.77 | 0.73 | 0.03 | 0.14 | 0.14 | 1.12 | 0.75 | 0.95 | 0.24 | 0.77 | 0.37 | 0.08 | 1.27 | 0 |
| 5.15 | 0 | 1.11 | 0.55 | 0.05 | 0.20 | 0.09 | 1.03 | 0.81 | 0.99 | 0.36 | 0.67 | 0.47 | 0.09 | 1.03 | 0 |
| 5.25 | 0 | 1.30 | 0.47 | 0.09 | 0.14 | 0.05 | 0.97 | 0.84 | 0.81 | 0.52 | 0.67 | 0.58 | 0.11 | 0.94 | 0 |
| 5.35 | 0 | 1.64 | 0.63 | 0.15 | 0.39 | 0.03 | 1.01 | 0.87 | 0.87 | 0.64 | 0.78 | 0.69 | 0.15 | 0.84 | 0.05 |
| 5.45 | 0 | 1.76 | 0.84 | 0.19 | 0.49 | 0.04 | 1.12 | 0.95 | 0.88 | 0.72 | 0.96 | 0.87 | 0.21 | 0.76 | 0 |
| 5.55 | 0 | 1.77 | 1.08 | 0.27 | 0.49 | 0.05 | 1.24 | 0.95 | 0.88 | 0.79 | 1.08 | 0.95 | 0.31 | 0.99 | 0.02 |
| 5.65 | 0 | 1.74 | 1.38 | 0.23 | 0.64 | 0.09 | 1.34 | 0.93 | 1.12 | 0.81 | 1.25 | 1.06 | 0.45 | 0.97 | 0.02 |
| 5.75 | 0 | 1.48 | 1.63 | 0.37 | 0.67 | 0.14 | 1.36 | 0.90 | 1.17 | 0.78 | 1.38 | 1.09 | 0.64 | 1.18 | 0.10 |
| 5.85 | 0 | 1.00 | 1.74 | 0.30 | 0.54 | 0.24 | 1.45 | 0.89 | 1.43 | 0.66 | 1.48 | 1.05 | 0.68 | 1.33 | 0.15 |
| 5.95 | 0.04 | 0.87 | 1.85 | 0.26 | 0.28 | 0.38 | 1.35 | 0.79 | 1.66 | 0.57 | 1.57 | 1.11 | 0.77 | 1.49 | 0.42 |

At 1200 K:

| r (Å) | S–S | S–Cl | S–Zn | S–Se | S–Sb | Cl–Cl | Cl–Zn | Cl–Se | Cl–Sb | Zn–Zn | Zn–Se | Zn–Sb | Se–Se | Se–Sb | Sb–Sb |
| --- | --- | --- | --- | --- | --- | --- | --- | --- | --- | --- | --- | --- | --- | --- | --- |
| 1.95 | 0 | 0 | 0 | 0 | 0 | 0 | 0.04 | 0 | 0 | 0 | 0 | 0 | 0 | 0 | 0 |
| 2.05 | 0 | 0 | 0.46 | 0 | 0 | 0 | 0.63 | 0 | 0 | 0 | 0.02 | 0 | 0 | 0 | 0 |
| 2.15 | 0 | 0 | 3.81 | 0 | 0 | 0 | 2.81 | 0 | 0 | 0 | 0.38 | 0 | 0 | 0 | 0 |
| 2.25 | 0 | 0 | 8.69 | 0 | 0 | 0 | 4.97 | 0 | 0 | 0 | 2.40 | 0 | 0 | 0.02 | 0 |
| 2.35 | 0 | 0 | 11.10 | 0 | 0 | 0 | 4.89 | 0 | 0 | 0 | 5.44 | 0 | 0 | 0.60 | 0 |
| 2.45 | 0 | 0 | 7.13 | 0 | 0 | 0 | 3.40 | 0 | 0 | 0 | 6.04 | 0 | 0 | 3.72 | 0 |
| 2.55 | 0 | 0 | 4.57 | 0 | 0 | 0 | 1.76 | 0 | 0 | 0 | 4.42 | 0 | 0 | 7.16 | 0 |
| 2.65 | 0 | 0 | 2.22 | 0 | 0 | 0 | 0.93 | 0 | 0 | 0 | 2.47 | 0 | 0 | 8.63 | 0 |
| 2.75 | 0 | 0 | 1.09 | 0 | 0 | 0.01 | 0.46 | 0.01 | 0.01 | 0 | 1.16 | 0 | 0 | 5.96 | 0 |
| 2.85 | 0 | 0 | 0.43 | 0 | 0 | 0.04 | 0.22 | 0.02 | 0.11 | 0.01 | 0.53 | 0.02 | 0 | 3.03 | 0 |
| 2.95 | 0 | 0.03 | 0.26 | 0.01 | 0 | 0.12 | 0.14 | 0.07 | 0.21 | 0.04 | 0.24 | 0.04 | 0 | 1.93 | 0 |
| 3.05 | 0 | 0.07 | 0.13 | 0 | 0 | 0.20 | 0.10 | 0.12 | 0.42 | 0.07 | 0.13 | 0.14 | 0 | 1.72 | 0 |
| 3.15 | 0 | 0.32 | 0.09 | 0.01 | 0 | 0.58 | 0.08 | 0.32 | 0.76 | 0.14 | 0.07 | 0.33 | 0.09 | 1.60 | 0 |
| 3.25 | 0 | 0.64 | 0.08 | 0.04 | 0 | 0.89 | 0.11 | 0.49 | 0.92 | 0.32 | 0.04 | 0.68 | 0.23 | 1.68 | 0.06 |
| 3.35 | 0.34 | 1.39 | 0.08 | 0.10 | 0 | 1.37 | 0.09 | 0.76 | 1.01 | 0.62 | 0.06 | 1.02 | 0.52 | 1.81 | 0.35 |
| 3.45 | 0.54 | 1.97 | 0.09 | 0.33 | 0 | 1.86 | 0.14 | 1.16 | 0.97 | 1.10 | 0.08 | 1.46 | 0.97 | 1.38 | 0.76 |
| 3.55 | 1.19 | 2.99 | 0.16 | 0.79 | 0 | 2.18 | 0.24 | 1.54 | 0.85 | 1.65 | 0.11 | 1.68 | 1.63 | 1.31 | 1.49 |
| 3.65 | 2.10 | 3.81 | 0.30 | 1.76 | 0 | 2.60 | 0.34 | 1.90 | 0.85 | 2.28 | 0.14 | 1.78 | 2.35 | 0.87 | 2.93 |
| 3.75 | 4.20 | 4.81 | 0.42 | 2.48 | 0 | 2.90 | 0.47 | 2.24 | 0.59 | 3.07 | 0.18 | 2.02 | 3.06 | 0.61 | 3.88 |
| 3.85 | 5.05 | 4.94 | 0.54 | 3.51 | 0 | 2.80 | 0.61 | 2.45 | 0.44 | 3.37 | 0.29 | 1.93 | 3.67 | 0.42 | 5.40 |
| 3.95 | 5.63 | 3.99 | 0.57 | 3.49 | 0 | 2.78 | 0.80 | 2.27 | 0.39 | 3.51 | 0.39 | 1.90 | 3.91 | 0.24 | 6.01 |
| 4.05 | 5.75 | 3.34 | 0.84 | 3.50 | 0 | 2.28 | 1.11 | 2.07 | 0.32 | 3.30 | 0.50 | 1.59 | 3.48 | 0.34 | 5.71 |
| 4.15 | 4.12 | 2.14 | 1.01 | 2.65 | 0 | 2.02 | 1.27 | 1.77 | 0.24 | 2.58 | 0.67 | 1.52 | 2.84 | 0.36 | 4.32 |
| 4.25 | 3.47 | 1.24 | 1.39 | 1.95 | 0 | 1.55 | 1.40 | 1.47 | 0.31 | 2.14 | 0.80 | 1.23 | 2.15 | 0.55 | 2.63 |
| 4.35 | 2.06 | 0.74 | 1.51 | 1.16 | 0 | 1.31 | 1.62 | 1.26 | 0.37 | 1.42 | 0.95 | 1.04 | 1.49 | 0.72 | 1.51 |
| 4.45 | 0.79 | 0.35 | 1.84 | 0.51 | 0 | 0.94 | 1.69 | 1.04 | 0.41 | 0.97 | 1.14 | 0.83 | 1.00 | 0.86 | 0.89 |
| 4.55 | 0.50 | 0.21 | 2.00 | 0.27 | 0.03 | 0.71 | 1.78 | 0.85 | 0.58 | 0.63 | 1.19 | 0.73 | 0.68 | 1.30 | 0.38 |
| 4.65 | 0.18 | 0.22 | 2.04 | 0.08 | 0.03 | 0.54 | 1.80 | 0.79 | 0.72 | 0.39 | 1.24 | 0.53 | 0.47 | 1.58 | 0.12 |
| 4.75 | 0.06 | 0.29 | 1.88 | 0.04 | 0.01 | 0.39 | 1.56 | 0.75 | 0.79 | 0.27 | 1.21 | 0.44 | 0.29 | 1.64 | 0.06 |
| 4.85 | 0.03 | 0.43 | 1.68 | 0.01 | 0.08 | 0.29 | 1.45 | 0.69 | 0.97 | 0.25 | 1.11 | 0.48 | 0.22 | 1.70 | 0.03 |
| 4.95 | 0 | 0.57 | 1.27 | 0.02 | 0.15 | 0.23 | 1.36 | 0.72 | 0.88 | 0.25 | 0.96 | 0.38 | 0.17 | 1.59 | 0 |
| 5.05 | 0 | 0.71 | 0.98 | 0.04 | 0.20 | 0.16 | 1.20 | 0.79 | 1.01 | 0.29 | 0.87 | 0.54 | 0.11 | 1.29 | 0 |
| 5.15 | 0 | 1.12 | 0.78 | 0.06 | 0.13 | 0.13 | 1.15 | 0.80 | 0.84 | 0.36 | 0.81 | 0.52 | 0.09 | 1.15 | 0 |
| 5.25 | 0 | 1.30 | 0.65 | 0.11 | 0.25 | 0.07 | 1.05 | 0.80 | 0.96 | 0.50 | 0.82 | 0.56 | 0.13 | 0.98 | 0 |
| 5.35 | 0 | 1.42 | 0.74 | 0.18 | 0.41 | 0.06 | 1.13 | 0.88 | 1.02 | 0.56 | 0.85 | 0.76 | 0.20 | 0.92 | 0.02 |
| 5.45 | 0 | 1.60 | 0.77 | 0.21 | 0.38 | 0.09 | 1.19 | 0.91 | 1.01 | 0.65 | 0.91 | 0.80 | 0.25 | 0.83 | 0.07 |
| 5.55 | 0 | 1.61 | 1.05 | 0.26 | 0.54 | 0.13 | 1.15 | 0.85 | 1.13 | 0.76 | 1.07 | 0.97 | 0.31 | 0.84 | 0.02 |
| 5.65 | 0 | 1.42 | 1.33 | 0.25 | 0.57 | 0.11 | 1.27 | 0.94 | 1.27 | 0.75 | 1.19 | 1.03 | 0.47 | 1.09 | 0.04 |
| 5.75 | 0 | 1.48 | 1.48 | 0.31 | 0.54 | 0.23 | 1.27 | 0.90 | 1.51 | 0.72 | 1.32 | 1.03 | 0.60 | 1.16 | 0.16 |
| 5.85 | 0 | 1.02 | 1.64 | 0.26 | 0.42 | 0.34 | 1.32 | 0.86 | 1.53 | 0.68 | 1.39 | 1.12 | 0.70 | 1.15 | 0.31 |
| 5.95 | 0 | 1.00 | 1.73 | 0.37 | 0.29 | 0.53 | 1.25 | 0.82 | 1.73 | 0.61 | 1.49 | 0.99 | 0.79 | 1.35 | 0.70 |

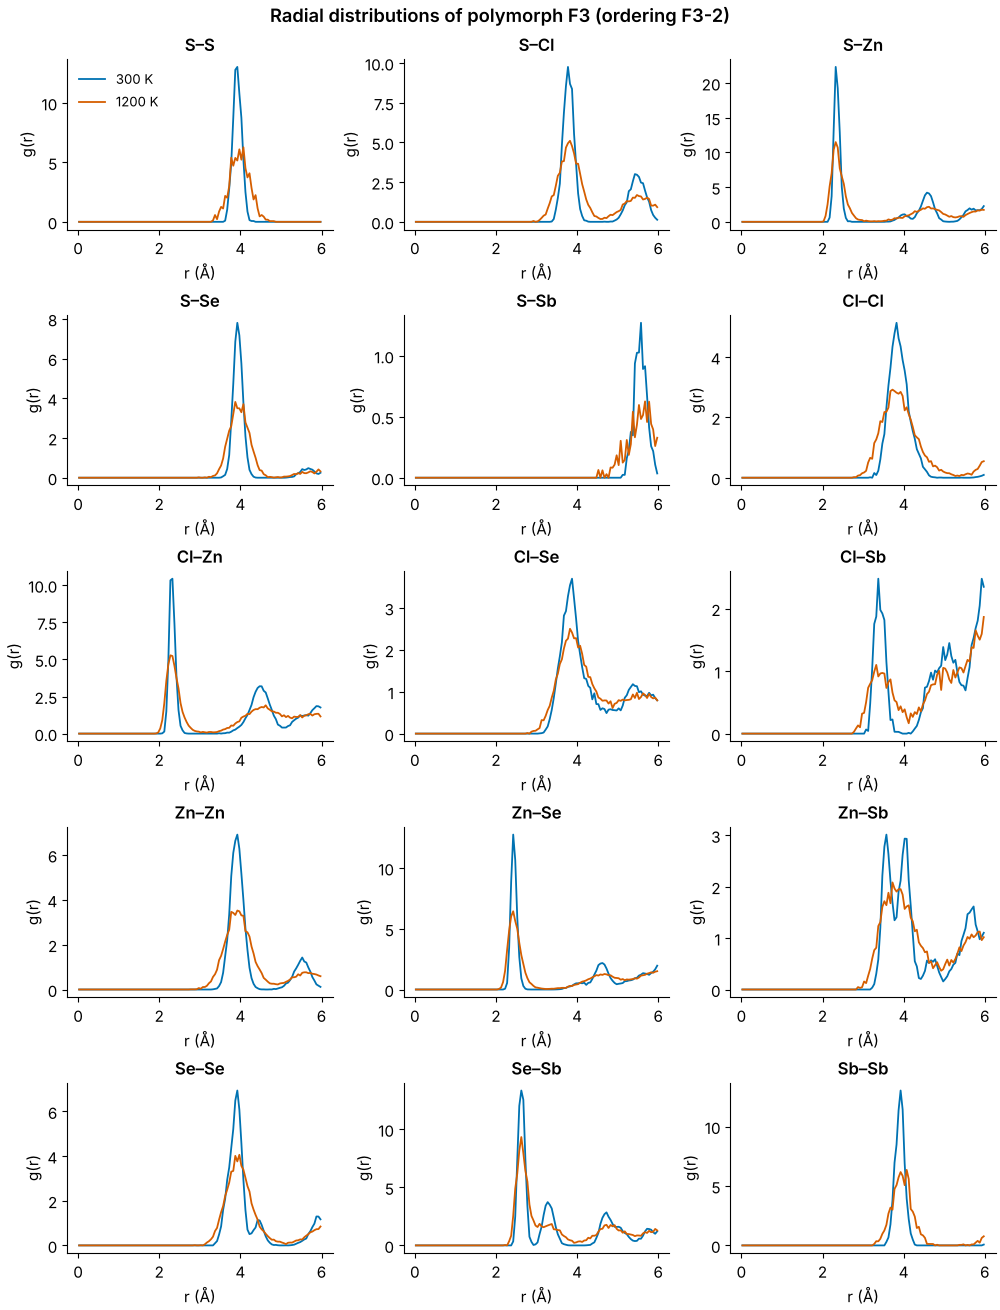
The radial distribution of each pair of elements in polymorph F3 (ordering F3-2), at 300 and 1200 K.

The number of neighbours is the integral of 4πr²ρ g(r) out to the minimum after the first peak, on the finer steps. A peak under 0.8 doesn't count, and a pair is left out unless g(r), smoothed, then falls to under 1 and under 0.6 of the peak within the range gathered.

| T (K) | Pair | Peak (Å) | Height | Minimum (Å) | Of the second round the first | Of the first round the second |
| --- | --- | --- | --- | --- | --- | --- |
| 300 | S–S | 3.93 | 13.0 | 4.50 | 2.00 | 2.00 |
| 525 | S–S | 3.98 | 10.1 | 4.55 | 2.00 | 2.00 |
| 750 | S–S | 3.88 | 8.6 | 4.65 | 2.00 | 2.00 |
| 975 | S–S | 3.98 | 7.7 | 4.80 | 2.00 | 2.00 |
| 1200 | S–S | 4.08 | 6.3 | 5.00 | 2.00 | 2.00 |
| 300 | S–Cl | 3.78 | 9.8 | 4.45 | 5.00 | 1.67 |
| 525 | S–Cl | 3.83 | 7.4 | 4.60 | 5.00 | 1.67 |
| 750 | S–Cl | 3.78 | 6.9 | 4.60 | 5.00 | 1.67 |
| 975 | S–Cl | 3.88 | 5.9 | 4.60 | 5.02 | 1.67 |
| 1200 | S–Cl | 3.83 | 5.1 | 4.65 | 5.04 | 1.68 |
| 300 | S–Zn | 2.33 | 22.3 | 2.85 | 4.00 | 0.80 |
| 525 | S–Zn | 2.33 | 16.6 | 3.10 | 4.00 | 0.80 |
| 750 | S–Zn | 2.33 | 14.4 | 3.25 | 4.00 | 0.80 |
| 975 | S–Zn | 2.33 | 13.0 | 3.30 | 4.00 | 0.80 |
| 1200 | S–Zn | 2.33 | 11.5 | 3.25 | 3.99 | 0.80 |
| 300 | S–Se | 3.93 | 7.8 | 4.55 | 5.00 | 1.25 |
| 525 | S–Se | 3.93 | 6.0 | 4.75 | 5.00 | 1.25 |
| 750 | S–Se | 3.98 | 4.8 | 4.85 | 5.00 | 1.25 |
| 975 | S–Se | 4.03 | 4.3 | 4.90 | 5.01 | 1.25 |
| 1200 | S–Se | 3.88 | 3.8 | 4.90 | 5.01 | 1.25 |
| 300 | Cl–Cl | 3.83 | 5.1 | 5.10 | 4.67 | 4.67 |
| 525 | Cl–Cl | 3.83 | 4.1 | 5.40 | 4.67 | 4.67 |
| 750 | Cl–Cl | 3.83 | 3.9 | 5.45 | 4.67 | 4.67 |
| 975 | Cl–Cl | 3.88 | 3.4 | 5.40 | 4.67 | 4.67 |
| 1200 | Cl–Cl | 3.73 | 2.9 | 5.35 | 4.66 | 4.66 |
| 300 | Cl–Zn | 2.33 | 10.4 | 2.85 | 2.00 | 1.20 |
| 525 | Cl–Zn | 2.27 | 8.2 | 3.20 | 2.00 | 1.20 |
| 750 | Cl–Zn | 2.33 | 7.3 | 3.20 | 2.00 | 1.20 |
| 975 | Cl–Zn | 2.27 | 6.5 | 3.20 | 2.00 | 1.20 |
| 1200 | Cl–Zn | 2.27 | 5.3 | 3.15 | 1.99 | 1.19 |
| 300 | Cl–Se | 3.88 | 3.7 | 4.75 | 5.26 | 3.95 |
| 525 | Cl–Se | 3.83 | 3.3 | 4.90 | 5.54 | 4.15 |
| 750 | Cl–Se | 3.83 | 2.9 | 5.00 | 5.67 | 4.26 |
| 975 | Cl–Se | 3.78 | 2.6 | 4.90 | 5.30 | 3.98 |
| 1200 | Cl–Se | 3.83 | 2.5 | 4.90 | 5.35 | 4.01 |
| 300 | Cl–Sb | 3.38 | 2.5 | 4.10 | 0.33 | 1.00 |
| 525 | Cl–Sb | 3.43 | 1.9 | 4.05 | 0.33 | 1.00 |
| 750 | Cl–Sb | 3.43 | 1.5 | 4.10 | 0.33 | 1.00 |
| 975 | Cl–Sb | 3.43 | 1.3 | 4.10 | 0.33 | 0.99 |
| 1200 | Cl–Sb | 3.33 | 1.1 | 4.15 | 0.34 | 1.01 |
| 300 | Zn–Zn | 3.93 | 6.9 | 4.70 | 7.60 | 7.60 |
| 525 | Zn–Zn | 3.88 | 5.5 | 4.75 | 7.60 | 7.60 |
| 750 | Zn–Zn | 3.88 | 4.8 | 4.80 | 7.62 | 7.62 |
| 975 | Zn–Zn | 3.93 | 4.1 | 4.85 | 7.63 | 7.63 |
| 1200 | Zn–Zn | 3.93 | 3.5 | 4.90 | 7.69 | 7.69 |
| 300 | Zn–Se | 2.43 | 12.7 | 3.00 | 2.00 | 2.50 |
| 525 | Zn–Se | 2.43 | 9.3 | 3.15 | 2.00 | 2.50 |
| 750 | Zn–Se | 2.43 | 8.4 | 3.20 | 2.00 | 2.50 |
| 975 | Zn–Se | 2.43 | 7.4 | 3.30 | 2.00 | 2.50 |
| 1200 | Zn–Se | 2.43 | 6.4 | 3.30 | 2.00 | 2.51 |
| 525 | Zn–Sb | 3.62 | 2.3 | 5.00 | 1.19 | 5.96 |
| 750 | Zn–Sb | 3.88 | 2.2 | 5.05 | 1.21 | 6.03 |
| 975 | Zn–Sb | 3.73 | 2.1 | 5.00 | 1.17 | 5.87 |
| 1200 | Zn–Sb | 3.73 | 2.1 | 4.95 | 1.17 | 5.85 |
| 300 | Se–Se | 3.93 | 6.9 | 5.10 | 6.50 | 6.50 |
| 525 | Se–Se | 3.93 | 5.4 | 5.10 | 6.51 | 6.51 |
| 750 | Se–Se | 3.88 | 4.9 | 5.10 | 6.49 | 6.49 |
| 975 | Se–Se | 3.93 | 4.3 | 5.15 | 6.51 | 6.51 |
| 1200 | Se–Se | 3.98 | 4.1 | 5.15 | 6.51 | 6.51 |
| 300 | Se–Sb | 2.62 | 13.3 | 2.95 | 0.75 | 3.00 |
| 525 | Se–Sb | 2.62 | 11.6 | 3.00 | 0.76 | 3.04 |
| 975 | Se–Sb | 2.62 | 9.2 | 4.05 | 1.24 | 4.98 |
| 1200 | Se–Sb | 2.62 | 9.3 | 4.00 | 1.23 | 4.91 |
| 300 | Sb–Sb | 3.93 | 13.0 | 4.45 | 2.00 | 2.00 |
| 525 | Sb–Sb | 3.88 | 9.1 | 4.60 | 2.00 | 2.00 |
| 750 | Sb–Sb | 3.88 | 7.7 | 4.80 | 2.00 | 2.00 |
| 975 | Sb–Sb | 3.98 | 7.4 | 4.90 | 2.00 | 2.00 |
| 1200 | Sb–Sb | 4.08 | 6.4 | 5.00 | 2.00 | 2.00 |

#### Vibrational spectra

Each element's spectrum is the power of the Fourier transform of its velocities, in overlapping windows of 4 ps, with the frequencies corrected for the time step. For comparison the 756 harmonic modes of the same box were found at 0 K by finite displacements, up to 9.9 THz, and none is imaginary beyond 0.3i THz. The difference between the two is from expansion and anharmonic motion.

The spectrum of S in 1/THz, smoothed by a Gaussian of σ = 0.15 THz, up to 11.4 THz and without the empty rows:

| THz | Harmonic | 300 K | 525 K | 750 K | 975 K | 1200 K |
| --- | --- | --- | --- | --- | --- | --- |
| 0.12 | 0.004 | 0.000 | 0.000 | 0.000 | 0.000 | 0.000 |
| 0.38 | 0.001 | 0.001 | 0.001 | 0.002 | 0.003 | 0.003 |
| 0.62 | 0.006 | 0.006 | 0.007 | 0.007 | 0.010 | 0.010 |
| 0.88 | 0.015 | 0.012 | 0.013 | 0.013 | 0.018 | 0.018 |
| 1.12 | 0.019 | 0.020 | 0.019 | 0.019 | 0.023 | 0.024 |
| 1.38 | 0.028 | 0.033 | 0.030 | 0.029 | 0.032 | 0.033 |
| 1.62 | 0.043 | 0.049 | 0.050 | 0.048 | 0.046 | 0.049 |
| 1.88 | 0.054 | 0.061 | 0.068 | 0.064 | 0.063 | 0.065 |
| 2.12 | 0.070 | 0.069 | 0.077 | 0.068 | 0.075 | 0.067 |
| 2.38 | 0.085 | 0.068 | 0.080 | 0.067 | 0.075 | 0.060 |
| 2.62 | 0.076 | 0.061 | 0.070 | 0.058 | 0.060 | 0.051 |
| 2.88 | 0.062 | 0.052 | 0.049 | 0.044 | 0.040 | 0.039 |
| 3.12 | 0.044 | 0.037 | 0.031 | 0.029 | 0.027 | 0.029 |
| 3.38 | 0.022 | 0.018 | 0.018 | 0.018 | 0.022 | 0.025 |
| 3.62 | 0.006 | 0.009 | 0.011 | 0.014 | 0.021 | 0.024 |
| 3.88 | 0.006 | 0.008 | 0.011 | 0.014 | 0.021 | 0.025 |
| 4.12 | 0.006 | 0.010 | 0.012 | 0.016 | 0.022 | 0.026 |
| 4.38 | 0.007 | 0.012 | 0.014 | 0.018 | 0.024 | 0.027 |
| 4.62 | 0.011 | 0.015 | 0.016 | 0.019 | 0.024 | 0.029 |
| 4.88 | 0.013 | 0.015 | 0.018 | 0.020 | 0.023 | 0.032 |
| 5.12 | 0.013 | 0.014 | 0.018 | 0.021 | 0.024 | 0.033 |
| 5.38 | 0.014 | 0.012 | 0.016 | 0.022 | 0.028 | 0.034 |
| 5.62 | 0.008 | 0.010 | 0.015 | 0.023 | 0.033 | 0.037 |
| 5.88 | 0.006 | 0.011 | 0.018 | 0.026 | 0.036 | 0.041 |
| 6.12 | 0.008 | 0.014 | 0.024 | 0.030 | 0.039 | 0.047 |
| 6.38 | 0.015 | 0.019 | 0.030 | 0.036 | 0.044 | 0.054 |
| 6.62 | 0.013 | 0.022 | 0.033 | 0.042 | 0.050 | 0.064 |
| 6.88 | 0.014 | 0.024 | 0.035 | 0.046 | 0.059 | 0.078 |
| 7.12 | 0.017 | 0.024 | 0.038 | 0.053 | 0.067 | 0.090 |
| 7.38 | 0.017 | 0.028 | 0.046 | 0.065 | 0.084 | 0.110 |
| 7.62 | 0.011 | 0.041 | 0.058 | 0.086 | 0.116 | 0.139 |
| 7.88 | 0.025 | 0.052 | 0.078 | 0.119 | 0.154 | 0.179 |
| 8.12 | 0.036 | 0.069 | 0.118 | 0.173 | 0.217 | 0.234 |
| 8.38 | 0.045 | 0.118 | 0.209 | 0.271 | 0.307 | 0.286 |
| 8.62 | 0.107 | 0.242 | 0.371 | 0.401 | 0.394 | 0.324 |
| 8.88 | 0.271 | 0.463 | 0.526 | 0.479 | 0.415 | 0.337 |
| 9.12 | 0.665 | 0.632 | 0.550 | 0.456 | 0.351 | 0.299 |
| 9.38 | 0.774 | 0.649 | 0.454 | 0.361 | 0.261 | 0.235 |
| 9.62 | 0.653 | 0.515 | 0.308 | 0.237 | 0.179 | 0.167 |
| 9.88 | 0.548 | 0.267 | 0.161 | 0.131 | 0.114 | 0.112 |
| 10.12 | 0.156 | 0.083 | 0.074 | 0.070 | 0.074 | 0.079 |
| 10.38 | 0.004 | 0.027 | 0.040 | 0.045 | 0.050 | 0.058 |
| 10.62 | 0.000 | 0.014 | 0.027 | 0.033 | 0.036 | 0.043 |
| 10.88 | 0.000 | 0.010 | 0.020 | 0.027 | 0.030 | 0.034 |
| 11.12 | 0.000 | 0.009 | 0.017 | 0.022 | 0.026 | 0.029 |
| 11.38 | 0.000 | 0.008 | 0.014 | 0.019 | 0.021 | 0.025 |

The spectrum of Cl in 1/THz, smoothed by a Gaussian of σ = 0.15 THz, up to 11.4 THz and without the empty rows:

| THz | Harmonic | 300 K | 525 K | 750 K | 975 K | 1200 K |
| --- | --- | --- | --- | --- | --- | --- |
| 0.12 | 0.004 | 0.000 | 0.000 | 0.000 | 0.001 | 0.001 |
| 0.38 | 0.001 | 0.002 | 0.003 | 0.003 | 0.004 | 0.005 |
| 0.62 | 0.010 | 0.011 | 0.011 | 0.012 | 0.017 | 0.019 |
| 0.88 | 0.029 | 0.025 | 0.024 | 0.027 | 0.037 | 0.042 |
| 1.12 | 0.060 | 0.055 | 0.049 | 0.050 | 0.068 | 0.070 |
| 1.38 | 0.121 | 0.121 | 0.096 | 0.090 | 0.117 | 0.105 |
| 1.62 | 0.213 | 0.204 | 0.166 | 0.156 | 0.165 | 0.152 |
| 1.88 | 0.247 | 0.239 | 0.207 | 0.204 | 0.188 | 0.186 |
| 2.12 | 0.219 | 0.216 | 0.203 | 0.207 | 0.201 | 0.192 |
| 2.38 | 0.197 | 0.187 | 0.194 | 0.196 | 0.206 | 0.198 |
| 2.62 | 0.179 | 0.186 | 0.198 | 0.201 | 0.207 | 0.201 |
| 2.88 | 0.216 | 0.219 | 0.213 | 0.216 | 0.204 | 0.188 |
| 3.12 | 0.228 | 0.203 | 0.201 | 0.194 | 0.170 | 0.170 |
| 3.38 | 0.126 | 0.126 | 0.149 | 0.140 | 0.129 | 0.149 |
| 3.62 | 0.066 | 0.081 | 0.108 | 0.102 | 0.102 | 0.126 |
| 3.88 | 0.063 | 0.064 | 0.077 | 0.074 | 0.083 | 0.107 |
| 4.12 | 0.025 | 0.041 | 0.047 | 0.055 | 0.070 | 0.090 |
| 4.38 | 0.012 | 0.027 | 0.037 | 0.049 | 0.065 | 0.082 |
| 4.62 | 0.015 | 0.026 | 0.037 | 0.049 | 0.064 | 0.080 |
| 4.88 | 0.015 | 0.026 | 0.039 | 0.053 | 0.065 | 0.078 |
| 5.12 | 0.017 | 0.029 | 0.040 | 0.058 | 0.072 | 0.079 |
| 5.38 | 0.022 | 0.030 | 0.040 | 0.062 | 0.082 | 0.082 |
| 5.62 | 0.013 | 0.029 | 0.046 | 0.072 | 0.090 | 0.088 |
| 5.88 | 0.012 | 0.039 | 0.062 | 0.086 | 0.095 | 0.093 |
| 6.12 | 0.026 | 0.061 | 0.087 | 0.100 | 0.099 | 0.098 |
| 6.38 | 0.063 | 0.086 | 0.111 | 0.114 | 0.108 | 0.110 |
| 6.62 | 0.086 | 0.121 | 0.132 | 0.130 | 0.120 | 0.123 |
| 6.88 | 0.140 | 0.150 | 0.149 | 0.141 | 0.131 | 0.125 |
| 7.12 | 0.169 | 0.155 | 0.165 | 0.149 | 0.138 | 0.123 |
| 7.38 | 0.166 | 0.165 | 0.180 | 0.160 | 0.146 | 0.121 |
| 7.62 | 0.175 | 0.201 | 0.188 | 0.173 | 0.144 | 0.112 |
| 7.88 | 0.185 | 0.213 | 0.182 | 0.170 | 0.123 | 0.097 |
| 8.12 | 0.229 | 0.196 | 0.160 | 0.131 | 0.094 | 0.082 |
| 8.38 | 0.232 | 0.169 | 0.116 | 0.083 | 0.070 | 0.066 |
| 8.62 | 0.240 | 0.107 | 0.070 | 0.054 | 0.056 | 0.054 |
| 8.88 | 0.095 | 0.050 | 0.042 | 0.039 | 0.046 | 0.045 |
| 9.12 | 0.028 | 0.032 | 0.031 | 0.031 | 0.035 | 0.036 |
| 9.38 | 0.022 | 0.027 | 0.025 | 0.025 | 0.026 | 0.029 |
| 9.62 | 0.018 | 0.019 | 0.018 | 0.020 | 0.021 | 0.025 |
| 9.88 | 0.010 | 0.011 | 0.012 | 0.015 | 0.016 | 0.020 |
| 10.12 | 0.002 | 0.006 | 0.009 | 0.011 | 0.013 | 0.016 |
| 10.38 | 0.000 | 0.004 | 0.007 | 0.009 | 0.010 | 0.013 |
| 10.62 | 0.000 | 0.003 | 0.006 | 0.007 | 0.009 | 0.011 |
| 10.88 | 0.000 | 0.003 | 0.004 | 0.006 | 0.007 | 0.010 |
| 11.12 | 0.000 | 0.002 | 0.003 | 0.005 | 0.006 | 0.008 |
| 11.38 | 0.000 | 0.002 | 0.003 | 0.004 | 0.006 | 0.007 |

The spectrum of Zn in 1/THz, smoothed by a Gaussian of σ = 0.15 THz, up to 11.4 THz and without the empty rows:

| THz | Harmonic | 300 K | 525 K | 750 K | 975 K | 1200 K |
| --- | --- | --- | --- | --- | --- | --- |
| 0.12 | 0.008 | 0.000 | 0.000 | 0.001 | 0.001 | 0.002 |
| 0.38 | 0.002 | 0.004 | 0.004 | 0.005 | 0.008 | 0.011 |
| 0.62 | 0.017 | 0.018 | 0.019 | 0.022 | 0.031 | 0.037 |
| 0.88 | 0.043 | 0.037 | 0.040 | 0.046 | 0.059 | 0.074 |
| 1.12 | 0.067 | 0.069 | 0.069 | 0.080 | 0.092 | 0.114 |
| 1.38 | 0.110 | 0.125 | 0.114 | 0.124 | 0.144 | 0.161 |
| 1.62 | 0.160 | 0.188 | 0.180 | 0.192 | 0.207 | 0.222 |
| 1.88 | 0.204 | 0.230 | 0.241 | 0.254 | 0.258 | 0.272 |
| 2.12 | 0.253 | 0.240 | 0.260 | 0.267 | 0.280 | 0.278 |
| 2.38 | 0.256 | 0.230 | 0.260 | 0.252 | 0.275 | 0.260 |
| 2.62 | 0.234 | 0.226 | 0.254 | 0.246 | 0.254 | 0.232 |
| 2.88 | 0.240 | 0.229 | 0.223 | 0.227 | 0.206 | 0.179 |
| 3.12 | 0.195 | 0.185 | 0.159 | 0.163 | 0.137 | 0.124 |
| 3.38 | 0.114 | 0.107 | 0.097 | 0.102 | 0.094 | 0.096 |
| 3.62 | 0.060 | 0.066 | 0.071 | 0.076 | 0.078 | 0.085 |
| 3.88 | 0.057 | 0.055 | 0.058 | 0.063 | 0.071 | 0.081 |
| 4.12 | 0.031 | 0.046 | 0.050 | 0.062 | 0.072 | 0.083 |
| 4.38 | 0.031 | 0.051 | 0.056 | 0.070 | 0.082 | 0.089 |
| 4.62 | 0.054 | 0.062 | 0.069 | 0.078 | 0.091 | 0.096 |
| 4.88 | 0.055 | 0.070 | 0.090 | 0.092 | 0.098 | 0.101 |
| 5.12 | 0.073 | 0.087 | 0.109 | 0.105 | 0.104 | 0.104 |
| 5.38 | 0.111 | 0.103 | 0.116 | 0.111 | 0.109 | 0.105 |
| 5.62 | 0.110 | 0.114 | 0.115 | 0.112 | 0.113 | 0.105 |
| 5.88 | 0.124 | 0.121 | 0.118 | 0.116 | 0.119 | 0.109 |
| 6.12 | 0.099 | 0.123 | 0.134 | 0.130 | 0.122 | 0.111 |
| 6.38 | 0.111 | 0.140 | 0.151 | 0.144 | 0.118 | 0.106 |
| 6.62 | 0.143 | 0.175 | 0.159 | 0.137 | 0.109 | 0.097 |
| 6.88 | 0.193 | 0.190 | 0.145 | 0.113 | 0.096 | 0.085 |
| 7.12 | 0.220 | 0.150 | 0.115 | 0.091 | 0.081 | 0.072 |
| 7.38 | 0.146 | 0.099 | 0.090 | 0.077 | 0.070 | 0.061 |
| 7.62 | 0.087 | 0.083 | 0.072 | 0.067 | 0.059 | 0.052 |
| 7.88 | 0.066 | 0.073 | 0.058 | 0.056 | 0.048 | 0.045 |
| 8.12 | 0.071 | 0.053 | 0.046 | 0.044 | 0.039 | 0.040 |
| 8.38 | 0.051 | 0.039 | 0.036 | 0.035 | 0.034 | 0.036 |
| 8.62 | 0.047 | 0.031 | 0.031 | 0.032 | 0.032 | 0.034 |
| 8.88 | 0.027 | 0.029 | 0.030 | 0.031 | 0.030 | 0.031 |
| 9.12 | 0.030 | 0.031 | 0.029 | 0.029 | 0.026 | 0.027 |
| 9.38 | 0.032 | 0.031 | 0.025 | 0.025 | 0.021 | 0.024 |
| 9.62 | 0.028 | 0.026 | 0.018 | 0.019 | 0.017 | 0.019 |
| 9.88 | 0.024 | 0.015 | 0.012 | 0.013 | 0.013 | 0.015 |
| 10.12 | 0.006 | 0.007 | 0.008 | 0.010 | 0.011 | 0.013 |
| 10.38 | 0.000 | 0.004 | 0.006 | 0.008 | 0.009 | 0.011 |
| 10.62 | 0.000 | 0.003 | 0.005 | 0.007 | 0.008 | 0.010 |
| 10.88 | 0.000 | 0.003 | 0.005 | 0.006 | 0.007 | 0.009 |
| 11.12 | 0.000 | 0.002 | 0.004 | 0.006 | 0.006 | 0.008 |
| 11.38 | 0.000 | 0.002 | 0.004 | 0.005 | 0.006 | 0.007 |

The spectrum of Se in 1/THz, smoothed by a Gaussian of σ = 0.15 THz, up to 11.4 THz and without the empty rows:

| THz | Harmonic | 300 K | 525 K | 750 K | 975 K | 1200 K |
| --- | --- | --- | --- | --- | --- | --- |
| 0.12 | 0.010 | 0.001 | 0.001 | 0.001 | 0.001 | 0.002 |
| 0.38 | 0.003 | 0.007 | 0.007 | 0.008 | 0.011 | 0.013 |
| 0.62 | 0.028 | 0.027 | 0.029 | 0.034 | 0.046 | 0.047 |
| 0.88 | 0.065 | 0.051 | 0.060 | 0.070 | 0.085 | 0.089 |
| 1.12 | 0.095 | 0.083 | 0.093 | 0.113 | 0.118 | 0.125 |
| 1.38 | 0.136 | 0.132 | 0.125 | 0.149 | 0.148 | 0.150 |
| 1.62 | 0.149 | 0.174 | 0.162 | 0.180 | 0.174 | 0.173 |
| 1.88 | 0.173 | 0.190 | 0.191 | 0.203 | 0.186 | 0.191 |
| 2.12 | 0.181 | 0.173 | 0.187 | 0.187 | 0.179 | 0.188 |
| 2.38 | 0.170 | 0.155 | 0.181 | 0.165 | 0.180 | 0.176 |
| 2.62 | 0.167 | 0.153 | 0.183 | 0.166 | 0.178 | 0.156 |
| 2.88 | 0.168 | 0.154 | 0.158 | 0.152 | 0.143 | 0.123 |
| 3.12 | 0.133 | 0.122 | 0.106 | 0.103 | 0.091 | 0.088 |
| 3.38 | 0.089 | 0.065 | 0.061 | 0.060 | 0.061 | 0.070 |
| 3.62 | 0.021 | 0.030 | 0.039 | 0.046 | 0.056 | 0.068 |
| 3.88 | 0.012 | 0.027 | 0.038 | 0.052 | 0.067 | 0.079 |
| 4.12 | 0.025 | 0.046 | 0.056 | 0.071 | 0.085 | 0.099 |
| 4.38 | 0.056 | 0.079 | 0.082 | 0.093 | 0.110 | 0.118 |
| 4.62 | 0.111 | 0.099 | 0.101 | 0.115 | 0.133 | 0.140 |
| 4.88 | 0.075 | 0.111 | 0.124 | 0.139 | 0.145 | 0.158 |
| 5.12 | 0.138 | 0.132 | 0.143 | 0.150 | 0.157 | 0.165 |
| 5.38 | 0.144 | 0.137 | 0.154 | 0.160 | 0.175 | 0.176 |
| 5.62 | 0.116 | 0.161 | 0.180 | 0.186 | 0.200 | 0.191 |
| 5.88 | 0.181 | 0.211 | 0.218 | 0.211 | 0.215 | 0.197 |
| 6.12 | 0.203 | 0.238 | 0.243 | 0.224 | 0.207 | 0.190 |
| 6.38 | 0.250 | 0.240 | 0.240 | 0.227 | 0.193 | 0.182 |
| 6.62 | 0.234 | 0.252 | 0.229 | 0.212 | 0.179 | 0.164 |
| 6.88 | 0.254 | 0.275 | 0.214 | 0.173 | 0.144 | 0.128 |
| 7.12 | 0.306 | 0.227 | 0.156 | 0.115 | 0.092 | 0.085 |
| 7.38 | 0.202 | 0.116 | 0.081 | 0.062 | 0.054 | 0.053 |
| 7.62 | 0.058 | 0.042 | 0.038 | 0.036 | 0.034 | 0.036 |
| 7.88 | 0.011 | 0.020 | 0.023 | 0.023 | 0.024 | 0.026 |
| 8.12 | 0.008 | 0.013 | 0.015 | 0.016 | 0.018 | 0.020 |
| 8.38 | 0.006 | 0.008 | 0.011 | 0.012 | 0.014 | 0.016 |
| 8.62 | 0.004 | 0.006 | 0.008 | 0.010 | 0.011 | 0.013 |
| 8.88 | 0.002 | 0.005 | 0.007 | 0.008 | 0.009 | 0.011 |
| 9.12 | 0.003 | 0.004 | 0.006 | 0.007 | 0.007 | 0.009 |
| 9.38 | 0.003 | 0.003 | 0.005 | 0.005 | 0.006 | 0.008 |
| 9.62 | 0.001 | 0.002 | 0.004 | 0.004 | 0.006 | 0.007 |
| 9.88 | 0.001 | 0.002 | 0.003 | 0.004 | 0.005 | 0.006 |
| 10.12 | 0.000 | 0.001 | 0.003 | 0.004 | 0.005 | 0.006 |
| 10.38 | 0.000 | 0.001 | 0.003 | 0.003 | 0.004 | 0.005 |
| 10.62 | 0.000 | 0.001 | 0.003 | 0.003 | 0.004 | 0.005 |
| 10.88 | 0.000 | 0.001 | 0.003 | 0.003 | 0.004 | 0.004 |
| 11.12 | 0.000 | 0.002 | 0.003 | 0.003 | 0.004 | 0.004 |
| 11.38 | 0.000 | 0.002 | 0.002 | 0.003 | 0.003 | 0.004 |

The spectrum of Sb in 1/THz, smoothed by a Gaussian of σ = 0.15 THz, up to 11.4 THz and without the empty rows:

| THz | Harmonic | 300 K | 525 K | 750 K | 975 K | 1200 K |
| --- | --- | --- | --- | --- | --- | --- |
| 0.12 | 0.015 | 0.001 | 0.001 | 0.001 | 0.002 | 0.003 |
| 0.38 | 0.003 | 0.008 | 0.008 | 0.011 | 0.016 | 0.020 |
| 0.62 | 0.033 | 0.037 | 0.042 | 0.051 | 0.069 | 0.078 |
| 0.88 | 0.098 | 0.079 | 0.097 | 0.114 | 0.147 | 0.162 |
| 1.12 | 0.143 | 0.128 | 0.151 | 0.179 | 0.216 | 0.228 |
| 1.38 | 0.188 | 0.220 | 0.215 | 0.253 | 0.289 | 0.287 |
| 1.62 | 0.294 | 0.364 | 0.354 | 0.393 | 0.376 | 0.375 |
| 1.88 | 0.436 | 0.450 | 0.461 | 0.467 | 0.391 | 0.406 |
| 2.12 | 0.410 | 0.379 | 0.393 | 0.357 | 0.315 | 0.323 |
| 2.38 | 0.271 | 0.259 | 0.274 | 0.239 | 0.252 | 0.235 |
| 2.62 | 0.211 | 0.206 | 0.226 | 0.209 | 0.218 | 0.171 |
| 2.88 | 0.215 | 0.179 | 0.186 | 0.175 | 0.155 | 0.110 |
| 3.12 | 0.151 | 0.115 | 0.108 | 0.097 | 0.077 | 0.066 |
| 3.38 | 0.064 | 0.047 | 0.047 | 0.042 | 0.036 | 0.045 |
| 3.62 | 0.014 | 0.018 | 0.024 | 0.025 | 0.026 | 0.038 |
| 3.88 | 0.006 | 0.012 | 0.017 | 0.023 | 0.028 | 0.039 |
| 4.12 | 0.004 | 0.014 | 0.019 | 0.029 | 0.035 | 0.044 |
| 4.38 | 0.009 | 0.021 | 0.028 | 0.040 | 0.050 | 0.056 |
| 4.62 | 0.022 | 0.035 | 0.047 | 0.066 | 0.075 | 0.081 |
| 4.88 | 0.034 | 0.073 | 0.082 | 0.099 | 0.092 | 0.101 |
| 5.12 | 0.142 | 0.113 | 0.102 | 0.105 | 0.096 | 0.100 |
| 5.38 | 0.134 | 0.106 | 0.097 | 0.099 | 0.100 | 0.100 |
| 5.62 | 0.070 | 0.112 | 0.105 | 0.105 | 0.102 | 0.106 |
| 5.88 | 0.125 | 0.146 | 0.123 | 0.109 | 0.099 | 0.106 |
| 6.12 | 0.130 | 0.143 | 0.120 | 0.104 | 0.100 | 0.108 |
| 6.38 | 0.133 | 0.106 | 0.103 | 0.103 | 0.123 | 0.130 |
| 6.62 | 0.085 | 0.095 | 0.112 | 0.126 | 0.162 | 0.149 |
| 6.88 | 0.096 | 0.158 | 0.160 | 0.149 | 0.151 | 0.127 |
| 7.12 | 0.213 | 0.195 | 0.149 | 0.107 | 0.084 | 0.075 |
| 7.38 | 0.176 | 0.113 | 0.072 | 0.046 | 0.034 | 0.035 |
| 7.62 | 0.045 | 0.030 | 0.024 | 0.019 | 0.016 | 0.018 |
| 7.88 | 0.006 | 0.009 | 0.010 | 0.010 | 0.010 | 0.012 |
| 8.12 | 0.002 | 0.005 | 0.006 | 0.007 | 0.007 | 0.008 |
| 8.38 | 0.002 | 0.003 | 0.004 | 0.004 | 0.005 | 0.006 |
| 8.62 | 0.002 | 0.002 | 0.003 | 0.003 | 0.004 | 0.005 |
| 8.88 | 0.001 | 0.002 | 0.002 | 0.003 | 0.003 | 0.004 |
| 9.12 | 0.001 | 0.001 | 0.002 | 0.002 | 0.003 | 0.004 |
| 9.38 | 0.000 | 0.001 | 0.002 | 0.002 | 0.003 | 0.003 |
| 9.62 | 0.000 | 0.001 | 0.001 | 0.002 | 0.003 | 0.003 |
| 9.88 | 0.000 | 0.001 | 0.001 | 0.002 | 0.002 | 0.003 |
| 10.12 | 0.000 | 0.001 | 0.001 | 0.002 | 0.002 | 0.002 |
| 10.38 | 0.000 | 0.001 | 0.001 | 0.001 | 0.002 | 0.002 |
| 10.62 | 0.000 | 0.001 | 0.001 | 0.001 | 0.002 | 0.002 |
| 10.88 | 0.000 | 0.001 | 0.001 | 0.001 | 0.001 | 0.002 |
| 11.12 | 0.000 | 0.001 | 0.001 | 0.001 | 0.001 | 0.002 |
| 11.38 | 0.000 | 0.001 | 0.001 | 0.001 | 0.001 | 0.002 |

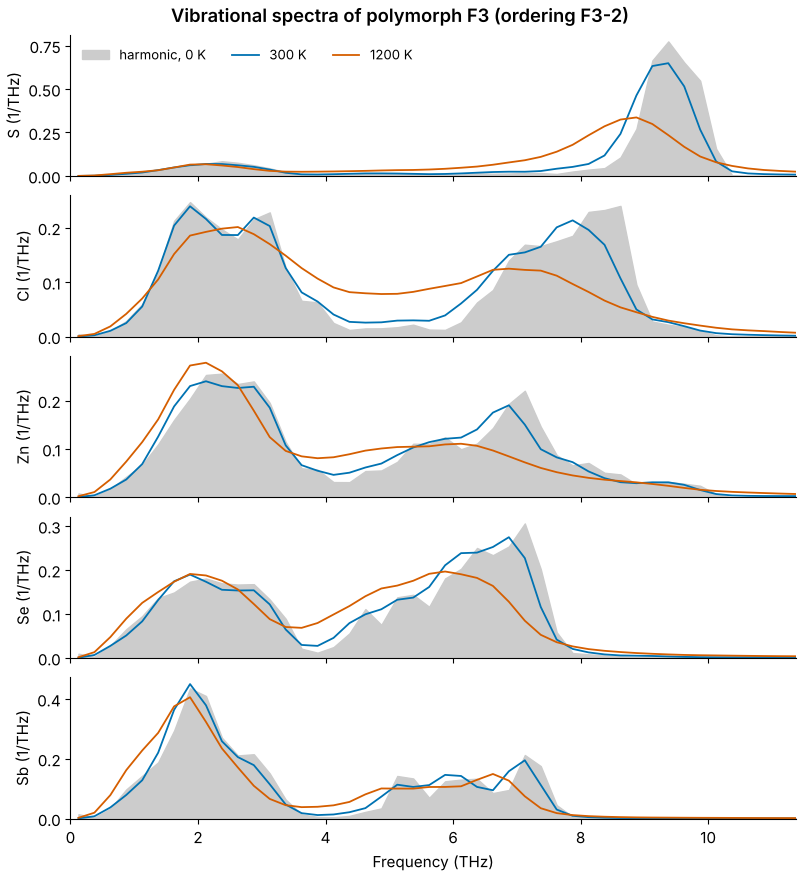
Each element's vibrational spectrum in polymorph F3 (ordering F3-2), from its velocities at 300 and 1200 K, over the harmonic spectrum of the same box at 0 K (grey). Each curve has an area of 1.

Each element's mean frequency is the first moment of its spectrum before smoothing, from 0.2 THz to a quarter above the highest harmonic mode. Broad tails count in it, so it can rise while the peaks fall. The table has it in THz, with the error from the scatter between parts of the run, and its change from the harmonic one.

| Element | Harmonic | 300 K | 525 K | 750 K | 975 K | 1200 K |
| --- | --- | --- | --- | --- | --- | --- |
| S | 8.28 | 8.15 ± 0.02 (−1.5%) | 7.92 ± 0.03 (−4.3%) | 7.86 ± 0.05 (−5.0%) | 7.65 ± 0.03 (−7.6%) | 7.57 ± 0.05 (−8.5%) |
| Cl | 5.04 | 4.94 ± 0.05 (−1.9%) | 4.92 ± 0.02 (−2.3%) | 4.87 ± 0.03 (−3.4%) | 4.74 ± 0.05 (−6.0%) | 4.71 ± 0.03 (−6.6%) |
| Zn | 4.53 | 4.47 ± 0.02 (−1.3%) | 4.37 ± 0.04 (−3.6%) | 4.27 ± 0.03 (−5.8%) | 4.13 ± 0.02 (−8.8%) | 4.07 ± 0.02 (−10.1%) |
| Se | 4.62 | 4.64 ± 0.01 (+0.4%) | 4.52 ± 0.04 (−2.1%) | 4.40 ± 0.03 (−4.8%) | 4.32 ± 0.03 (−6.5%) | 4.30 ± 0.03 (−6.9%) |
| Sb | 3.58 | 3.60 ± 0.05 (+0.5%) | 3.47 ± 0.05 (−3.1%) | 3.36 ± 0.04 (−6.1%) | 3.34 ± 0.05 (−6.6%) | 3.34 ± 0.02 (−6.8%) |

### Over the orderings

Averaged over these orderings, with their spread and their mean error in quadrature, the volume at 300 K is 24.841 ± 0.029 Å³ per atom, the volume's expansion is 44 ± 6 × 10⁻⁶/K and the heat capacity is 3.26 ± 0.05 k per atom.

## Ion migration in Zn5SbSe4SCl3, polymorph F3

Barriers to a vacancy's hops by the climbing-image nudged elastic band, and its diffusion by molecular dynamics, in a learned interatomic potential that is given the cell's charge. It asks whether any ion moves easily enough to conduct. Only single vacancies are followed. Interstitials, the cost of making a vacancy, its trapping by dopants, grain boundaries and electronic conduction are left out, and the nuclei are classical. Runs with vacancies were made only for Cl, which needn't be the most mobile ion. One hop of Cl was checked in DFT.

Polymorph F3 has several orderings. Those run were F3-1 (54%) and F3-2 (38%), with the shares that they stand for at 300 K, by which the averages are weighted. No run is long enough for the orderings to come to equilibrium, so each keeps the one that it began with unless atoms are seen to move.

### Ordering F3-1

#### The cell

The hops below are between the numbered atoms of the cell as the potential relaxed it.

Relaxed again in the learned potential, the cell has 14 atoms, with a = 3.902, b = 6.389 and c = 13.808 Å, α = 93.7°, β = 90.0° and γ = 90.0°. Its volume is 24.535 Å³ per atom, the same as in r²SCAN+rVV10. This is the smallest cell with its shortest edges, and all directions below refer to it.

(This table is printed above, under “Molecular dynamics of Zn5SbSe4SCl3, polymorph F3”.)

#### Hops of a Cl vacancy

Taking out one Cl ion leaves a cell of charge +1, by the nominal charges, and that was given to the potential. The box was 4×2×1 cells, with 112 sites and a width of 12.8 Å. All energies are differences at one charge. In Pm the cell's 3 Cl sites are of 3 kinds, with 9 distinct hops of up to 6.5 Å. All were calculated. A longer hop, or a way through another element's sites, can be easier, so the barriers below are upper bounds in that respect.

For each hop both ends were relaxed, and a band of seven images between them was relaxed with its highest image climbing to the saddle, until no nudged force was over 0.03 eV/Å. Each band follows, with the moving ion's fractional coordinates. Energies are measured from the lowest point of all the bands, which is the vacancy's lowest form and can lie between two sites. A band can settle on a ridge or fail to converge, so those that failed, and those within 0.25 eV of the highest crossing, were tried twice more from other starts. The lowest is kept.

Hop 1 takes the ion from the site of atom 4 in cell [0 −1 0] to that of atom 2. At the highest image its neighbours are Zn at 2.15, Cl at 3.32, Zn at 3.34, S at 3.70, Zn at 3.70, Se at 3.76 Å. The tries that converged had saddles at 0.731, 0.731 and 0.730 eV.

| Path (Å) | x | y | z | Energy (eV) |
| --- | --- | --- | --- | --- |
| 0.00 | 0.017 | -0.232 | 0.036 | 0.234 |
| 0.49 | 0.089 | -0.205 | 0.035 | 0.277 |
| 0.97 | 0.169 | -0.165 | 0.037 | 0.454 |
| 1.45 | 0.233 | -0.121 | 0.050 | 0.673 |
| 1.94 | 0.299 | -0.072 | 0.062 | 0.730 |
| 2.61 | 0.392 | -0.006 | 0.072 | 0.576 |
| 3.28 | 0.444 | 0.073 | 0.092 | 0.385 |
| 3.94 | 0.476 | 0.159 | 0.106 | 0.268 |
| 4.60 | 0.504 | 0.239 | 0.111 | 0.213 |

Hop 2 takes the ion from the site of atom 2 in cell [−1 0 0] to that of atom 2. At the highest image its neighbours are Zn at 2.13, Se at 3.13, Cl at 3.19, Se at 3.53, Se at 3.54, Zn at 3.56 Å. The tries that converged had saddles at 1.311, 1.312 and 1.312 eV.

| Path (Å) | x | y | z | Energy (eV) |
| --- | --- | --- | --- | --- |
| 0.00 | -0.533 | 0.256 | 0.107 | 0.233 |
| 0.66 | -0.432 | 0.286 | 0.107 | 0.502 |
| 1.30 | -0.303 | 0.317 | 0.116 | 0.964 |
| 1.93 | -0.158 | 0.339 | 0.122 | 1.215 |
| 2.56 | -0.004 | 0.347 | 0.125 | 1.311 |
| 3.20 | 0.153 | 0.339 | 0.123 | 1.221 |
| 3.84 | 0.302 | 0.317 | 0.116 | 0.969 |
| 4.49 | 0.432 | 0.286 | 0.107 | 0.504 |
| 5.15 | 0.533 | 0.256 | 0.107 | 0.233 |

Hop 3 takes the ion from the site of atom 3 in cell [−1 0 0] to that of atom 3. At the highest image its neighbours are Zn at 2.46, Zn at 2.48, S at 3.19, Se at 3.71, Zn at 3.73, Zn at 3.77 Å. The tries that converged had saddles at 0.696, 0.701 and 0.700 eV.

| Path (Å) | x | y | z | Energy (eV) |
| --- | --- | --- | --- | --- |
| 0.00 | -0.487 | 0.217 | 0.643 | 0.001 |
| 0.64 | -0.355 | 0.226 | 0.647 | 0.042 |
| 1.28 | -0.226 | 0.236 | 0.657 | 0.258 |
| 1.92 | -0.113 | 0.206 | 0.667 | 0.642 |
| 2.56 | 0.006 | 0.180 | 0.676 | 0.696 |
| 3.16 | 0.117 | 0.207 | 0.667 | 0.637 |
| 3.79 | 0.228 | 0.235 | 0.657 | 0.257 |
| 4.41 | 0.353 | 0.226 | 0.647 | 0.044 |
| 5.04 | 0.482 | 0.218 | 0.643 | 0.000 |

Hop 4 takes the ion from the site of atom 4 in cell [−1 0 0] to that of atom 4. At the highest image its neighbours are Zn at 2.29, Zn at 2.85, Zn at 3.15, Cl at 3.31, Se at 3.46, S at 3.71 Å. The tries that converged had saddles at 1.230 and 0.981 eV.

| Path (Å) | x | y | z | Energy (eV) |
| --- | --- | --- | --- | --- |
| 0.00 | -0.990 | 0.766 | 0.036 | 0.213 |
| 0.67 | -0.887 | 0.778 | 0.032 | 0.271 |
| 1.34 | -0.783 | 0.802 | 0.024 | 0.479 |
| 2.02 | -0.670 | 0.840 | 0.023 | 0.898 |
| 2.71 | -0.563 | 0.878 | 0.033 | 0.934 |
| 3.40 | -0.498 | 0.889 | 0.040 | 0.892 |
| 4.10 | -0.397 | 0.858 | 0.027 | 0.981 |
| 5.20 | -0.206 | 0.795 | 0.025 | 0.409 |
| 6.30 | -0.015 | 0.766 | 0.037 | 0.212 |

Hop 5 takes the ion from the site of atom 4 in cell [0 0 0] to that of atom 2. At the highest image its neighbours are Zn at 2.26, Zn at 2.89, S at 3.30, Cl at 3.52, Cl at 3.59, Se at 3.65 Å. The tries that converged had saddles at 1.133, 1.133 and 1.133 eV.

| Path (Å) | x | y | z | Energy (eV) |
| --- | --- | --- | --- | --- |
| 0.00 | 0.000 | 0.768 | 0.037 | 0.235 |
| 0.70 | 0.040 | 0.737 | 0.038 | 0.382 |
| 1.41 | 0.063 | 0.657 | 0.040 | 1.019 |
| 2.13 | 0.086 | 0.572 | 0.042 | 1.046 |
| 2.86 | 0.180 | 0.516 | 0.042 | 1.022 |
| 3.60 | 0.297 | 0.448 | 0.050 | 1.133 |
| 4.36 | 0.397 | 0.378 | 0.066 | 0.887 |
| 5.13 | 0.476 | 0.306 | 0.084 | 0.327 |
| 5.90 | 0.497 | 0.249 | 0.104 | 0.212 |

Hop 6 takes the ion from the site of atom 3 in cell [0 0 −1] to that of atom 2. At the highest image its neighbours are Zn at 2.32, Zn at 2.33, Zn at 2.41, S at 2.92, S at 2.92, Se at 3.01 Å.

| Path (Å) | x | y | z | Energy (eV) |
| --- | --- | --- | --- | --- |
| 0.00 | 0.501 | 0.218 | -0.353 | 0.233 |
| 1.67 | 0.567 | 0.293 | -0.298 | 1.116 |
| 3.34 | 0.584 | 0.382 | -0.222 | 3.105 |
| 5.01 | 0.517 | 0.458 | -0.121 | 4.171 |
| 6.13 | 0.518 | 0.488 | -0.065 | 3.811 |
| 7.25 | 0.509 | 0.493 | -0.022 | 2.926 |
| 8.36 | 0.483 | 0.402 | 0.016 | 2.031 |
| 9.48 | 0.496 | 0.308 | 0.054 | 0.494 |
| 10.58 | 0.500 | 0.256 | 0.100 | 0.002 |

Hop 7 takes the ion from the site of atom 2 in cell [0 −1 0] to that of atom 2. At the highest image its neighbours are Zn at 2.43, Zn at 2.52, Cl at 3.05, Cl at 3.05, Se at 3.18, Zn at 3.22 Å.

| Path (Å) | x | y | z | Energy (eV) |
| --- | --- | --- | --- | --- |
| 0.00 | 0.500 | -0.744 | 0.104 | 0.233 |
| 1.20 | 0.509 | -0.658 | 0.068 | 0.701 |
| 2.40 | 0.559 | -0.538 | 0.037 | 2.178 |
| 3.59 | 0.508 | -0.402 | 0.020 | 2.743 |
| 4.78 | 0.519 | -0.241 | 0.010 | 3.056 |
| 5.89 | 0.521 | -0.106 | 0.032 | 2.107 |
| 6.99 | 0.503 | 0.014 | 0.074 | 0.975 |
| 8.10 | 0.501 | 0.146 | 0.102 | 0.421 |
| 9.20 | 0.500 | 0.256 | 0.104 | 0.234 |

Hop 8 takes the ion from the site of atom 3 in cell [0 −1 0] to that of atom 3. At the highest image its neighbours are Zn at 2.18, Zn at 2.99, Zn at 3.09, Zn at 3.09, Se at 3.21, Se at 3.75 Å.

| Path (Å) | x | y | z | Energy (eV) |
| --- | --- | --- | --- | --- |
| 0.00 | 0.498 | -0.786 | 0.644 | 0.002 |
| 1.31 | 0.497 | -0.735 | 0.664 | 0.541 |
| 2.62 | 0.495 | -0.647 | 0.692 | 1.797 |
| 3.92 | 0.498 | -0.523 | 0.724 | 2.498 |
| 5.22 | 0.499 | -0.350 | 0.735 | 3.051 |
| 6.78 | 0.449 | -0.133 | 0.707 | 2.734 |
| 8.33 | 0.463 | 0.031 | 0.668 | 2.027 |
| 9.88 | 0.476 | 0.105 | 0.654 | 0.720 |
| 11.42 | 0.502 | 0.215 | 0.644 | 0.002 |

Hop 9 takes the ion from the site of atom 4 in cell [0 −1 0] to that of atom 4. At the highest image its neighbours are Zn at 2.13, Cl at 3.30, Se at 3.32, S at 3.53, Cl at 3.58, Zn at 3.58 Å.

| Path (Å) | x | y | z | Energy (eV) |
| --- | --- | --- | --- | --- |
| 0.00 | -0.001 | -0.242 | 0.029 | 0.211 |
| 1.82 | 0.155 | -0.139 | 0.049 | 1.369 |
| 3.63 | 0.286 | -0.002 | 0.092 | 2.893 |
| 5.44 | 0.391 | 0.153 | 0.114 | 3.248 |
| 7.24 | 0.465 | 0.295 | 0.109 | 3.054 |
| 9.03 | 0.328 | 0.479 | 0.073 | 3.300 |
| 10.95 | 0.146 | 0.619 | 0.040 | 2.543 |
| 12.86 | 0.042 | 0.691 | 0.034 | 0.877 |
| 14.77 | 0.001 | 0.758 | 0.029 | 0.211 |

A hop's forward barrier is its saddle less its start, and its backward one the saddle less its end. The last column is the furthest that any other atom ends from where it began, which is large when the hop rearranges its surroundings.

| Hop | Length (Å) | Start (eV) | Saddle (eV) | End (eV) | Forward (eV) | Back (eV) | Steps | Others move (Å) |
| --- | --- | --- | --- | --- | --- | --- | --- | --- |
| 1 | 3.73 | 0.234 | 0.730 | 0.213 | 0.496 | 0.518 | 83 | 1.17 |
| 2 | 3.90 | 0.233 | 1.311 | 0.233 | 1.078 | 1.078 | 63 | 1.09 |
| 3 | 3.90 | 0.001 | 0.696 | 0.000 | 0.695 | 0.696 | 43 | 0.59 |
| 4 | 3.90 | 0.213 | 0.981 | 0.212 | 0.769 | 0.770 | 256 | 0.86 |
| 5 | 4.00 | 0.235 | 1.133 | 0.212 | 0.898 | 0.921 | 120 | 0.82 |
| 6 | 6.35 | 0.233 | 4.171 | 0.002 | 3.937 | 4.169 | 99 | 0.61 |
| 7 | 6.39 | 0.233 | 3.056 | 0.234 | 2.823 | 2.822 | 59 | 0.64 |
| 8 | 6.39 | 0.002 | 3.051 | 0.002 | 3.049 | 3.049 | 164 | 0.60 |
| 9 | 6.39 | 0.211 | 3.300 | 0.211 | 3.089 | 3.089 | 182 | 0.88 |

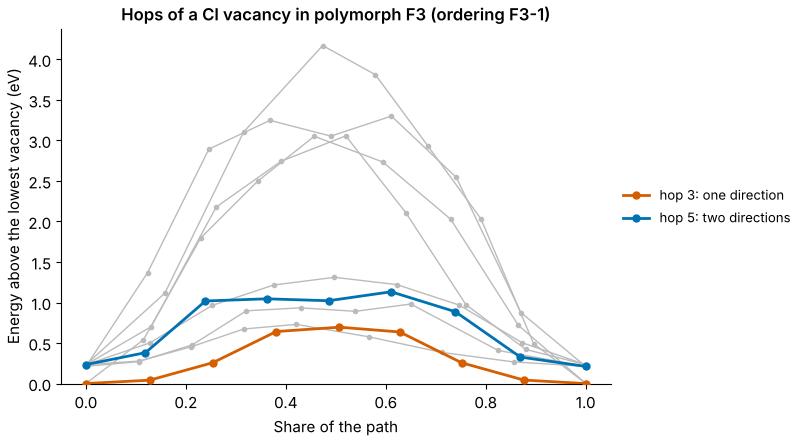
The energy along 9 hops of a Cl vacancy in polymorph F3 (ordering F3-1), with a point for each image of the band. The coloured ones are those that first open a way across the crystal.

The ends also give a vacancy's energy on each kind of site. Where the lowest and highest differ, the vacancy can relax in more than one way.

| Atoms | Lowest end (eV) | Highest end (eV) |
| --- | --- | --- |
| 3 | 0.000 | 0.002 |
| 4 | 0.211 | 0.213 |
| 2 | 0.233 | 0.235 |

An easy hop may only rattle a vacancy between two sites. So the hops and their copies under the symmetry were added in order of their saddles, until they joined a site to its own image in another cell. That saddle, measured from the lowest vacancy, is the barrier to crossing the crystal.

| Crosses | Barrier (eV) | Set by hop |
| --- | --- | --- |
| along [1 0 0] | 0.696 | 3 |
| within the (0 0 1) planes | 1.133 | 5 |

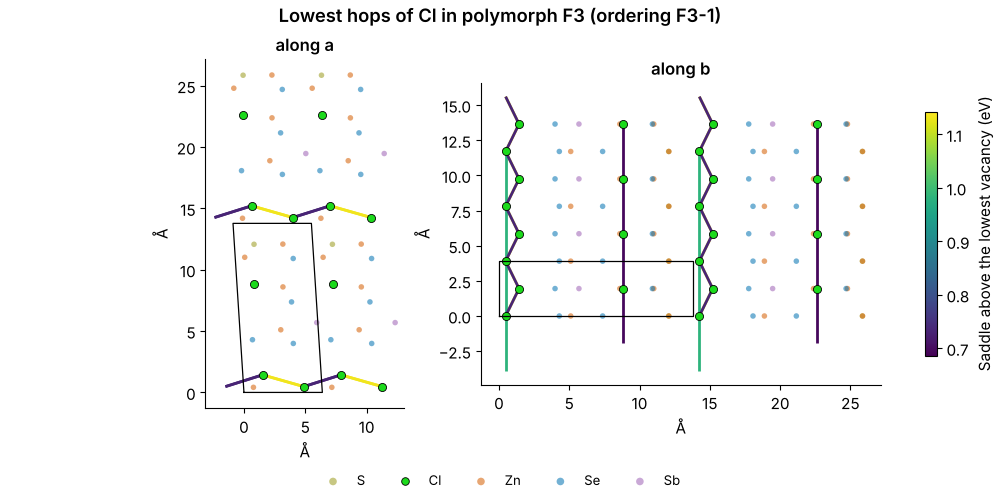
The Cl sites of polymorph F3 (ordering F3-1) (outlined) and the hops between them whose saddles lie at most 1.13 eV above the lowest vacancy, drawn as straight lines and coloured by that height. They cross the crystal within the (0 0 1) planes. The black outline is the smallest cell (a, b, c = 3.90, 6.39, 13.81 Å; α, β, γ = 94°, 90°, 90°), whose axes needn't be the conventional cell's. Hops that overlap in projection may lie at different depths.

A vacancy's strain and charge reach its images, so the limiting hop was found again in 5×3×2 cells (420 sites, 19.1 Å wide). The largest of the changes in a hop's forward barrier, its backward barrier and its saddle's height above the band's lowest point is taken as the error, or 0.01 eV if it's less.

| Hop | The band's energies in the larger box (eV) | Forward and back there (eV) | In the first box (eV) |
| --- | --- | --- | --- |
| 3 | 0.000, 0.038, 0.240, 0.616, 0.680, 0.595, 0.225, 0.037, -0.001 | 0.680, 0.681 | 0.695, 0.696 |

A Cl vacancy crosses the crystal along [1 0 0] over 0.70 ± 0.02 eV and within the (0 0 1) planes over 1.13 eV. The error is the change in the limiting hop's own barrier in a larger box,
  though a way in more directions may need an earlier row's hop too, and share its error. It leaves out any change in that hop's height above the lowest vacancy, and the potential's own error. No chain of the hops tried crosses it in the third direction.

With no vacancies put in, no diffusion of Cl through the framework was resolved in 40 ps at up to 1200 K.

#### A check in DFT

Hop 3, which sets a crossing, was found again in 2×2×1 cells (55 atoms, 7.8 Å wide). VASP then gave the energies of its lower end and its saddle in r²SCAN+rVV10, at 600 eV on a 2×2×1 mesh, with the same charge and without relaxing again. The forces that DFT finds there show how far the geometries are from its own.

| Point | Energy (eV) | Gap (eV) | Largest force (eV/Å) | Root mean square (eV/Å) | On the ion (eV/Å) |
| --- | --- | --- | --- | --- | --- |
| Lower end | -642.4731 | 1.95 | 0.172 | 0.082 | 0.031 |
| Saddle | -641.9064 | 1.56 | 0.176 | 0.088 | 0.080 |

In the potential, that box's band has energies of 0.000, 0.044, 0.091, 0.368, 0.621, 0.349, 0.089, 0.042, 0.001 eV, so its barrier is 0.621 − (0.000) = 0.621 eV. DFT's is -641.9064 − (-642.4731) = 0.567 eV.

For one limiting hop in a box of 55 atoms, r²SCAN+rVV10 gives 0.57 eV at the potential's geometries, where the potential gives 0.62. This is the hop's own barrier, from its lower end, which in the first box was 0.70 eV.

#### Hops of a Zn vacancy

Taking out one Zn ion leaves a cell of charge -2, by the nominal charges, and that was given to the potential. The box was 4×2×1 cells, with 112 sites and a width of 12.8 Å. All energies are differences at one charge. In Pm the cell's 5 Zn sites are of 5 kinds, with 26 distinct hops of up to 6.5 Å. The shortest, and any others needed to join the sites, were calculated, 20 in all. A longer hop, or a way through another element's sites, can be easier, so the barriers below are upper bounds in that respect.

For each hop both ends were relaxed, and a band of seven images between them was relaxed with its highest image climbing to the saddle, until no nudged force was over 0.03 eV/Å. Each band follows, with the moving ion's fractional coordinates. Energies are measured from the lowest point of all the bands, which is the vacancy's lowest form and can lie between two sites. A band can settle on a ridge or fail to converge, so those that failed, and those within 0.25 eV of the highest crossing, were tried twice more from other starts. The lowest is kept.

Hop 1 takes the ion from the site of atom 8 in cell [−1 0 −1] to that of atom 5. At the highest image its neighbours are S at 2.24, Cl at 2.51, Se at 2.56, S at 2.56, Cl at 2.84, Zn at 3.10 Å. The tries that converged had saddles at 0.774, 0.773 and 0.774 eV.

| Path (Å) | x | y | z | Energy (eV) |
| --- | --- | --- | --- | --- |
| 0.00 | -0.468 | 0.130 | -0.193 | 0.005 |
| 0.57 | -0.460 | 0.130 | -0.175 | 0.080 |
| 1.14 | -0.451 | 0.121 | -0.144 | 0.411 |
| 1.70 | -0.438 | 0.110 | -0.111 | 0.671 |
| 2.26 | -0.401 | 0.087 | -0.085 | 0.773 |
| 2.97 | -0.312 | 0.058 | -0.054 | 0.719 |
| 3.68 | -0.217 | 0.080 | -0.025 | 0.526 |
| 4.39 | -0.099 | 0.111 | 0.001 | 0.197 |
| 5.11 | -0.006 | 0.129 | 0.021 | 0.019 |

Hop 2 takes the ion from the site of atom 9 in cell [0 −1 −1] to that of atom 5. At the highest image its neighbours are Cl at 2.12, S at 2.28, Se at 2.85, Se at 3.02, Zn at 3.19, Cl at 3.24 Å. The tries that converged had saddles at 0.801, 0.801 and 0.800 eV.

| Path (Å) | x | y | z | Energy (eV) |
| --- | --- | --- | --- | --- |
| 0.00 | -0.001 | -0.372 | -0.111 | 0.008 |
| 0.55 | 0.001 | -0.331 | -0.104 | 0.073 |
| 1.09 | 0.002 | -0.255 | -0.097 | 0.343 |
| 1.64 | 0.003 | -0.176 | -0.090 | 0.549 |
| 2.18 | 0.010 | -0.111 | -0.074 | 0.687 |
| 2.72 | 0.029 | -0.053 | -0.051 | 0.800 |
| 3.34 | 0.036 | 0.012 | -0.019 | 0.527 |
| 3.97 | 0.006 | 0.071 | 0.011 | 0.143 |
| 4.58 | 0.000 | 0.110 | 0.028 | 0.061 |

Hop 3 takes the ion from the site of atom 9 in cell [0 0 0] to that of atom 8. At the highest image its neighbours are S at 2.17, Se at 2.36, Cl at 2.42, Zn at 3.13, S at 3.17, Se at 3.21 Å. The tries that converged had saddles at 1.016, 1.017 and 1.016 eV.

| Path (Å) | x | y | z | Energy (eV) |
| --- | --- | --- | --- | --- |
| 0.00 | 0.004 | 0.603 | 0.876 | 0.019 |
| 0.77 | 0.063 | 0.572 | 0.865 | 0.158 |
| 1.54 | 0.136 | 0.513 | 0.834 | 0.735 |
| 2.30 | 0.251 | 0.439 | 0.812 | 1.016 |
| 2.90 | 0.347 | 0.387 | 0.812 | 0.865 |
| 3.49 | 0.410 | 0.324 | 0.811 | 0.621 |
| 4.08 | 0.436 | 0.242 | 0.808 | 0.399 |
| 4.65 | 0.455 | 0.168 | 0.804 | 0.122 |
| 5.21 | 0.474 | 0.132 | 0.800 | 0.061 |

Hop 4 takes the ion from the site of atom 5 in cell [−1 0 0] to that of atom 5. At the highest image its neighbours are Cl at 2.15, Cl at 2.27, Cl at 2.35, S at 2.98, Zn at 3.47, S at 3.52 Å. The tries that converged had saddles at 0.499, 0.500 and 0.500 eV.

| Path (Å) | x | y | z | Energy (eV) |
| --- | --- | --- | --- | --- |
| 0.00 | -0.987 | 0.138 | 0.035 | 0.005 |
| 0.92 | -0.901 | 0.111 | 0.031 | 0.198 |
| 1.83 | -0.732 | 0.060 | 0.019 | 0.473 |
| 2.75 | -0.592 | 0.006 | 0.035 | 0.499 |
| 3.67 | -0.517 | -0.060 | 0.065 | 0.456 |
| 4.57 | -0.431 | -0.001 | 0.038 | 0.496 |
| 5.49 | -0.289 | 0.053 | 0.020 | 0.465 |
| 6.41 | -0.114 | 0.106 | 0.031 | 0.213 |
| 7.32 | -0.014 | 0.139 | 0.035 | 0.005 |

Hop 5 takes the ion from the site of atom 6 in cell [−1 0 0] to that of atom 6. At the highest image its neighbours are Se at 2.37, Cl at 2.42, Cl at 2.42, Se at 2.79, Se at 2.79, Zn at 3.24 Å. The tries that converged had saddles at 0.869, 0.871 and 0.870 eV.

| Path (Å) | x | y | z | Energy (eV) |
| --- | --- | --- | --- | --- |
| 0.00 | -0.483 | 0.589 | 0.621 | 0.003 |
| 0.71 | -0.415 | 0.570 | 0.626 | 0.118 |
| 1.42 | -0.270 | 0.543 | 0.641 | 0.636 |
| 2.13 | -0.117 | 0.514 | 0.654 | 0.813 |
| 2.84 | 0.000 | 0.523 | 0.661 | 0.869 |
| 3.56 | 0.118 | 0.514 | 0.654 | 0.813 |
| 4.27 | 0.272 | 0.544 | 0.641 | 0.633 |
| 4.99 | 0.417 | 0.571 | 0.626 | 0.114 |
| 5.70 | 0.485 | 0.589 | 0.621 | 0.000 |

Hop 6 takes the ion from the site of atom 7 in cell [−1 0 0] to that of atom 7. At the highest image its neighbours are Se at 2.37, Se at 2.63, Se at 2.63, Se at 2.83, Se at 2.83, Zn at 3.16 Å.

| Path (Å) | x | y | z | Energy (eV) |
| --- | --- | --- | --- | --- |
| 0.00 | -0.984 | 0.530 | 0.366 | 0.565 |
| 0.61 | -0.915 | 0.526 | 0.378 | 0.670 |
| 1.23 | -0.787 | 0.506 | 0.394 | 1.094 |
| 1.87 | -0.646 | 0.491 | 0.407 | 1.493 |
| 2.50 | -0.500 | 0.488 | 0.414 | 1.643 |
| 3.12 | -0.354 | 0.491 | 0.407 | 1.494 |
| 3.75 | -0.214 | 0.505 | 0.394 | 1.096 |
| 4.38 | -0.086 | 0.526 | 0.378 | 0.670 |
| 4.99 | -0.017 | 0.530 | 0.366 | 0.565 |

Hop 7 takes the ion from the site of atom 8 in cell [−1 0 0] to that of atom 8. At the highest image its neighbours are S at 2.22, Cl at 2.39, Cl at 2.39, Se at 2.89, Se at 2.89, Zn at 3.63 Å. The tries that converged had saddles at 0.736, 0.736 and 0.737 eV.

| Path (Å) | x | y | z | Energy (eV) |
| --- | --- | --- | --- | --- |
| 0.00 | -0.480 | 0.130 | 0.802 | 0.019 |
| 0.70 | -0.403 | 0.125 | 0.792 | 0.128 |
| 1.39 | -0.262 | 0.109 | 0.770 | 0.494 |
| 2.09 | -0.115 | 0.105 | 0.749 | 0.649 |
| 2.78 | -0.001 | 0.098 | 0.746 | 0.736 |
| 3.47 | 0.113 | 0.105 | 0.749 | 0.652 |
| 4.17 | 0.260 | 0.108 | 0.770 | 0.497 |
| 4.87 | 0.403 | 0.125 | 0.792 | 0.129 |
| 5.58 | 0.481 | 0.130 | 0.802 | 0.020 |

Hop 8 takes the ion from the site of atom 9 in cell [−1 0 0] to that of atom 9. At the highest image its neighbours are Se at 2.32, Cl at 2.36, Cl at 2.36, S at 3.01, S at 3.01, Cl at 3.53 Å. The tries that converged had saddles at 0.872, 0.873 and 0.876 eV.

| Path (Å) | x | y | z | Energy (eV) |
| --- | --- | --- | --- | --- |
| 0.00 | -0.966 | 0.627 | 0.871 | 0.061 |
| 0.69 | -0.893 | 0.625 | 0.884 | 0.177 |
| 1.38 | -0.758 | 0.617 | 0.906 | 0.560 |
| 2.06 | -0.612 | 0.622 | 0.928 | 0.777 |
| 2.73 | -0.499 | 0.632 | 0.934 | 0.872 |
| 3.40 | -0.386 | 0.622 | 0.928 | 0.775 |
| 4.09 | -0.240 | 0.617 | 0.906 | 0.559 |
| 4.77 | -0.107 | 0.625 | 0.884 | 0.178 |
| 5.46 | -0.034 | 0.627 | 0.872 | 0.061 |

Hop 9 takes the ion from the site of atom 9 in cell [0 0 −1] to that of atom 5. At the highest image its neighbours are S at 2.20, Cl at 2.22, Cl at 2.43, Se at 3.25, Cl at 3.35, Zn at 3.61 Å. The tries that converged had saddles at 0.775, 0.774 and 0.774 eV.

| Path (Å) | x | y | z | Energy (eV) |
| --- | --- | --- | --- | --- |
| 0.00 | 0.000 | 0.602 | -0.122 | 0.006 |
| 0.76 | 0.025 | 0.579 | -0.098 | 0.149 |
| 1.52 | 0.099 | 0.537 | -0.062 | 0.606 |
| 2.27 | 0.121 | 0.479 | -0.019 | 0.774 |
| 3.01 | 0.029 | 0.429 | 0.009 | 0.641 |
| 3.74 | 0.002 | 0.384 | 0.015 | 0.501 |
| 4.47 | 0.001 | 0.292 | 0.017 | 0.504 |
| 5.18 | 0.000 | 0.188 | 0.017 | 0.159 |
| 5.89 | 0.001 | 0.127 | 0.020 | 0.061 |

Hop 10 takes the ion from the site of atom 8 in cell [0 0 0] to that of atom 6. At the highest image its neighbours are Cl at 2.15, Se at 2.44, S at 2.45, Zn at 3.11, S at 3.21, Se at 3.24 Å. The tries that converged had saddles at 1.137, 1.135 and 1.134 eV.

| Path (Å) | x | y | z | Energy (eV) |
| --- | --- | --- | --- | --- |
| 0.00 | 0.500 | 0.130 | 0.788 | 0.001 |
| 0.59 | 0.502 | 0.158 | 0.784 | 0.054 |
| 1.18 | 0.497 | 0.223 | 0.779 | 0.344 |
| 1.76 | 0.487 | 0.300 | 0.771 | 0.658 |
| 2.34 | 0.445 | 0.353 | 0.754 | 0.945 |
| 2.91 | 0.381 | 0.392 | 0.730 | 1.134 |
| 3.84 | 0.388 | 0.470 | 0.680 | 0.710 |
| 4.76 | 0.488 | 0.534 | 0.643 | 0.186 |
| 5.66 | 0.500 | 0.570 | 0.625 | 0.019 |

Hop 11 takes the ion from the site of atom 9 in cell [0 −1 0] to that of atom 8. At the highest image its neighbours are S at 2.26, Se at 2.27, Cl at 2.49, Zn at 3.04, Se at 3.05, Zn at 3.30 Å. The tries that converged had saddles at 1.146, 1.147 and 1.146 eV.

| Path (Å) | x | y | z | Energy (eV) |
| --- | --- | --- | --- | --- |
| 0.00 | 0.030 | -0.373 | 0.872 | 0.020 |
| 0.67 | 0.048 | -0.327 | 0.868 | 0.120 |
| 1.33 | 0.064 | -0.239 | 0.864 | 0.480 |
| 1.98 | 0.087 | -0.150 | 0.861 | 0.718 |
| 2.63 | 0.132 | -0.092 | 0.858 | 0.999 |
| 3.28 | 0.229 | -0.038 | 0.853 | 1.146 |
| 4.03 | 0.341 | 0.027 | 0.829 | 0.833 |
| 4.80 | 0.435 | 0.078 | 0.807 | 0.210 |
| 5.58 | 0.496 | 0.104 | 0.799 | 0.060 |

Hop 12 takes the ion from the site of atom 9 in cell [0 0 0] to that of atom 6. At the highest image its neighbours are Se at 2.34, Cl at 2.43, Se at 2.57, Se at 2.71, S at 2.87, Zn at 3.04 Å. The tries that converged had saddles at 1.095, 1.094 and 1.094 eV.

| Path (Å) | x | y | z | Energy (eV) |
| --- | --- | --- | --- | --- |
| 0.00 | 0.032 | 0.626 | 0.872 | 0.000 |
| 0.69 | 0.053 | 0.617 | 0.852 | 0.091 |
| 1.38 | 0.076 | 0.585 | 0.812 | 0.558 |
| 2.07 | 0.102 | 0.552 | 0.770 | 0.925 |
| 2.76 | 0.119 | 0.562 | 0.726 | 1.094 |
| 3.50 | 0.200 | 0.567 | 0.688 | 1.027 |
| 4.23 | 0.306 | 0.575 | 0.665 | 0.721 |
| 4.95 | 0.434 | 0.594 | 0.643 | 0.194 |
| 5.68 | 0.499 | 0.601 | 0.634 | 0.060 |

Hop 13 takes the ion from the site of atom 7 in cell [0 0 0] to that of atom 6. At the highest image its neighbours are Se at 2.36, Cl at 2.37, Se at 2.45, Se at 3.01, Zn at 3.60, Se at 3.60 Å. The tries that converged had saddles at 1.068, 1.109 and 1.072 eV.

| Path (Å) | x | y | z | Energy (eV) |
| --- | --- | --- | --- | --- |
| 0.00 | -0.003 | 0.523 | 0.370 | 0.002 |
| 1.23 | 0.087 | 0.529 | 0.413 | 0.304 |
| 2.47 | 0.293 | 0.513 | 0.463 | 0.917 |
| 3.70 | 0.370 | 0.489 | 0.538 | 1.068 |
| 4.23 | 0.412 | 0.520 | 0.567 | 0.942 |
| 4.77 | 0.448 | 0.555 | 0.595 | 0.720 |
| 5.31 | 0.476 | 0.584 | 0.614 | 0.599 |
| 5.86 | 0.485 | 0.594 | 0.619 | 0.586 |
| 6.41 | 0.480 | 0.598 | 0.621 | 0.566 |

Hop 14 takes the ion from the site of atom 8 in cell [0 1 0] to that of atom 6. At the highest image its neighbours are Cl at 2.23, Se at 2.32, Se at 2.60, S at 3.02, Se at 3.64, Zn at 3.73 Å. The tries that converged had saddles at 1.210, 1.142 and 1.145 eV.

| Path (Å) | x | y | z | Energy (eV) |
| --- | --- | --- | --- | --- |
| 0.00 | 0.501 | 1.102 | 0.800 | 0.001 |
| 0.85 | 0.477 | 1.076 | 0.780 | 0.132 |
| 1.72 | 0.381 | 1.023 | 0.740 | 0.757 |
| 2.58 | 0.334 | 0.953 | 0.690 | 1.142 |
| 3.32 | 0.424 | 0.893 | 0.658 | 0.976 |
| 4.05 | 0.483 | 0.839 | 0.641 | 0.671 |
| 4.80 | 0.496 | 0.748 | 0.639 | 0.418 |
| 5.54 | 0.498 | 0.644 | 0.639 | 0.102 |
| 6.28 | 0.501 | 0.594 | 0.635 | 0.020 |

Hop 15 takes the ion from the site of atom 7 in cell [0 0 0] to that of atom 5. At the highest image its neighbours are Cl at 2.31, Cl at 2.31, Se at 2.39, Se at 3.15, Se at 3.15, Cl at 3.88 Å.

| Path (Å) | x | y | z | Energy (eV) |
| --- | --- | --- | --- | --- |
| 0.00 | 0.000 | 0.514 | 0.364 | 0.007 |
| 0.92 | 0.000 | 0.506 | 0.318 | 0.300 |
| 1.83 | 0.000 | 0.485 | 0.263 | 1.078 |
| 2.73 | 0.000 | 0.421 | 0.224 | 1.397 |
| 3.64 | 0.000 | 0.305 | 0.193 | 1.640 |
| 4.57 | 0.000 | 0.184 | 0.167 | 1.353 |
| 5.49 | 0.000 | 0.086 | 0.137 | 0.812 |
| 6.39 | 0.000 | 0.112 | 0.080 | 0.814 |
| 7.29 | 0.000 | 0.125 | 0.032 | 0.564 |

Hop 17 takes the ion from the site of atom 9 in cell [−1 0 −1] to that of atom 5. At the highest image its neighbours are Cl at 2.21, Cl at 2.29, S at 2.34, Zn at 3.02, Cl at 3.02, Cl at 3.45 Å. The tries that converged had saddles at 1.480, 1.480 and 1.479 eV.

| Path (Å) | x | y | z | Energy (eV) |
| --- | --- | --- | --- | --- |
| 0.00 | -0.993 | 0.612 | -0.124 | 0.006 |
| 0.94 | -0.903 | 0.587 | -0.096 | 0.296 |
| 1.88 | -0.750 | 0.548 | -0.056 | 0.678 |
| 2.84 | -0.594 | 0.536 | -0.032 | 1.066 |
| 3.81 | -0.441 | 0.520 | -0.002 | 1.325 |
| 4.78 | -0.256 | 0.458 | 0.017 | 1.479 |
| 5.86 | -0.065 | 0.374 | 0.030 | 0.999 |
| 6.93 | -0.032 | 0.231 | 0.029 | 0.467 |
| 8.01 | -0.008 | 0.129 | 0.027 | 0.061 |

Hop 18 takes the ion from the site of atom 8 in cell [−1 0 0] to that of atom 6. At the highest image its neighbours are Cl at 2.19, Cl at 2.25, S at 2.37, Zn at 3.04, Zn at 3.14, Se at 3.20 Å. The tries that converged had saddles at 1.313 and 1.312 eV.

| Path (Å) | x | y | z | Energy (eV) |
| --- | --- | --- | --- | --- |
| 0.00 | -0.491 | 0.127 | 0.799 | 0.000 |
| 1.13 | -0.368 | 0.131 | 0.772 | 0.392 |
| 2.28 | -0.158 | 0.150 | 0.725 | 0.901 |
| 3.44 | -0.047 | 0.263 | 0.693 | 1.312 |
| 4.39 | 0.034 | 0.325 | 0.649 | 1.088 |
| 5.35 | 0.133 | 0.395 | 0.639 | 0.941 |
| 6.31 | 0.245 | 0.476 | 0.644 | 0.679 |
| 7.29 | 0.423 | 0.546 | 0.628 | 0.245 |
| 8.27 | 0.498 | 0.588 | 0.625 | 0.020 |

Hop 20 takes the ion from the site of atom 7 in cell [0 −1 0] to that of atom 5. At the highest image its neighbours are Cl at 2.25, Se at 2.45, Se at 2.54, Se at 2.70, Cl at 3.11, Sb at 3.64 Å. The tries that converged had saddles at 1.349, 1.350 and 1.350 eV.

| Path (Å) | x | y | z | Energy (eV) |
| --- | --- | --- | --- | --- |
| 0.00 | 0.001 | -0.480 | 0.369 | 0.007 |
| 1.45 | -0.001 | -0.447 | 0.292 | 0.627 |
| 2.89 | -0.002 | -0.328 | 0.210 | 1.222 |
| 4.33 | -0.063 | -0.162 | 0.195 | 1.349 |
| 6.19 | -0.459 | -0.162 | 0.139 | 0.910 |
| 8.05 | -0.353 | -0.137 | 0.158 | 0.968 |
| 9.92 | -0.001 | 0.029 | 0.136 | 0.982 |
| 11.78 | 0.003 | 0.113 | 0.023 | 0.609 |
| 13.67 | 0.000 | 0.125 | 0.031 | 0.564 |

A hop's forward barrier is its saddle less its start, and its backward one the saddle less its end. The last column is the furthest that any other atom ends from where it began, which is large when the hop rearranges its surroundings.

| Hop | Length (Å) | Start (eV) | Saddle (eV) | End (eV) | Forward (eV) | Back (eV) | Steps | Others move (Å) |
| --- | --- | --- | --- | --- | --- | --- | --- | --- |
| 1 | 3.74 | 0.005 | 0.773 | 0.019 | 0.768 | 0.754 | 195 | 0.37 |
| 2 | 3.75 | 0.008 | 0.800 | 0.061 | 0.792 | 0.739 | 63 | 0.35 |
| 3 | 3.82 | 0.019 | 1.016 | 0.061 | 0.997 | 0.955 | 66 | 0.26 |
| 4 | 3.90 | 0.005 | 0.499 | 0.005 | 0.494 | 0.494 | 149 | 0.44 |
| 5 | 3.90 | 0.003 | 0.869 | 0.000 | 0.867 | 0.869 | 71 | 0.41 |
| 6 | 3.90 | 0.565 | 1.643 | 0.565 | 1.078 | 1.078 | 42 | 0.26 |
| 7 | 3.90 | 0.019 | 0.736 | 0.020 | 0.717 | 0.716 | 67 | 0.24 |
| 8 | 3.90 | 0.061 | 0.872 | 0.061 | 0.811 | 0.811 | 67 | 0.39 |
| 9 | 3.90 | 0.006 | 0.774 | 0.061 | 0.768 | 0.713 | 67 | 0.37 |
| 10 | 3.94 | 0.001 | 1.134 | 0.019 | 1.133 | 1.115 | 87 | 0.25 |
| 11 | 3.97 | 0.020 | 1.146 | 0.060 | 1.126 | 1.085 | 72 | 0.35 |
| 12 | 4.00 | 0.000 | 1.094 | 0.060 | 1.094 | 1.034 | 72 | 0.39 |
| 13 | 4.01 | 0.002 | 1.068 | 0.566 | 1.066 | 0.502 | 214 | 0.31 |
| 14 | 4.07 | 0.001 | 1.142 | 0.020 | 1.141 | 1.122 | 68 | 0.34 |
| 15 | 5.19 | 0.007 | 1.640 | 0.564 | 1.633 | 1.076 | 78 | 0.37 |
| 16 | 5.41 | did not converge |  |  |  |  |  |  |
| 17 | 5.52 | 0.006 | 1.479 | 0.061 | 1.473 | 1.418 | 87 | 0.36 |
| 18 | 5.55 | 0.000 | 1.312 | 0.020 | 1.312 | 1.292 | 103 | 0.27 |
| 19 | 5.64 | did not converge |  |  |  |  |  |  |
| 20 | 6.27 | 0.007 | 1.349 | 0.564 | 1.342 | 0.785 | 382 | 0.32 |

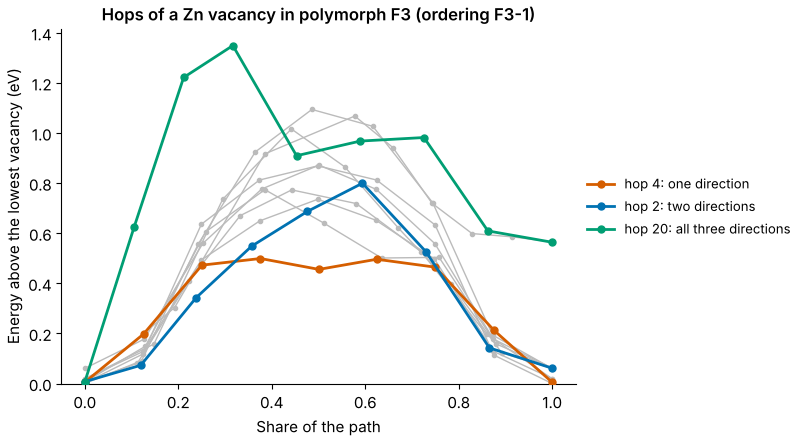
The energy along the ten lowest hops of a Zn vacancy in polymorph F3 (ordering F3-1), and 1 more that opens a way across, with a point for each image of the band. The coloured ones are those that first open a way across the crystal.

The ends also give a vacancy's energy on each kind of site. Where the lowest and highest differ, the vacancy can relax in more than one way.

| Atoms | Lowest end (eV) | Highest end (eV) |
| --- | --- | --- |
| 6 | 0.000 | 0.003 |
| 5 | 0.005 | 0.008 |
| 8 | 0.019 | 0.020 |
| 9 | 0.060 | 0.061 |
| 7 | 0.564 | 0.566 |

An easy hop may only rattle a vacancy between two sites. So the hops and their copies under the symmetry were added in order of their saddles, until they joined a site to its own image in another cell. That saddle, measured from the lowest vacancy, is the barrier to crossing the crystal.

| Crosses | Barrier (eV) | Set by hop |
| --- | --- | --- |
| along [1 0 0] | 0.499 | 4 |
| within the (0 0 1) planes | 0.800 | 2 |
| in all three directions | 1.349 | 20 |

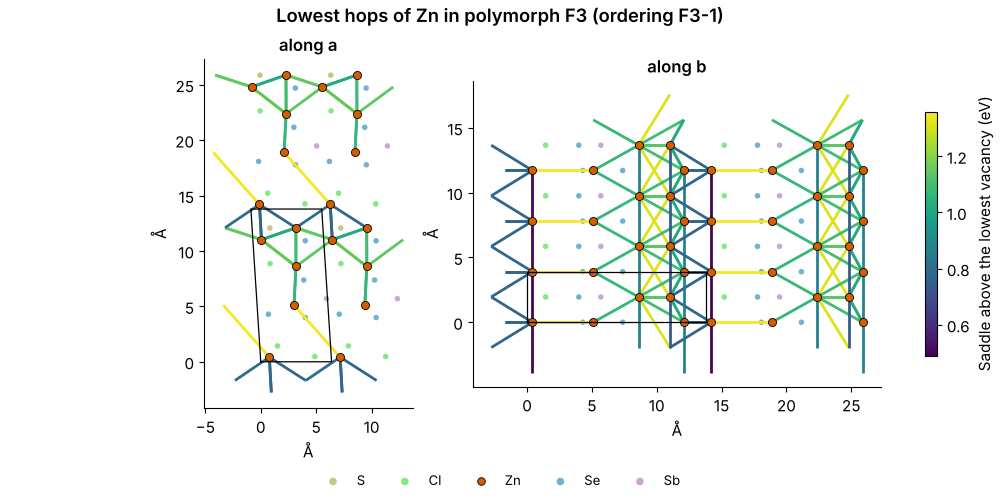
The Zn sites of polymorph F3 (ordering F3-1) (outlined) and the hops between them whose saddles lie at most 1.35 eV above the lowest vacancy, drawn as straight lines and coloured by that height. They cross the crystal in all three directions. The black outline is the smallest cell (a, b, c = 3.90, 6.39, 13.81 Å; α, β, γ = 94°, 90°, 90°), whose axes needn't be the conventional cell's. Hops that overlap in projection may lie at different depths.

A vacancy's strain and charge reach its images, so the limiting hops were found again in 5×3×2 cells (420 sites, 19.1 Å wide). The largest of the changes in a hop's forward barrier, its backward barrier and its saddle's height above the band's lowest point is taken as the error, or 0.01 eV if it's less.

| Hop | The band's energies in the larger box (eV) | Forward and back there (eV) | In the first box (eV) |
| --- | --- | --- | --- |
| 2 | 0.000, 0.037, 0.293, 0.515, 0.653, 0.773, 0.496, 0.105, 0.036 | 0.773, 0.737 | 0.792, 0.739 |
| 4 | 0.000, 0.173, 0.461, 0.482, 0.438, 0.482, 0.461, 0.161, 0.000 | 0.482, 0.482 | 0.494, 0.494 |
| 20 | 0.000, 0.505, 1.174, 1.333, 0.841, 0.882, 0.982, 0.516, 0.472 | 1.333, 0.862 | 1.342, 0.785 |

A Zn vacancy crosses the crystal along [1 0 0] over 0.50 ± 0.01 eV, within the (0 0 1) planes over 0.80 ± 0.02 eV and in all three directions over 1.35 ± 0.08 eV. The error is the change in the limiting hop's own barrier in a larger box,
  though a way in more directions may need an earlier row's hop too, and share its error. It leaves out any change in that hop's height above the lowest vacancy, and the potential's own error. Of the 20 bands, 2 did not converge and are left out, so an easier way may exist.

With no vacancies put in, no diffusion of Zn through the framework was resolved in 40 ps at up to 1200 K.

#### Hops of an Sb vacancy

Taking out one Sb ion leaves a cell of charge -3, by the nominal charges, and that was given to the potential. The box was 4×2×1 cells, with 112 sites and a width of 12.8 Å. All energies are differences at one charge. In Pm the cell's 1 Sb site is of 1 kind, with 2 distinct hops of up to 6.5 Å. All were calculated. A longer hop, or a way through another element's sites, can be easier, so the barriers below are upper bounds in that respect.

For each hop both ends were relaxed, and a band of seven images between them was relaxed with its highest image climbing to the saddle, until no nudged force was over 0.03 eV/Å. Each band follows, with the moving ion's fractional coordinates. Energies are measured from the lowest point of all the bands, which is the vacancy's lowest form and can lie between two sites. A band can settle on a ridge or fail to converge, so those that failed, and those within 0.25 eV of the highest crossing, were tried twice more from other starts. The lowest is kept.

Hop 1 takes the ion from the site of atom 14 in cell [−1 0 0] to that of atom 14. At the highest image its neighbours are Se at 2.52, Se at 2.55, Se at 3.05, Zn at 3.18, Se at 3.29, Se at 3.34 Å. The tries that converged had saddles at 0.622, 0.650 and 0.649 eV.

| Path (Å) | x | y | z | Energy (eV) |
| --- | --- | --- | --- | --- |
| 0.00 | -0.465 | 1.015 | 0.406 | 0.003 |
| 1.02 | -0.413 | 1.012 | 0.395 | 0.129 |
| 2.04 | -0.310 | 0.989 | 0.384 | 0.523 |
| 3.07 | -0.097 | 0.945 | 0.384 | 0.393 |
| 4.08 | 0.046 | 0.940 | 0.386 | 0.333 |
| 5.10 | 0.242 | 0.971 | 0.381 | 0.622 |
| 5.94 | 0.372 | 1.003 | 0.385 | 0.306 |
| 6.77 | 0.430 | 1.015 | 0.396 | 0.077 |
| 7.59 | 0.466 | 1.018 | 0.406 | 0.000 |

Hop 2 takes the ion from the site of atom 14 in cell [0 −1 0] to that of atom 14. At the highest image its neighbours are Se at 2.41, Se at 2.74, Zn at 2.93, Zn at 3.18, Se at 3.32, Se at 3.39 Å. The tries that converged had saddles at 3.409, 3.409 and 3.879 eV.

| Path (Å) | x | y | z | Energy (eV) |
| --- | --- | --- | --- | --- |
| 0.00 | 0.499 | -0.001 | 0.411 | 0.002 |
| 1.39 | 0.526 | 0.114 | 0.399 | 0.638 |
| 2.77 | 0.549 | 0.284 | 0.410 | 1.506 |
| 4.15 | 0.611 | 0.390 | 0.422 | 2.109 |
| 5.54 | 0.614 | 0.503 | 0.402 | 2.748 |
| 6.93 | 0.534 | 0.655 | 0.382 | 3.409 |
| 8.41 | 0.552 | 0.846 | 0.385 | 2.029 |
| 9.90 | 0.528 | 0.942 | 0.399 | 0.653 |
| 11.39 | 0.500 | 0.999 | 0.411 | 0.003 |

A hop's forward barrier is its saddle less its start, and its backward one the saddle less its end. The last column is the furthest that any other atom ends from where it began, which is large when the hop rearranges its surroundings.

| Hop | Length (Å) | Start (eV) | Saddle (eV) | End (eV) | Forward (eV) | Back (eV) | Steps | Others move (Å) |
| --- | --- | --- | --- | --- | --- | --- | --- | --- |
| 1 | 3.90 | 0.003 | 0.622 | 0.000 | 0.620 | 0.622 | 123 | 0.41 |
| 2 | 6.39 | 0.002 | 3.409 | 0.003 | 3.407 | 3.406 | 261 | 0.43 |

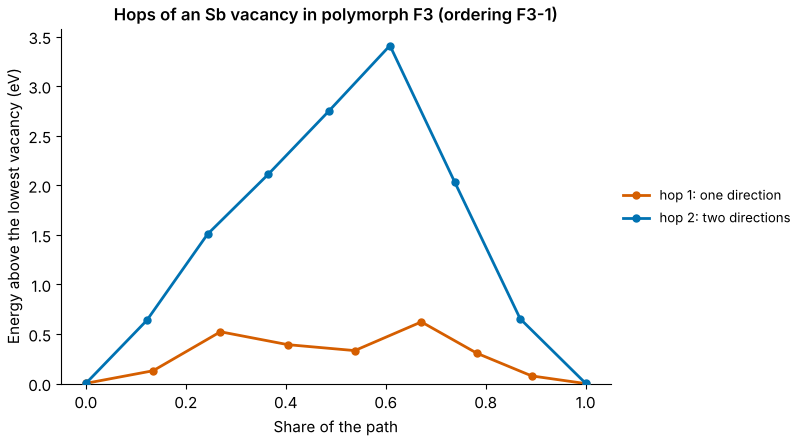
The energy along 2 hops of an Sb vacancy in polymorph F3 (ordering F3-1), with a point for each image of the band. The coloured ones are those that first open a way across the crystal.

The ends also give a vacancy's energy on each kind of site. Where the lowest and highest differ, the vacancy can relax in more than one way.

| Atoms | Lowest end (eV) | Highest end (eV) |
| --- | --- | --- |
| 14 | 0.000 | 0.003 |

An easy hop may only rattle a vacancy between two sites. So the hops and their copies under the symmetry were added in order of their saddles, until they joined a site to its own image in another cell. That saddle, measured from the lowest vacancy, is the barrier to crossing the crystal.

| Crosses | Barrier (eV) | Set by hop |
| --- | --- | --- |
| along [1 0 0] | 0.622 | 1 |
| within the (0 0 1) planes | 3.409 | 2 |

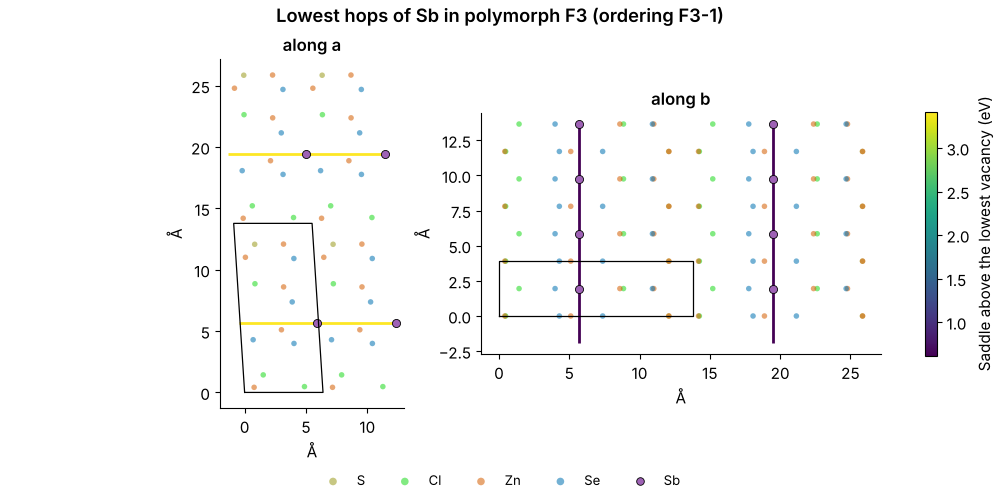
The Sb sites of polymorph F3 (ordering F3-1) (outlined) and the hops between them whose saddles lie at most 3.41 eV above the lowest vacancy, drawn as straight lines and coloured by that height. They cross the crystal within the (0 0 1) planes. The black outline is the smallest cell (a, b, c = 3.90, 6.39, 13.81 Å; α, β, γ = 94°, 90°, 90°), whose axes needn't be the conventional cell's. Hops that overlap in projection may lie at different depths.

A vacancy's strain and charge reach its images, so the limiting hop was found again in 5×3×2 cells (420 sites, 19.1 Å wide). The largest of the changes in a hop's forward barrier, its backward barrier and its saddle's height above the band's lowest point is taken as the error, or 0.01 eV if it's less.

| Hop | The band's energies in the larger box (eV) | Forward and back there (eV) | In the first box (eV) |
| --- | --- | --- | --- |
| 2 | 0.000, 0.371, 1.024, 1.564, 2.247, 3.050, 1.683, 0.357, 0.003 | 3.050, 3.047 | 3.407, 3.406 |

An Sb vacancy crosses the crystal along [1 0 0] over 0.62 eV and within the (0 0 1) planes over 3.41 ± 0.36 eV. The error is the change in the limiting hop's own barrier in a larger box,
  though a way in more directions may need an earlier row's hop too, and share its error. It leaves out any change in that hop's height above the lowest vacancy, and the potential's own error. No chain of the hops tried crosses it in the third direction.

With no vacancies put in, no diffusion of Sb through the framework was resolved in 40 ps at up to 1200 K.

#### Hops of an Se vacancy

Taking out one Se ion leaves a cell of charge +2, by the nominal charges, and that was given to the potential. The box was 4×2×1 cells, with 112 sites and a width of 12.8 Å. All energies are differences at one charge. In Pm the cell's 4 Se sites are of 4 kinds, with 16 distinct hops of up to 6.5 Å. All were calculated. A longer hop, or a way through another element's sites, can be easier, so the barriers below are upper bounds in that respect.

For each hop both ends were relaxed, and a band of seven images between them was relaxed with its highest image climbing to the saddle, until no nudged force was over 0.03 eV/Å. Each band follows, with the moving ion's fractional coordinates. Energies are measured from the lowest point of all the bands, which is the vacancy's lowest form and can lie between two sites. A band can settle on a ridge or fail to converge, so those that failed, and those within 0.25 eV of the highest crossing, were tried twice more from other starts. The lowest is kept.

Hop 1 takes the ion from the site of atom 13 in cell [0 1 0] to that of atom 11. At the highest image its neighbours are Sb at 2.54, Zn at 2.68, Sb at 2.91, Se at 3.28, Se at 3.58, Se at 3.62 Å. The tries that converged had saddles at 1.106, 1.104 and 1.105 eV.

| Path (Å) | x | y | z | Energy (eV) |
| --- | --- | --- | --- | --- |
| 0.00 | 0.033 | 1.129 | 0.319 | 0.240 |
| 0.61 | 0.074 | 1.100 | 0.316 | 0.303 |
| 1.23 | 0.125 | 1.028 | 0.310 | 0.700 |
| 1.85 | 0.171 | 0.947 | 0.308 | 1.018 |
| 2.47 | 0.213 | 0.869 | 0.308 | 1.104 |
| 3.11 | 0.292 | 0.817 | 0.300 | 1.010 |
| 3.74 | 0.389 | 0.759 | 0.295 | 0.598 |
| 4.36 | 0.468 | 0.703 | 0.295 | 0.069 |
| 4.97 | 0.485 | 0.680 | 0.289 | 0.000 |

Hop 3 takes the ion from the site of atom 10 in cell [−1 0 0] to that of atom 10. At the highest image its neighbours are Zn at 2.30, Zn at 2.46, Sb at 2.92, Zn at 3.24, Se at 3.41, Cl at 3.65 Å. The tries that converged had saddles at 1.331, 1.331 and 1.331 eV.

| Path (Å) | x | y | z | Energy (eV) |
| --- | --- | --- | --- | --- |
| 0.00 | -0.986 | 0.685 | 0.535 | 0.153 |
| 0.75 | -0.936 | 0.655 | 0.523 | 0.317 |
| 1.51 | -0.805 | 0.644 | 0.506 | 1.038 |
| 2.26 | -0.648 | 0.608 | 0.491 | 1.331 |
| 3.19 | -0.508 | 0.589 | 0.486 | 1.203 |
| 4.14 | -0.407 | 0.591 | 0.486 | 1.243 |
| 5.09 | -0.229 | 0.636 | 0.503 | 1.213 |
| 6.02 | -0.068 | 0.655 | 0.524 | 0.326 |
| 6.94 | -0.013 | 0.685 | 0.535 | 0.153 |

Hop 4 takes the ion from the site of atom 11 in cell [−1 0 0] to that of atom 11. At the highest image its neighbours are Zn at 2.44, Sb at 2.75, Sb at 2.76, Se at 3.18, Cl at 3.51, Se at 3.73 Å. The tries that converged had saddles at 1.161, 1.160 and 1.160 eV.

| Path (Å) | x | y | z | Energy (eV) |
| --- | --- | --- | --- | --- |
| 0.00 | -0.491 | 0.668 | 0.289 | 0.241 |
| 0.93 | -0.466 | 0.668 | 0.293 | 0.427 |
| 1.85 | -0.365 | 0.682 | 0.289 | 0.756 |
| 2.77 | -0.177 | 0.717 | 0.282 | 1.126 |
| 3.69 | 0.006 | 0.737 | 0.284 | 1.160 |
| 4.59 | 0.188 | 0.715 | 0.282 | 1.118 |
| 5.51 | 0.373 | 0.680 | 0.289 | 0.723 |
| 6.43 | 0.467 | 0.668 | 0.293 | 0.421 |
| 7.34 | 0.492 | 0.668 | 0.289 | 0.240 |

Hop 5 takes the ion from the site of atom 12 in cell [−1 0 0] to that of atom 12. At the highest image its neighbours are Zn at 2.33, Zn at 2.57, Zn at 2.58, Zn at 3.36, S at 3.45, Zn at 3.45 Å.

| Path (Å) | x | y | z | Energy (eV) |
| --- | --- | --- | --- | --- |
| 0.00 | -0.493 | 0.738 | 0.791 | 1.060 |
| 0.83 | -0.422 | 0.745 | 0.785 | 1.283 |
| 1.65 | -0.268 | 0.769 | 0.769 | 1.869 |
| 2.48 | -0.119 | 0.791 | 0.759 | 2.215 |
| 3.30 | 0.009 | 0.813 | 0.764 | 2.390 |
| 4.11 | 0.135 | 0.790 | 0.759 | 2.170 |
| 4.92 | 0.283 | 0.767 | 0.770 | 1.843 |
| 5.73 | 0.432 | 0.744 | 0.786 | 1.241 |
| 6.53 | 0.495 | 0.739 | 0.791 | 1.062 |

Hop 6 takes the ion from the site of atom 13 in cell [−1 0 0] to that of atom 13. At the highest image its neighbours are Zn at 2.52, Zn at 2.52, Sb at 2.54, Se at 3.24, Cl at 3.45, Se at 3.50 Å.

| Path (Å) | x | y | z | Energy (eV) |
| --- | --- | --- | --- | --- |
| 0.00 | -1.005 | 0.139 | 0.325 | 0.000 |
| 0.73 | -0.949 | 0.148 | 0.336 | 0.108 |
| 1.47 | -0.813 | 0.174 | 0.339 | 0.879 |
| 2.21 | -0.655 | 0.210 | 0.340 | 1.446 |
| 2.95 | -0.501 | 0.230 | 0.346 | 1.549 |
| 3.70 | -0.353 | 0.214 | 0.342 | 1.445 |
| 4.46 | -0.192 | 0.176 | 0.339 | 0.910 |
| 5.22 | -0.052 | 0.148 | 0.336 | 0.111 |
| 5.98 | 0.005 | 0.139 | 0.324 | 0.001 |

Hop 7 takes the ion from the site of atom 11 in cell [−1 0 0] to that of atom 10. At the highest image its neighbours are Zn at 2.38, Sb at 2.64, Zn at 2.68, Zn at 3.18, Se at 3.30, Sb at 3.80 Å. The tries that converged had saddles at 0.642, 0.642 and 0.643 eV.

| Path (Å) | x | y | z | Energy (eV) |
| --- | --- | --- | --- | --- |
| 0.00 | -0.525 | 0.674 | 0.284 | 0.154 |
| 0.66 | -0.499 | 0.664 | 0.308 | 0.221 |
| 1.33 | -0.458 | 0.651 | 0.346 | 0.438 |
| 2.01 | -0.404 | 0.640 | 0.389 | 0.528 |
| 2.71 | -0.367 | 0.643 | 0.423 | 0.581 |
| 3.42 | -0.301 | 0.661 | 0.452 | 0.642 |
| 4.19 | -0.177 | 0.700 | 0.482 | 0.526 |
| 4.98 | -0.079 | 0.699 | 0.511 | 0.410 |
| 5.78 | -0.021 | 0.692 | 0.533 | 0.240 |

Hop 8 takes the ion from the site of atom 12 in cell [−1 0 0] to that of atom 10. At the highest image its neighbours are Zn at 2.29, Zn at 2.40, Zn at 3.39, Se at 3.45, Cl at 3.54, Zn at 3.69 Å.

| Path (Å) | x | y | z | Energy (eV) |
| --- | --- | --- | --- | --- |
| 0.00 | -0.498 | 0.744 | 0.801 | 0.153 |
| 0.84 | -0.474 | 0.744 | 0.786 | 0.235 |
| 1.70 | -0.366 | 0.759 | 0.755 | 0.961 |
| 2.57 | -0.234 | 0.776 | 0.720 | 1.347 |
| 3.44 | -0.134 | 0.760 | 0.689 | 1.731 |
| 4.30 | -0.086 | 0.768 | 0.644 | 2.078 |
| 5.24 | -0.047 | 0.761 | 0.592 | 1.801 |
| 6.17 | -0.018 | 0.706 | 0.549 | 1.266 |
| 7.10 | 0.007 | 0.683 | 0.536 | 1.062 |

Hop 9 takes the ion from the site of atom 13 in cell [0 0 0] to that of atom 10. At the highest image its neighbours are Zn at 2.35, Sb at 2.73, Zn at 2.98, Sb at 3.28, Cl at 3.46, Cl at 3.52 Å. The tries that converged had saddles at 0.993, 0.991 and 0.990 eV.

| Path (Å) | x | y | z | Energy (eV) |
| --- | --- | --- | --- | --- |
| 0.00 | 0.000 | 0.127 | 0.299 | 0.153 |
| 0.69 | -0.002 | 0.154 | 0.322 | 0.219 |
| 1.38 | -0.003 | 0.198 | 0.363 | 0.425 |
| 2.08 | -0.006 | 0.241 | 0.405 | 0.493 |
| 2.79 | -0.026 | 0.271 | 0.433 | 0.714 |
| 3.51 | -0.074 | 0.316 | 0.458 | 0.990 |
| 4.73 | -0.006 | 0.414 | 0.499 | 0.641 |
| 5.97 | 0.001 | 0.557 | 0.523 | 0.163 |
| 7.20 | 0.000 | 0.681 | 0.542 | 0.000 |

Hop 10 takes the ion from the site of atom 13 in cell [0 1 0] to that of atom 10. At the highest image its neighbours are Sb at 2.61, Sb at 2.61, Zn at 2.90, Cl at 3.46, Cl at 3.46, Se at 3.78 Å.

| Path (Å) | x | y | z | Energy (eV) |
| --- | --- | --- | --- | --- |
| 0.00 | -0.001 | 1.156 | 0.300 | 0.154 |
| 1.01 | -0.001 | 1.162 | 0.339 | 0.392 |
| 2.02 | -0.001 | 1.161 | 0.401 | 1.224 |
| 3.03 | -0.001 | 1.095 | 0.456 | 2.092 |
| 4.04 | -0.001 | 0.970 | 0.479 | 2.707 |
| 4.92 | -0.001 | 0.862 | 0.503 | 2.270 |
| 5.78 | -0.001 | 0.776 | 0.526 | 1.225 |
| 6.64 | -0.001 | 0.704 | 0.538 | 0.128 |
| 7.49 | 0.000 | 0.659 | 0.534 | 0.000 |

Hop 11 takes the ion from the site of atom 13 in cell [−1 0 0] to that of atom 10. At the highest image its neighbours are Zn at 2.44, Zn at 2.49, Zn at 2.51, Sb at 2.72, Cl at 3.23, Se at 3.43 Å.

| Path (Å) | x | y | z | Energy (eV) |
| --- | --- | --- | --- | --- |
| 0.00 | -1.004 | 0.148 | 0.310 | 0.153 |
| 1.26 | -0.970 | 0.177 | 0.351 | 0.492 |
| 2.52 | -0.893 | 0.233 | 0.423 | 1.586 |
| 3.80 | -0.669 | 0.326 | 0.440 | 2.389 |
| 5.09 | -0.495 | 0.392 | 0.455 | 2.514 |
| 6.26 | -0.323 | 0.432 | 0.480 | 2.328 |
| 7.43 | -0.121 | 0.477 | 0.510 | 1.408 |
| 8.60 | -0.032 | 0.608 | 0.525 | 0.246 |
| 9.75 | 0.000 | 0.692 | 0.538 | 0.000 |

Hop 13 takes the ion from the site of atom 10 in cell [0 −1 0] to that of atom 10. At the highest image its neighbours are Sb at 2.68, Sb at 2.71, Cl at 3.19, Cl at 3.20, Zn at 3.45, Zn at 3.47 Å.

| Path (Å) | x | y | z | Energy (eV) |
| --- | --- | --- | --- | --- |
| 0.00 | 0.000 | -0.325 | 0.533 | 0.153 |
| 1.25 | -0.001 | -0.275 | 0.542 | 0.356 |
| 2.50 | -0.001 | -0.161 | 0.537 | 2.089 |
| 3.74 | -0.001 | -0.008 | 0.550 | 3.299 |
| 5.00 | 0.000 | 0.172 | 0.550 | 4.177 |
| 6.21 | -0.001 | 0.317 | 0.553 | 2.454 |
| 7.41 | -0.001 | 0.433 | 0.526 | 0.805 |
| 8.62 | -0.001 | 0.584 | 0.525 | 0.324 |
| 9.83 | 0.000 | 0.675 | 0.533 | 0.154 |

Hop 14 takes the ion from the site of atom 11 in cell [0 −1 0] to that of atom 11. At the highest image its neighbours are Se at 2.34, Sb at 2.54, Se at 2.94, Cl at 3.13, Zn at 3.32, Zn at 3.87 Å.

| Path (Å) | x | y | z | Energy (eV) |
| --- | --- | --- | --- | --- |
| 0.00 | 0.500 | -0.330 | 0.286 | 0.240 |
| 1.20 | 0.541 | -0.272 | 0.277 | 0.967 |
| 2.40 | 0.630 | -0.150 | 0.251 | 2.844 |
| 3.59 | 0.688 | -0.003 | 0.255 | 3.437 |
| 4.77 | 0.635 | 0.159 | 0.275 | 3.839 |
| 6.19 | 0.684 | 0.284 | 0.319 | 3.347 |
| 7.61 | 0.605 | 0.413 | 0.328 | 2.694 |
| 9.04 | 0.526 | 0.587 | 0.309 | 0.964 |
| 10.46 | 0.500 | 0.670 | 0.286 | 0.240 |

Hop 15 takes the ion from the site of atom 12 in cell [0 −1 0] to that of atom 12. At the highest image its neighbours are S at 2.24, Zn at 2.38, Zn at 2.76, Zn at 3.06, Cl at 3.20, Cl at 3.48 Å.

| Path (Å) | x | y | z | Energy (eV) |
| --- | --- | --- | --- | --- |
| 0.00 | 0.500 | -0.267 | 0.794 | 1.062 |
| 1.18 | 0.548 | -0.258 | 0.781 | 1.528 |
| 2.36 | 0.706 | -0.192 | 0.751 | 3.554 |
| 3.54 | 0.793 | -0.078 | 0.757 | 6.079 |
| 4.72 | 0.854 | 0.058 | 0.774 | 6.726 |
| 6.73 | 0.783 | 0.236 | 0.770 | 6.167 |
| 8.76 | 0.734 | 0.448 | 0.812 | 5.897 |
| 10.80 | 0.558 | 0.583 | 0.794 | 3.114 |
| 12.85 | 0.500 | 0.734 | 0.795 | 1.061 |

Hop 16 takes the ion from the site of atom 13 in cell [0 −1 0] to that of atom 13. At the highest image its neighbours are Se at 2.33, Zn at 2.34, Se at 3.04, Cl at 3.21, Sb at 3.36, Cl at 3.42 Å.

| Path (Å) | x | y | z | Energy (eV) |
| --- | --- | --- | --- | --- |
| 0.00 | 0.000 | -0.861 | 0.305 | 0.000 |
| 1.59 | -0.069 | -0.795 | 0.298 | 1.034 |
| 3.19 | -0.225 | -0.624 | 0.279 | 3.479 |
| 4.79 | -0.129 | -0.474 | 0.240 | 4.126 |
| 6.19 | -0.139 | -0.349 | 0.254 | 3.621 |
| 7.59 | -0.159 | -0.168 | 0.254 | 3.610 |
| 8.99 | -0.102 | -0.039 | 0.271 | 2.800 |
| 10.38 | -0.033 | 0.078 | 0.293 | 1.238 |
| 11.78 | 0.000 | 0.139 | 0.305 | 0.000 |

A hop's forward barrier is its saddle less its start, and its backward one the saddle less its end. The last column is the furthest that any other atom ends from where it began, which is large when the hop rearranges its surroundings.

| Hop | Length (Å) | Start (eV) | Saddle (eV) | End (eV) | Forward (eV) | Back (eV) | Steps | Others move (Å) |
| --- | --- | --- | --- | --- | --- | --- | --- | --- |
| 1 | 3.64 | 0.240 | 1.104 | 0.000 | 0.864 | 1.104 | 93 | 0.71 |
| 2 | 3.87 | did not converge |  |  |  |  |  |  |
| 3 | 3.90 | 0.153 | 1.331 | 0.153 | 1.178 | 1.178 | 145 | 1.03 |
| 4 | 3.90 | 0.241 | 1.160 | 0.240 | 0.919 | 0.920 | 70 | 0.81 |
| 5 | 3.90 | 1.060 | 2.390 | 1.062 | 1.329 | 1.328 | 65 | 1.04 |
| 6 | 3.90 | 0.000 | 1.549 | 0.001 | 1.549 | 1.548 | 69 | 0.47 |
| 7 | 3.91 | 0.154 | 0.642 | 0.240 | 0.488 | 0.402 | 56 | 1.16 |
| 8 | 4.04 | 0.153 | 2.078 | 1.062 | 1.924 | 1.015 | 69 | 1.11 |
| 9 | 4.43 | 0.153 | 0.990 | 0.000 | 0.837 | 0.990 | 209 | 0.99 |
| 10 | 4.45 | 0.154 | 2.707 | 0.000 | 2.553 | 2.707 | 75 | 0.78 |
| 11 | 5.90 | 0.153 | 2.514 | 0.000 | 2.361 | 2.514 | 65 | 0.96 |
| 12 | 5.91 | did not converge |  |  |  |  |  |  |
| 13 | 6.39 | 0.153 | 4.177 | 0.154 | 4.024 | 4.024 | 93 | 0.80 |
| 14 | 6.39 | 0.240 | 3.839 | 0.240 | 3.599 | 3.599 | 129 | 0.60 |
| 15 | 6.39 | 1.062 | 6.726 | 1.061 | 5.664 | 5.665 | 366 | 0.71 |
| 16 | 6.39 | 0.000 | 4.126 | 0.000 | 4.126 | 4.126 | 94 | 0.47 |

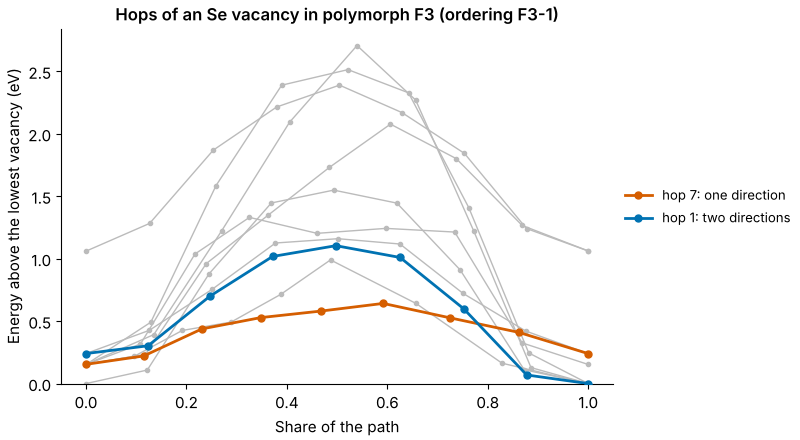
The energy along the ten lowest hops of an Se vacancy in polymorph F3 (ordering F3-1), with a point for each image of the band. The coloured ones are those that first open a way across the crystal.

The ends also give a vacancy's energy on each kind of site. Where the lowest and highest differ, the vacancy can relax in more than one way.

| Atoms | Lowest end (eV) | Highest end (eV) |
| --- | --- | --- |
| 13 | 0.000 | 0.001 |
| 10 | 0.153 | 0.154 |
| 11 | 0.240 | 0.241 |
| 12 | 1.060 | 1.062 |

An easy hop may only rattle a vacancy between two sites. So the hops and their copies under the symmetry were added in order of their saddles, until they joined a site to its own image in another cell. That saddle, measured from the lowest vacancy, is the barrier to crossing the crystal.

| Crosses | Barrier (eV) | Set by hop |
| --- | --- | --- |
| along [1 0 0] | 0.642 | 7 |
| within the (0 0 1) planes | 1.104 | 1 |

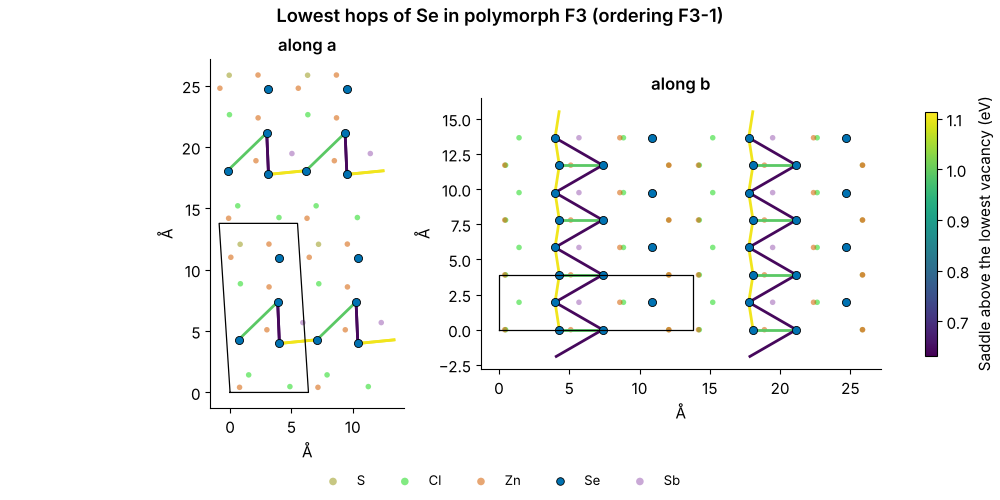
The Se sites of polymorph F3 (ordering F3-1) (outlined) and the hops between them whose saddles lie at most 1.10 eV above the lowest vacancy, drawn as straight lines and coloured by that height. They cross the crystal within the (0 0 1) planes. The black outline is the smallest cell (a, b, c = 3.90, 6.39, 13.81 Å; α, β, γ = 94°, 90°, 90°), whose axes needn't be the conventional cell's. Hops that overlap in projection may lie at different depths.

A vacancy's strain and charge reach its images, so the limiting hops were found again in 5×3×2 cells (420 sites, 19.1 Å wide). The largest of the changes in a hop's forward barrier, its backward barrier and its saddle's height above the band's lowest point is taken as the error, or 0.01 eV if it's less.

| Hop | The band's energies in the larger box (eV) | Forward and back there (eV) | In the first box (eV) |
| --- | --- | --- | --- |
| 1 | 0.000, 0.016, 0.334, 0.689, 0.840, 0.696, 0.326, -0.176, -0.282 | 0.840, 1.122 | 0.864, 1.104 |
| 7 | 0.000, 0.042, 0.238, 0.348, 0.394, 0.467, 0.333, 0.174, 0.030 | 0.467, 0.437 | 0.488, 0.402 |

An Se vacancy crosses the crystal along [1 0 0] over 0.64 ± 0.03 eV and within the (0 0 1) planes over 1.10 ± 0.02 eV. The error is the change in the limiting hop's own barrier in a larger box,
  though a way in more directions may need an earlier row's hop too, and share its error. It leaves out any change in that hop's height above the lowest vacancy, and the potential's own error. No chain of the hops tried crosses it in the third direction. Of the 16 bands, 2 did not converge and are left out, so an easier way may exist.

With no vacancies put in, no diffusion of Se through the framework was resolved in 40 ps at up to 1200 K.

#### Hops of an S vacancy

Taking out one S ion leaves a cell of charge +2, by the nominal charges, and that was given to the potential. The box was 4×2×1 cells, with 112 sites and a width of 12.8 Å. All energies are differences at one charge. In Pm the cell's 1 S site is of 1 kind, with 2 distinct hops of up to 6.5 Å. All were calculated. A longer hop, or a way through another element's sites, can be easier, so the barriers below are upper bounds in that respect.

For each hop both ends were relaxed, and a band of seven images between them was relaxed with its highest image climbing to the saddle, until no nudged force was over 0.03 eV/Å. Each band follows, with the moving ion's fractional coordinates. Energies are measured from the lowest point of all the bands, which is the vacancy's lowest form and can lie between two sites. A band can settle on a ridge or fail to converge, so those that failed, and those within 0.25 eV of the highest crossing, were tried twice more from other starts. The lowest is kept.

Hop 1 takes the ion from the site of atom 1 in cell [−1 0 0] to that of atom 1. At the highest image its neighbours are Zn at 2.20, Zn at 2.35, Zn at 2.48, Cl at 3.22, Zn at 3.27, Se at 3.47 Å. The tries that converged had saddles at 1.730, 1.731 and 1.731 eV.

| Path (Å) | x | y | z | Energy (eV) |
| --- | --- | --- | --- | --- |
| 0.00 | -1.022 | 0.255 | 0.879 | 0.000 |
| 1.12 | -0.930 | 0.275 | 0.889 | 0.428 |
| 2.23 | -0.727 | 0.319 | 0.910 | 1.141 |
| 3.34 | -0.597 | 0.358 | 0.909 | 1.730 |
| 4.61 | -0.504 | 0.372 | 0.906 | 1.552 |
| 5.88 | -0.395 | 0.366 | 0.906 | 1.644 |
| 7.13 | -0.285 | 0.326 | 0.914 | 1.413 |
| 8.39 | -0.065 | 0.275 | 0.892 | 0.449 |
| 9.66 | 0.024 | 0.255 | 0.879 | 0.000 |

A hop's forward barrier is its saddle less its start, and its backward one the saddle less its end. The last column is the furthest that any other atom ends from where it began, which is large when the hop rearranges its surroundings.

| Hop | Length (Å) | Start (eV) | Saddle (eV) | End (eV) | Forward (eV) | Back (eV) | Steps | Others move (Å) |
| --- | --- | --- | --- | --- | --- | --- | --- | --- |
| 1 | 3.90 | 0.000 | 1.730 | 0.000 | 1.730 | 1.730 | 131 | 1.39 |
| 2 | 6.39 | did not converge |  |  |  |  |  |  |

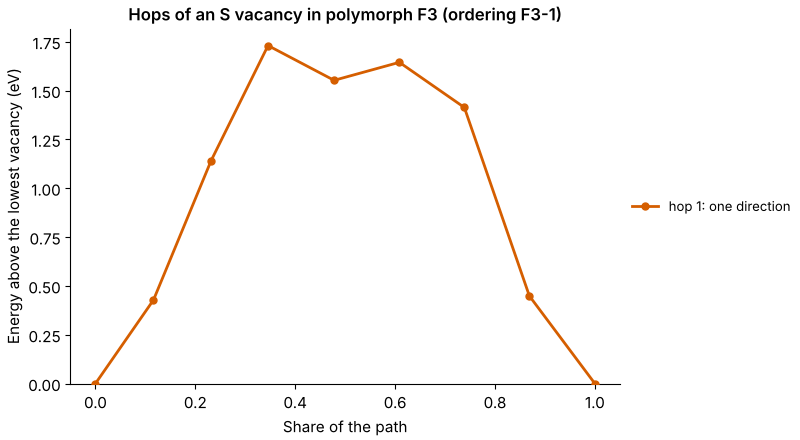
The energy along 1 hop of an S vacancy in polymorph F3 (ordering F3-1), with a point for each image of the band.

The ends also give a vacancy's energy on each kind of site. Where the lowest and highest differ, the vacancy can relax in more than one way.

| Atoms | Lowest end (eV) | Highest end (eV) |
| --- | --- | --- |
| 1 | 0.000 | 0.000 |

An easy hop may only rattle a vacancy between two sites. So the hops and their copies under the symmetry were added in order of their saddles, until they joined a site to its own image in another cell. That saddle, measured from the lowest vacancy, is the barrier to crossing the crystal.

| Crosses | Barrier (eV) | Set by hop |
| --- | --- | --- |
| along [1 0 0] | 1.730 | 1 |

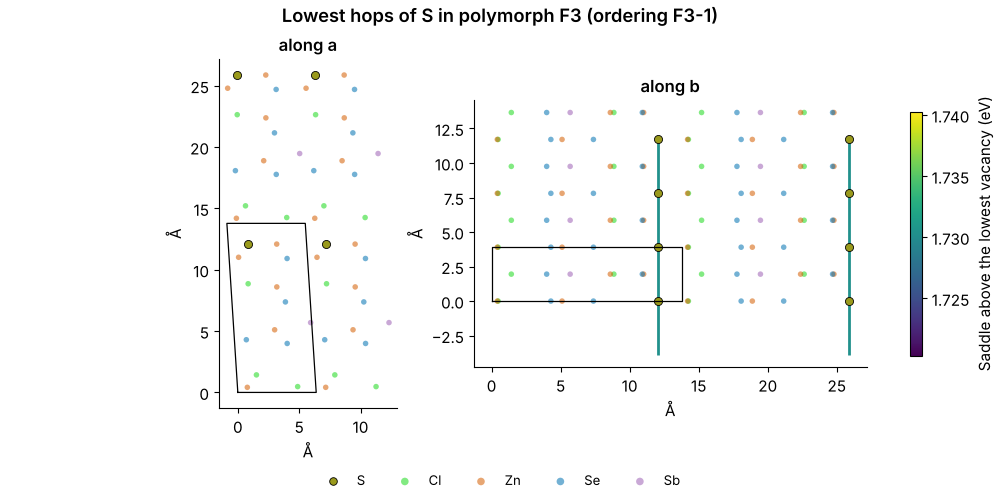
The S sites of polymorph F3 (ordering F3-1) (outlined) and the hops between them whose saddles lie at most 1.73 eV above the lowest vacancy, drawn as straight lines and coloured by that height. They cross the crystal along [1 0 0]. The black outline is the smallest cell (a, b, c = 3.90, 6.39, 13.81 Å; α, β, γ = 94°, 90°, 90°), whose axes needn't be the conventional cell's. Hops that overlap in projection may lie at different depths.

A vacancy's strain and charge reach its images, so the limiting hop was found again in 5×3×2 cells (420 sites, 19.1 Å wide). The largest of the changes in a hop's forward barrier, its backward barrier and its saddle's height above the band's lowest point is taken as the error, or 0.01 eV if it's less.

| Hop | The band's energies in the larger box (eV) | Forward and back there (eV) | In the first box (eV) |
| --- | --- | --- | --- |
| 1 | 0.000, 0.357, 1.101, 1.721, 1.471, 1.533, 1.501, 0.488, 0.001 | 1.721, 1.720 | 1.730, 1.730 |

An S vacancy crosses the crystal along [1 0 0] over 1.73 ± 0.01 eV. The error is the change in the limiting hop's own barrier in a larger box,
  though a way in more directions may need an earlier row's hop too, and share its error. It leaves out any change in that hop's height above the lowest vacancy, and the potential's own error. The barrier in another direction isn't known, as the bands that would join the sites that way did not converge. Of the 2 bands, 1 did not converge and is left out, so an easier way may exist.

With no vacancies put in, no diffusion of S through the framework was resolved in 40 ps at up to 1200 K.

#### Diffusion of Cl with vacancies

A perfect crystal this small has no vacancies, so 1 of its 72 Cl ions was taken out, at random, and the cell was given a charge of +1. That stands for a doped sample whose dopants don't trap the vacancies. Each run had the lattice of the perfect crystal at its temperature, settled for 10 ps and was followed for 120 ps. D is a sixth of the slope of the mean squared displacement, between a tenth and four tenths of the run, with an error from resampling the ions. A hop is a move of over 1.8 Å in 2 ps. A run counts if under a tenth of the other atoms ended over 2 Å from where they began, and either D is over three times its error with ten ions beyond 2 Å, or over twice its error with five beyond 6 Å.

| Time (ps) | 860 K (Å²) | 950 K (Å²) | 1030 K (Å²) | 1120 K (Å²) | 1200 K (Å²) |
| --- | --- | --- | --- | --- | --- |
| 0.1 | 0.287 | 0.314 | 0.349 | 0.376 | 0.413 |
| 0.2 | 0.545 | 0.589 | 0.645 | 0.694 | 0.755 |
| 0.3 | 0.547 | 0.590 | 0.650 | 0.706 | 0.772 |
| 0.6 | 0.416 | 0.458 | 0.528 | 0.573 | 0.652 |
| 1.1 | 0.449 | 0.491 | 0.592 | 0.623 | 0.716 |
| 2.0 | 0.460 | 0.499 | 0.630 | 0.614 | 0.777 |
| 3.7 | 0.440 | 0.477 | 0.543 | 0.590 | 0.661 |
| 6.6 | 0.434 | 0.475 | 0.588 | 0.620 | 0.761 |
| 12.0 | 0.449 | 0.466 | 0.629 | 0.640 | 0.736 |
| 18.0 | 0.442 | 0.495 | 0.639 | 0.606 | 0.774 |
| 24.0 | 0.422 | 0.484 | 0.752 | 0.604 | 0.786 |
| 30.0 | 0.428 | 0.482 | 0.724 | 0.628 | 0.807 |
| 36.0 | 0.438 | 0.459 | 0.822 | 0.609 | 0.770 |
| 42.0 | 0.419 | 0.476 | 0.886 | 0.620 | 0.849 |
| 48.0 | 0.442 | 0.471 | 0.912 | 0.652 | 0.886 |

| T (K) | Hops | Ions beyond 2 Å | Beyond 6 Å | Other atoms moved (%) | D (cm²/s) |
| --- | --- | --- | --- | --- | --- |
| 860 | 0 | 0 | 0 | 0 | not resolved |
| 950 | 0 | 0 | 0 | 0 | not resolved |
| 1030 | 3 | 3 | 0 | 0 | not resolved |
| 1120 | 3 | 1 | 0 | 0 | not resolved |
| 1200 | 3 | 2 | 0 | 0 | not resolved |

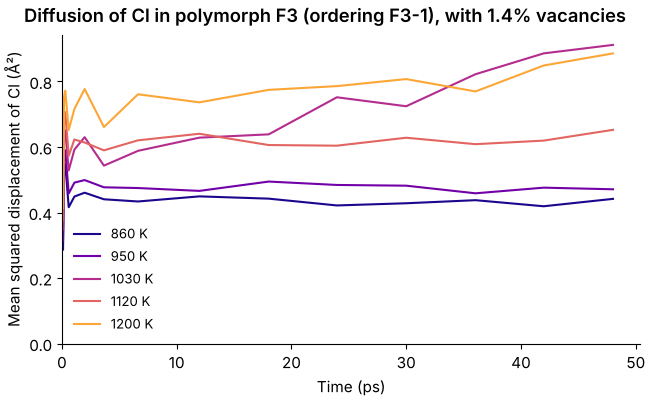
The mean squared displacement of Cl in polymorph F3 (ordering F3-1) with 1.4% of its sites empty.

With 1 vacancy on 72 Cl sites (1.4%), no run gave a diffusion coefficient. At 860, 950, 1030, 1120 and 1200 K too little motion was seen in 120 ps. The number of vacancies was chosen and not calculated, and an undoped crystal would usually have far fewer and conduct less.

### Ordering F3-2

#### The cell

The hops below are between the numbered atoms of the cell as the potential relaxed it.

Relaxed again in the learned potential, the cell has 28 atoms, with a = 7.490, b = 7.492 and c = 13.838 Å, α = 86.8°, β = 86.8° and γ = 62.7°. Its volume is 24.597 Å³ per atom, 0.3% less than in r²SCAN+rVV10. This is the smallest cell with its shortest edges, and all directions below refer to it.

(This table is printed above, under “Molecular dynamics of Zn5SbSe4SCl3, polymorph F3”.)

#### Hops of a Cl vacancy

Taking out one Cl ion leaves a cell of charge +1, by the nominal charges, and that was given to the potential. The box was 2×2×1 cells, with 112 sites and a width of 13.3 Å. All energies are differences at one charge. In P1 the cell's 6 Cl sites are of 6 kinds, with 23 distinct hops of up to 6.5 Å. The shortest, and any others needed to join the sites, were calculated, 20 in all. A longer hop, or a way through another element's sites, can be easier, so the barriers below are upper bounds in that respect.

For each hop both ends were relaxed, and a band of seven images between them was relaxed with its highest image climbing to the saddle, until no nudged force was over 0.03 eV/Å. Each band follows, with the moving ion's fractional coordinates. Energies are measured from the lowest point of all the bands, which is the vacancy's lowest form and can lie between two sites. A band can settle on a ridge or fail to converge, so those that failed, and those within 0.25 eV of the highest crossing, were tried twice more from other starts. The lowest is kept.

Hop 1 takes the ion from the site of atom 8 in cell [0 0 0] to that of atom 3. At the highest image its neighbours are Zn at 2.16, Zn at 3.24, Cl at 3.32, Zn at 3.65, S at 3.69, Zn at 3.83 Å. The tries that converged had saddles at 0.691, 0.691 and 0.692 eV.

| Path (Å) | x | y | z | Energy (eV) |
| --- | --- | --- | --- | --- |
| 0.00 | 0.334 | 0.886 | 0.032 | 0.211 |
| 0.64 | 0.365 | 0.816 | 0.030 | 0.279 |
| 1.27 | 0.386 | 0.738 | 0.039 | 0.576 |
| 1.89 | 0.397 | 0.669 | 0.057 | 0.691 |
| 2.41 | 0.406 | 0.610 | 0.068 | 0.588 |
| 2.92 | 0.401 | 0.561 | 0.085 | 0.435 |
| 3.44 | 0.383 | 0.515 | 0.100 | 0.328 |
| 3.96 | 0.361 | 0.470 | 0.109 | 0.250 |
| 4.50 | 0.340 | 0.427 | 0.112 | 0.214 |

Hop 2 takes the ion from the site of atom 8 in cell [1 0 0] to that of atom 6. At the highest image its neighbours are Zn at 2.15, Zn at 3.34, Cl at 3.36, Zn at 3.62, S at 3.71, Se at 3.85 Å. The tries that converged had saddles at 0.715, 0.715 and 0.715 eV.

| Path (Å) | x | y | z | Energy (eV) |
| --- | --- | --- | --- | --- |
| 0.00 | 1.313 | 0.908 | 0.031 | 0.251 |
| 0.61 | 1.246 | 0.940 | 0.030 | 0.318 |
| 1.21 | 1.170 | 0.964 | 0.040 | 0.598 |
| 1.81 | 1.103 | 0.977 | 0.057 | 0.715 |
| 2.35 | 1.040 | 0.989 | 0.067 | 0.614 |
| 2.88 | 0.985 | 0.986 | 0.083 | 0.436 |
| 3.41 | 0.937 | 0.968 | 0.100 | 0.323 |
| 3.95 | 0.890 | 0.946 | 0.109 | 0.247 |
| 4.49 | 0.847 | 0.925 | 0.112 | 0.215 |

Hop 3 takes the ion from the site of atom 5 in cell [0 0 0] to that of atom 3. At the highest image its neighbours are Zn at 2.15, Cl at 3.29, Zn at 3.34, Se at 3.71, Se at 3.75, Se at 3.78 Å. The tries that converged had saddles at 0.797, 0.797 and 0.798 eV.

| Path (Å) | x | y | z | Energy (eV) |
| --- | --- | --- | --- | --- |
| 0.00 | 0.827 | 0.421 | 0.034 | 0.210 |
| 0.71 | 0.750 | 0.452 | 0.034 | 0.317 |
| 1.41 | 0.669 | 0.470 | 0.050 | 0.684 |
| 2.10 | 0.587 | 0.480 | 0.069 | 0.797 |
| 2.64 | 0.523 | 0.491 | 0.076 | 0.686 |
| 3.19 | 0.466 | 0.486 | 0.091 | 0.496 |
| 3.75 | 0.416 | 0.466 | 0.105 | 0.364 |
| 4.31 | 0.369 | 0.442 | 0.113 | 0.268 |
| 4.88 | 0.326 | 0.419 | 0.115 | 0.227 |

Hop 4 takes the ion from the site of atom 6 in cell [0 −1 0] to that of atom 5. At the highest image its neighbours are Zn at 2.14, Cl at 3.33, Zn at 3.43, Se at 3.71, Se at 3.76, Se at 3.77 Å. The tries that converged had saddles at 0.812, 0.811 and 0.812 eV.

| Path (Å) | x | y | z | Energy (eV) |
| --- | --- | --- | --- | --- |
| 0.00 | 0.841 | -0.089 | 0.114 | 0.227 |
| 0.56 | 0.863 | -0.046 | 0.112 | 0.267 |
| 1.12 | 0.888 | 0.002 | 0.104 | 0.361 |
| 1.68 | 0.907 | 0.054 | 0.089 | 0.496 |
| 2.24 | 0.909 | 0.114 | 0.076 | 0.707 |
| 2.79 | 0.896 | 0.181 | 0.069 | 0.811 |
| 3.46 | 0.883 | 0.261 | 0.052 | 0.705 |
| 4.14 | 0.864 | 0.339 | 0.034 | 0.361 |
| 4.81 | 0.833 | 0.413 | 0.034 | 0.252 |

Hop 5 takes the ion from the site of atom 7 in cell [−1 0 0] to that of atom 4. At the highest image its neighbours are Zn at 2.32, Zn at 2.88, S at 3.23, Zn at 3.35, Se at 3.68, Se at 3.75 Å. The tries that converged had saddles at 0.584, 0.584 and 0.583 eV.

| Path (Å) | x | y | z | Energy (eV) |
| --- | --- | --- | --- | --- |
| 0.00 | -0.135 | 0.911 | 0.641 | 0.010 |
| 0.68 | -0.071 | 0.838 | 0.646 | 0.046 |
| 1.35 | -0.004 | 0.771 | 0.657 | 0.299 |
| 2.02 | 0.073 | 0.733 | 0.666 | 0.583 |
| 2.61 | 0.133 | 0.697 | 0.671 | 0.548 |
| 3.20 | 0.176 | 0.631 | 0.662 | 0.541 |
| 3.81 | 0.213 | 0.564 | 0.654 | 0.232 |
| 4.42 | 0.275 | 0.507 | 0.645 | 0.036 |
| 5.03 | 0.342 | 0.449 | 0.641 | 0.000 |

Hop 6 takes the ion from the site of atom 8 in cell [0 0 0] to that of atom 5. At the highest image its neighbours are Zn at 2.44, Zn at 2.45, S at 3.19, Cl at 3.64, Cl at 3.71, Zn at 3.79 Å. The tries that converged had saddles at 1.119 and 1.101 eV.

| Path (Å) | x | y | z | Energy (eV) |
| --- | --- | --- | --- | --- |
| 0.00 | 0.343 | 0.883 | 0.031 | 0.227 |
| 0.52 | 0.385 | 0.834 | 0.026 | 0.252 |
| 1.04 | 0.428 | 0.781 | 0.016 | 0.363 |
| 1.56 | 0.477 | 0.731 | 0.005 | 0.678 |
| 2.11 | 0.537 | 0.704 | -0.002 | 1.088 |
| 2.65 | 0.598 | 0.677 | -0.007 | 1.101 |
| 3.53 | 0.646 | 0.581 | 0.003 | 0.931 |
| 4.40 | 0.724 | 0.496 | 0.021 | 0.327 |
| 5.26 | 0.818 | 0.426 | 0.032 | 0.214 |

Hop 7 takes the ion from the site of atom 6 in cell [−1 0 0] to that of atom 3. At the highest image its neighbours are Zn at 2.12, Se at 3.14, Cl at 3.19, Se at 3.52, Se at 3.56, Zn at 3.59 Å. The tries that converged had saddles at 1.265, 1.264 and 1.265 eV.

| Path (Å) | x | y | z | Energy (eV) |
| --- | --- | --- | --- | --- |
| 0.00 | -0.180 | 0.931 | 0.110 | 0.211 |
| 0.65 | -0.151 | 0.870 | 0.108 | 0.439 |
| 1.30 | -0.104 | 0.789 | 0.117 | 0.911 |
| 1.95 | -0.042 | 0.703 | 0.123 | 1.166 |
| 2.60 | 0.033 | 0.619 | 0.126 | 1.264 |
| 3.23 | 0.114 | 0.544 | 0.124 | 1.182 |
| 3.88 | 0.201 | 0.480 | 0.118 | 0.951 |
| 4.54 | 0.282 | 0.431 | 0.109 | 0.514 |
| 5.21 | 0.348 | 0.398 | 0.110 | 0.251 |

Hop 8 takes the ion from the site of atom 6 in cell [0 −1 0] to that of atom 3. At the highest image its neighbours are Zn at 2.13, Se at 3.13, Cl at 3.25, Se at 3.53, Se at 3.54, Zn at 3.57 Å. The tries that converged had saddles at 1.318, 1.319 and 1.315 eV.

| Path (Å) | x | y | z | Energy (eV) |
| --- | --- | --- | --- | --- |
| 0.00 | 0.853 | -0.104 | 0.110 | 0.211 |
| 0.67 | 0.788 | -0.068 | 0.110 | 0.464 |
| 1.34 | 0.706 | -0.017 | 0.120 | 0.970 |
| 1.99 | 0.618 | 0.047 | 0.126 | 1.229 |
| 2.64 | 0.533 | 0.121 | 0.128 | 1.315 |
| 3.30 | 0.458 | 0.207 | 0.126 | 1.215 |
| 3.95 | 0.396 | 0.294 | 0.120 | 0.959 |
| 4.60 | 0.346 | 0.373 | 0.110 | 0.480 |
| 5.24 | 0.311 | 0.433 | 0.111 | 0.252 |

Hop 9 takes the ion from the site of atom 8 in cell [1 −1 0] to that of atom 5. At the highest image its neighbours are Zn at 2.28, Zn at 2.95, Zn at 3.20, Cl at 3.34, Se at 3.50, Se at 3.74 Å. The tries that converged had saddles at 1.036, 1.361 and 1.355 eV.

| Path (Å) | x | y | z | Energy (eV) |
| --- | --- | --- | --- | --- |
| 0.00 | 1.318 | -0.093 | 0.032 | 0.227 |
| 0.72 | 1.251 | -0.036 | 0.026 | 0.296 |
| 1.43 | 1.174 | 0.013 | 0.019 | 0.577 |
| 2.16 | 1.091 | 0.055 | 0.027 | 1.006 |
| 2.89 | 1.014 | 0.101 | 0.040 | 0.930 |
| 3.61 | 0.977 | 0.174 | 0.027 | 1.036 |
| 4.37 | 0.935 | 0.261 | 0.019 | 0.621 |
| 5.12 | 0.886 | 0.341 | 0.027 | 0.299 |
| 5.88 | 0.830 | 0.412 | 0.033 | 0.214 |

Hop 10 takes the ion from the site of atom 7 in cell [0 −1 0] to that of atom 4. At the highest image its neighbours are Zn at 2.46, Zn at 2.54, Se at 3.26, Se at 3.64, Zn at 3.70, Zn at 3.82 Å. The tries that converged had saddles at 0.811, 0.800 and 0.800 eV.

| Path (Å) | x | y | z | Energy (eV) |
| --- | --- | --- | --- | --- |
| 0.00 | 0.850 | -0.075 | 0.641 | 0.010 |
| 0.69 | 0.779 | -0.012 | 0.645 | 0.052 |
| 1.38 | 0.707 | 0.052 | 0.655 | 0.278 |
| 2.06 | 0.663 | 0.131 | 0.664 | 0.726 |
| 2.75 | 0.610 | 0.211 | 0.674 | 0.800 |
| 3.39 | 0.537 | 0.260 | 0.663 | 0.678 |
| 4.04 | 0.467 | 0.305 | 0.653 | 0.260 |
| 4.69 | 0.406 | 0.375 | 0.644 | 0.045 |
| 5.34 | 0.350 | 0.440 | 0.640 | 0.001 |

Hop 11 takes the ion from the site of atom 6 in cell [0 0 0] to that of atom 5. At the highest image its neighbours are Zn at 2.24, Zn at 3.04, S at 3.32, Cl at 3.47, Cl at 3.61, Se at 3.63 Å. The tries that converged had saddles at 1.106, 1.106 and 1.106 eV.

| Path (Å) | x | y | z | Energy (eV) |
| --- | --- | --- | --- | --- |
| 0.00 | 0.835 | 0.915 | 0.107 | 0.229 |
| 0.61 | 0.820 | 0.889 | 0.094 | 0.285 |
| 1.21 | 0.813 | 0.839 | 0.077 | 0.642 |
| 1.80 | 0.823 | 0.774 | 0.068 | 0.985 |
| 2.39 | 0.831 | 0.713 | 0.050 | 1.106 |
| 3.47 | 0.866 | 0.581 | 0.033 | 0.919 |
| 4.55 | 0.872 | 0.527 | 0.030 | 0.988 |
| 5.62 | 0.828 | 0.452 | 0.027 | 0.526 |
| 6.68 | 0.824 | 0.415 | 0.033 | 0.251 |

Hop 12 takes the ion from the site of atom 5 in cell [−1 0 0] to that of atom 3. At the highest image its neighbours are Zn at 2.24, Zn at 3.06, S at 3.34, Cl at 3.55, Cl at 3.59, Se at 3.64 Å. The tries that converged had saddles at 1.112, 1.113 and 1.112 eV.

| Path (Å) | x | y | z | Energy (eV) |
| --- | --- | --- | --- | --- |
| 0.00 | -0.177 | 0.415 | 0.033 | 0.210 |
| 1.04 | -0.145 | 0.424 | 0.028 | 0.489 |
| 2.07 | -0.082 | 0.473 | 0.030 | 0.972 |
| 3.08 | -0.017 | 0.460 | 0.034 | 0.918 |
| 4.07 | 0.105 | 0.420 | 0.052 | 1.112 |
| 4.69 | 0.173 | 0.409 | 0.069 | 1.009 |
| 5.31 | 0.245 | 0.397 | 0.077 | 0.708 |
| 5.94 | 0.302 | 0.400 | 0.091 | 0.300 |
| 6.58 | 0.331 | 0.415 | 0.107 | 0.227 |

Hop 14 takes the ion from the site of atom 8 in cell [0 −1 0] to that of atom 3. At the highest image its neighbours are Zn at 2.27, Zn at 2.91, Se at 3.36, Cl at 3.55, Cl at 3.57, Se at 3.68 Å. The tries that converged had saddles at 1.317, 1.317 and 1.318 eV.

| Path (Å) | x | y | z | Energy (eV) |
| --- | --- | --- | --- | --- |
| 0.00 | 0.326 | -0.104 | 0.033 | 0.210 |
| 0.88 | 0.317 | -0.067 | 0.034 | 0.374 |
| 1.75 | 0.350 | -0.003 | 0.038 | 1.123 |
| 2.63 | 0.375 | 0.071 | 0.039 | 1.182 |
| 3.52 | 0.342 | 0.184 | 0.050 | 1.317 |
| 4.19 | 0.328 | 0.257 | 0.068 | 1.139 |
| 4.87 | 0.313 | 0.334 | 0.075 | 0.675 |
| 5.54 | 0.319 | 0.389 | 0.094 | 0.277 |
| 6.21 | 0.331 | 0.416 | 0.107 | 0.214 |

Hop 15 takes the ion from the site of atom 7 in cell [0 0 0] to that of atom 4. At the highest image its neighbours are Zn at 2.18, Zn at 2.96, Zn at 3.04, S at 3.09, Zn at 3.14, Se at 3.72 Å.

| Path (Å) | x | y | z | Energy (eV) |
| --- | --- | --- | --- | --- |
| 0.00 | 0.851 | 0.923 | 0.643 | 0.008 |
| 1.26 | 0.827 | 0.906 | 0.661 | 0.508 |
| 2.53 | 0.786 | 0.857 | 0.691 | 1.519 |
| 3.81 | 0.727 | 0.790 | 0.723 | 2.260 |
| 5.09 | 0.635 | 0.709 | 0.732 | 2.798 |
| 6.62 | 0.536 | 0.596 | 0.702 | 2.442 |
| 8.13 | 0.448 | 0.528 | 0.666 | 1.689 |
| 9.63 | 0.408 | 0.494 | 0.652 | 0.531 |
| 11.14 | 0.351 | 0.441 | 0.642 | 0.000 |

Hop 16 takes the ion from the site of atom 8 in cell [1 0 0] to that of atom 5. At the highest image its neighbours are Zn at 2.13, Se at 3.34, Cl at 3.38, S at 3.53, Zn at 3.63, Cl at 3.65 Å.

| Path (Å) | x | y | z | Energy (eV) |
| --- | --- | --- | --- | --- |
| 0.00 | 1.327 | 0.900 | 0.031 | 0.227 |
| 2.43 | 1.130 | 0.947 | 0.068 | 2.166 |
| 4.86 | 0.949 | 0.921 | 0.110 | 3.014 |
| 7.30 | 0.831 | 0.904 | 0.112 | 2.431 |
| 9.76 | 0.800 | 0.719 | 0.070 | 3.149 |
| 11.33 | 0.820 | 0.574 | 0.036 | 2.620 |
| 12.90 | 0.837 | 0.500 | 0.032 | 1.752 |
| 14.47 | 0.853 | 0.457 | 0.030 | 0.547 |
| 16.05 | 0.831 | 0.421 | 0.027 | 0.214 |

Hop 17 takes the ion from the site of atom 6 in cell [−1 −1 0] to that of atom 3. At the highest image its neighbours are Zn at 2.43, Zn at 2.55, Cl at 3.04, Cl at 3.07, Zn at 3.15, Se at 3.19 Å.

| Path (Å) | x | y | z | Energy (eV) |
| --- | --- | --- | --- | --- |
| 0.00 | -0.165 | -0.085 | 0.108 | 0.209 |
| 1.10 | -0.107 | -0.028 | 0.105 | 0.401 |
| 2.21 | -0.043 | 0.039 | 0.073 | 0.968 |
| 3.33 | -0.004 | 0.118 | 0.032 | 2.135 |
| 4.45 | 0.067 | 0.184 | 0.008 | 3.046 |
| 5.65 | 0.157 | 0.253 | 0.018 | 2.776 |
| 6.87 | 0.189 | 0.353 | 0.038 | 2.119 |
| 8.10 | 0.283 | 0.375 | 0.070 | 0.726 |
| 9.33 | 0.331 | 0.416 | 0.107 | 0.252 |

Hop 18 takes the ion from the site of atom 6 in cell [0 0 0] to that of atom 3. At the highest image its neighbours are Zn at 2.38, Zn at 2.54, Cl at 3.04, Zn at 3.05, Cl at 3.07, S at 3.12 Å.

| Path (Å) | x | y | z | Energy (eV) |
| --- | --- | --- | --- | --- |
| 0.00 | 0.836 | 0.916 | 0.108 | 0.209 |
| 1.25 | 0.794 | 0.863 | 0.069 | 0.733 |
| 2.49 | 0.772 | 0.767 | 0.035 | 2.081 |
| 3.72 | 0.674 | 0.730 | 0.014 | 2.654 |
| 4.94 | 0.607 | 0.637 | 0.005 | 2.918 |
| 6.06 | 0.539 | 0.569 | 0.032 | 2.169 |
| 7.18 | 0.458 | 0.535 | 0.072 | 1.073 |
| 8.31 | 0.390 | 0.473 | 0.104 | 0.466 |
| 9.45 | 0.332 | 0.415 | 0.108 | 0.252 |

Hop 19 takes the ion from the site of atom 7 in cell [0 0 −1] to that of atom 6. At the highest image its neighbours are Zn at 2.29, Zn at 2.31, Zn at 2.61, S at 2.94, Se at 2.99, S at 3.04 Å.

| Path (Å) | x | y | z | Energy (eV) |
| --- | --- | --- | --- | --- |
| 0.00 | 0.848 | 0.925 | -0.354 | 0.252 |
| 1.86 | 0.845 | 0.861 | -0.297 | 1.218 |
| 3.72 | 0.820 | 0.798 | -0.216 | 2.852 |
| 5.59 | 0.747 | 0.790 | -0.103 | 3.708 |
| 6.84 | 0.732 | 0.770 | -0.047 | 3.427 |
| 8.09 | 0.718 | 0.771 | -0.008 | 2.750 |
| 9.35 | 0.782 | 0.781 | 0.024 | 2.108 |
| 10.60 | 0.811 | 0.859 | 0.060 | 0.693 |
| 11.84 | 0.835 | 0.914 | 0.103 | 0.001 |

Hop 20 takes the ion from the site of atom 4 in cell [0 0 −1] to that of atom 3. At the highest image its neighbours are Zn at 2.26, Zn at 2.51, Zn at 2.56, S at 2.90, Se at 3.01, Se at 3.05 Å.

| Path (Å) | x | y | z | Energy (eV) |
| --- | --- | --- | --- | --- |
| 0.00 | 0.350 | 0.438 | -0.355 | 0.210 |
| 1.84 | 0.252 | 0.467 | -0.302 | 1.201 |
| 3.68 | 0.169 | 0.465 | -0.225 | 2.741 |
| 5.53 | 0.164 | 0.393 | -0.115 | 4.026 |
| 6.82 | 0.164 | 0.348 | -0.051 | 3.628 |
| 8.12 | 0.177 | 0.312 | -0.009 | 2.966 |
| 9.41 | 0.204 | 0.344 | 0.024 | 2.261 |
| 10.70 | 0.280 | 0.387 | 0.056 | 0.713 |
| 12.00 | 0.331 | 0.414 | 0.103 | 0.010 |

A hop's forward barrier is its saddle less its start, and its backward one the saddle less its end. The last column is the furthest that any other atom ends from where it began, which is large when the hop rearranges its surroundings.

| Hop | Length (Å) | Start (eV) | Saddle (eV) | End (eV) | Forward (eV) | Back (eV) | Steps | Others move (Å) |
| --- | --- | --- | --- | --- | --- | --- | --- | --- |
| 1 | 3.68 | 0.211 | 0.691 | 0.214 | 0.481 | 0.477 | 56 | 1.14 |
| 2 | 3.70 | 0.251 | 0.715 | 0.215 | 0.463 | 0.500 | 54 | 1.12 |
| 3 | 3.76 | 0.210 | 0.797 | 0.227 | 0.587 | 0.570 | 63 | 1.32 |
| 4 | 3.78 | 0.227 | 0.811 | 0.252 | 0.584 | 0.559 | 64 | 1.26 |
| 5 | 3.82 | 0.010 | 0.583 | 0.000 | 0.573 | 0.583 | 70 | 0.64 |
| 6 | 3.83 | 0.227 | 1.101 | 0.214 | 0.874 | 0.887 | 107 | 0.95 |
| 7 | 3.88 | 0.211 | 1.264 | 0.251 | 1.053 | 1.013 | 69 | 1.10 |
| 8 | 3.92 | 0.211 | 1.315 | 0.252 | 1.105 | 1.064 | 57 | 1.14 |
| 9 | 3.97 | 0.227 | 1.036 | 0.214 | 0.809 | 0.822 | 229 | 0.94 |
| 10 | 3.98 | 0.010 | 0.800 | 0.001 | 0.790 | 0.799 | 106 | 0.63 |
| 11 | 4.00 | 0.229 | 1.106 | 0.251 | 0.878 | 0.855 | 98 | 0.87 |
| 12 | 4.02 | 0.210 | 1.112 | 0.227 | 0.903 | 0.885 | 90 | 0.87 |
| 13 | 4.09 | did not converge |  |  |  |  |  |  |
| 14 | 4.11 | 0.210 | 1.317 | 0.214 | 1.107 | 1.103 | 336 | 0.75 |
| 15 | 6.30 | 0.008 | 2.798 | 0.000 | 2.790 | 2.798 | 118 | 0.61 |
| 16 | 6.30 | 0.227 | 3.149 | 0.214 | 2.922 | 2.935 | 191 | 0.92 |
| 17 | 6.37 | 0.209 | 3.046 | 0.252 | 2.837 | 2.794 | 59 | 0.67 |
| 18 | 6.42 | 0.209 | 2.918 | 0.252 | 2.709 | 2.666 | 94 | 0.67 |
| 19 | 6.43 | 0.252 | 3.708 | 0.001 | 3.456 | 3.707 | 163 | 0.62 |
| 20 | 6.44 | 0.210 | 4.026 | 0.010 | 3.815 | 4.016 | 129 | 0.64 |

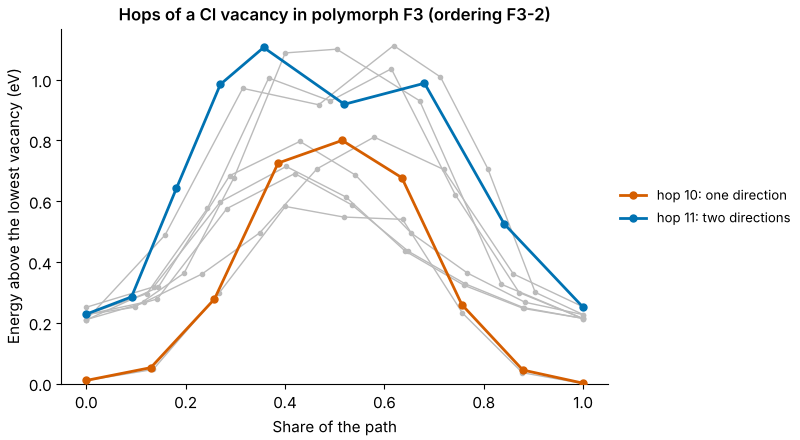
The energy along the ten lowest hops of a Cl vacancy in polymorph F3 (ordering F3-2), with a point for each image of the band. The coloured ones are those that first open a way across the crystal.

The ends also give a vacancy's energy on each kind of site. Where the lowest and highest differ, the vacancy can relax in more than one way.

| Atoms | Lowest end (eV) | Highest end (eV) |
| --- | --- | --- |
| 7 | 0.000 | 0.001 |
| 4 | 0.008 | 0.010 |
| 3 | 0.209 | 0.211 |
| 8 | 0.214 | 0.215 |
| 5 | 0.227 | 0.229 |
| 6 | 0.251 | 0.252 |

An easy hop may only rattle a vacancy between two sites. So the hops and their copies under the symmetry were added in order of their saddles, until they joined a site to its own image in another cell. That saddle, measured from the lowest vacancy, is the barrier to crossing the crystal.

| Crosses | Barrier (eV) | Set by hop |
| --- | --- | --- |
| along [1 −1 0] | 0.800 | 10 |
| within the (0 0 1) planes | 1.106 | 11 |

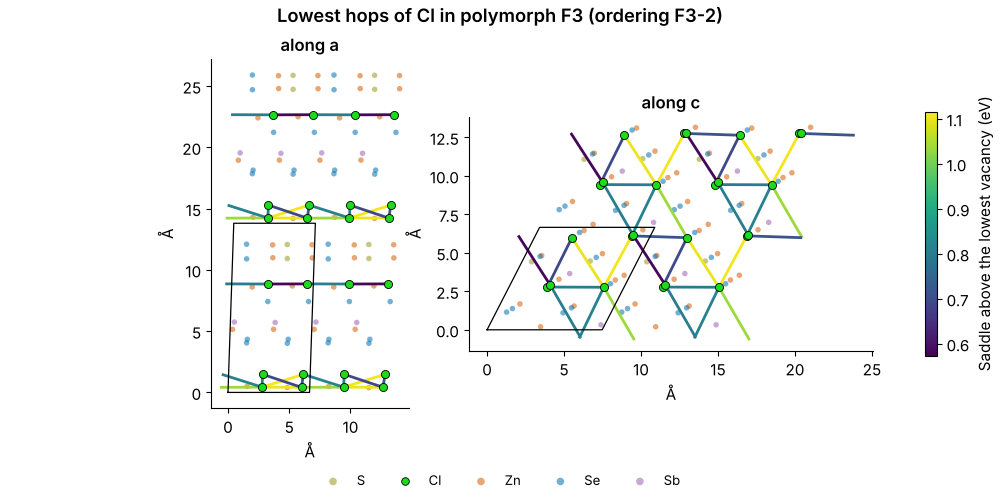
The Cl sites of polymorph F3 (ordering F3-2) (outlined) and the hops between them whose saddles lie at most 1.11 eV above the lowest vacancy, drawn as straight lines and coloured by that height. They cross the crystal within the (0 0 1) planes. The black outline is the smallest cell (a, b, c = 7.49, 7.49, 13.84 Å; α, β, γ = 87°, 87°, 63°), whose axes needn't be the conventional cell's. Hops that overlap in projection may lie at different depths.

A vacancy's strain and charge reach its images, so the limiting hop was found again in 3×3×2 cells (504 sites, 20.0 Å wide). The largest of the changes in a hop's forward barrier, its backward barrier and its saddle's height above the band's lowest point is taken as the error, or 0.01 eV if it's less.

| Hop | The band's energies in the larger box (eV) | Forward and back there (eV) | In the first box (eV) |
| --- | --- | --- | --- |
| 10 | 0.000, 0.045, 0.256, 0.695, 0.758, 0.620, 0.210, 0.029, -0.005 | 0.758, 0.763 | 0.790, 0.799 |

A Cl vacancy crosses the crystal along [1 −1 0] over 0.80 ± 0.04 eV and within the (0 0 1) planes over 1.11 eV. The error is the change in the limiting hop's own barrier in a larger box,
  though a way in more directions may need an earlier row's hop too, and share its error. It leaves out any change in that hop's height above the lowest vacancy, and the potential's own error. No chain of the hops tried crosses it in the third direction. Of the 20 bands, 1 did not converge and is left out, so an easier way may exist.

With no vacancies put in, no diffusion of Cl through the framework was resolved in 40 ps at up to 1200 K.

#### A check in DFT

Hop 10, which sets a crossing, was found again in 2×1×1 cells (55 atoms, 6.7 Å wide). VASP then gave the energies of its lower end and its saddle in r²SCAN+rVV10, at 600 eV on a 2×3×1 mesh, with the same charge and without relaxing again. The forces that DFT finds there show how far the geometries are from its own.

| Point | Energy (eV) | Gap (eV) | Largest force (eV/Å) | Root mean square (eV/Å) | On the ion (eV/Å) |
| --- | --- | --- | --- | --- | --- |
| Lower end | -642.5408 | 1.98 | 0.186 | 0.090 | 0.025 |
| Saddle | -641.6949 | 1.98 | 0.192 | 0.090 | 0.050 |

In the potential, that box's band has energies of 0.000, 0.027, 0.180, 0.603, 0.818, 0.740, 0.348, 0.050, -0.010 eV, so its barrier is 0.818 − (-0.010) = 0.828 eV. DFT's is -641.6949 − (-642.5408) = 0.846 eV.

For one limiting hop in a box of 55 atoms, r²SCAN+rVV10 gives 0.85 eV at the potential's geometries, where the potential gives 0.83. This is the hop's own barrier, from its lower end, which in the first box was 0.80 eV.

#### Hops of a Zn vacancy

Taking out one Zn ion leaves a cell of charge -2, by the nominal charges, and that was given to the potential. The box was 2×2×1 cells, with 112 sites and a width of 13.3 Å. All energies are differences at one charge. In P1 the cell's 10 Zn sites are of 10 kinds, with 70 distinct hops of up to 6.5 Å. The shortest, and any others needed to join the sites, were calculated, 31 in all. A longer hop, or a way through another element's sites, can be easier, so the barriers below are upper bounds in that respect.

For each hop both ends were relaxed, and a band of seven images between them was relaxed with its highest image climbing to the saddle, until no nudged force was over 0.03 eV/Å. Each band follows, with the moving ion's fractional coordinates. Energies are measured from the lowest point of all the bands, which is the vacancy's lowest form and can lie between two sites. A band can settle on a ridge or fail to converge, so those that failed, and those within 0.25 eV of the highest crossing, were tried twice more from other starts. The lowest is kept.

Hop 1 takes the ion from the site of atom 12 in cell [0 0 −1] to that of atom 9. At the highest image its neighbours are S at 2.24, Cl at 2.45, Se at 2.59, S at 2.61, Cl at 2.72, Zn at 3.15 Å. The tries that converged had saddles at 0.877, 0.877 and 0.876 eV.

| Path (Å) | x | y | z | Energy (eV) |
| --- | --- | --- | --- | --- |
| 0.00 | 0.380 | 0.503 | -0.197 | 0.163 |
| 0.77 | 0.376 | 0.519 | -0.175 | 0.312 |
| 1.53 | 0.377 | 0.546 | -0.130 | 0.737 |
| 2.30 | 0.366 | 0.561 | -0.083 | 0.876 |
| 2.87 | 0.335 | 0.568 | -0.051 | 0.846 |
| 3.45 | 0.292 | 0.601 | -0.029 | 0.714 |
| 4.02 | 0.235 | 0.643 | -0.008 | 0.467 |
| 4.59 | 0.177 | 0.687 | 0.010 | 0.184 |
| 5.16 | 0.143 | 0.718 | 0.021 | 0.111 |

Hop 2 takes the ion from the site of atom 18 in cell [0 0 −1] to that of atom 9. At the highest image its neighbours are Cl at 2.12, S at 2.32, Se at 2.69, Zn at 3.10, S at 3.14, Cl at 3.16 Å. The tries that converged had saddles at 0.962, 0.963 and 0.961 eV.

| Path (Å) | x | y | z | Energy (eV) |
| --- | --- | --- | --- | --- |
| 0.00 | 0.395 | 0.962 | -0.114 | 0.164 |
| 0.63 | 0.366 | 0.936 | -0.105 | 0.269 |
| 1.27 | 0.319 | 0.894 | -0.097 | 0.590 |
| 1.90 | 0.266 | 0.862 | -0.082 | 0.815 |
| 2.52 | 0.208 | 0.859 | -0.057 | 0.961 |
| 3.06 | 0.171 | 0.841 | -0.030 | 0.773 |
| 3.59 | 0.163 | 0.799 | -0.005 | 0.475 |
| 4.12 | 0.166 | 0.754 | 0.016 | 0.209 |
| 4.66 | 0.153 | 0.735 | 0.028 | 0.152 |

Hop 3 takes the ion from the site of atom 17 in cell [−1 0 −1] to that of atom 9. At the highest image its neighbours are S at 2.24, Cl at 2.47, Se at 2.56, Se at 2.63, Cl at 2.81, Zn at 3.18 Å. The tries that converged had saddles at 0.883, 0.883 and 0.883 eV.

| Path (Å) | x | y | z | Energy (eV) |
| --- | --- | --- | --- | --- |
| 0.00 | -0.083 | 0.959 | -0.199 | 0.164 |
| 0.75 | -0.069 | 0.953 | -0.174 | 0.311 |
| 1.49 | -0.045 | 0.954 | -0.131 | 0.764 |
| 2.22 | -0.023 | 0.947 | -0.086 | 0.883 |
| 2.80 | -0.008 | 0.921 | -0.053 | 0.833 |
| 3.37 | 0.023 | 0.879 | -0.029 | 0.723 |
| 3.95 | 0.063 | 0.823 | -0.008 | 0.477 |
| 4.53 | 0.106 | 0.762 | 0.010 | 0.186 |
| 5.12 | 0.138 | 0.724 | 0.021 | 0.099 |

Hop 4 takes the ion from the site of atom 18 in cell [0 0 0] to that of atom 12. At the highest image its neighbours are S at 2.19, S at 2.29, Cl at 2.42, Zn at 3.05, Se at 3.15, Se at 3.19 Å. The tries that converged had saddles at 0.989, 0.988 and 0.988 eV.

| Path (Å) | x | y | z | Energy (eV) |
| --- | --- | --- | --- | --- |
| 0.00 | 0.408 | 0.953 | 0.869 | 0.111 |
| 0.57 | 0.397 | 0.925 | 0.865 | 0.171 |
| 1.15 | 0.370 | 0.878 | 0.861 | 0.441 |
| 1.74 | 0.341 | 0.824 | 0.857 | 0.676 |
| 2.35 | 0.335 | 0.763 | 0.853 | 0.868 |
| 2.96 | 0.356 | 0.687 | 0.852 | 0.988 |
| 3.70 | 0.377 | 0.601 | 0.828 | 0.745 |
| 4.44 | 0.391 | 0.539 | 0.804 | 0.267 |
| 5.16 | 0.404 | 0.504 | 0.796 | 0.151 |

Hop 5 takes the ion from the site of atom 14 in cell [0 0 1] to that of atom 13. At the highest image its neighbours are Cl at 2.12, Se at 2.40, Se at 2.71, Cl at 3.13, Zn at 3.18, S at 3.20 Å. The tries that converged had saddles at 0.938, 0.972 and 0.971 eV.

| Path (Å) | x | y | z | Energy (eV) |
| --- | --- | --- | --- | --- |
| 0.00 | 0.658 | 0.240 | 1.036 | 0.170 |
| 0.67 | 0.690 | 0.252 | 1.014 | 0.284 |
| 1.34 | 0.750 | 0.253 | 0.985 | 0.671 |
| 2.01 | 0.785 | 0.289 | 0.950 | 0.938 |
| 2.56 | 0.786 | 0.340 | 0.926 | 0.805 |
| 3.10 | 0.800 | 0.386 | 0.908 | 0.573 |
| 3.65 | 0.835 | 0.428 | 0.897 | 0.322 |
| 4.20 | 0.870 | 0.464 | 0.889 | 0.064 |
| 4.74 | 0.889 | 0.484 | 0.882 | 0.000 |

Hop 6 takes the ion from the site of atom 17 in cell [−1 0 0] to that of atom 12. At the highest image its neighbours are S at 2.23, Cl at 2.35, Cl at 2.40, S at 2.90, Se at 2.97, Zn at 3.56 Å. The tries that converged had saddles at 0.836, 0.836 and 0.836 eV.

| Path (Å) | x | y | z | Energy (eV) |
| --- | --- | --- | --- | --- |
| 0.00 | -0.084 | 0.959 | 0.798 | 0.111 |
| 0.60 | -0.062 | 0.936 | 0.791 | 0.160 |
| 1.20 | -0.006 | 0.887 | 0.774 | 0.429 |
| 1.80 | 0.059 | 0.829 | 0.754 | 0.645 |
| 2.41 | 0.116 | 0.778 | 0.746 | 0.754 |
| 3.02 | 0.170 | 0.728 | 0.745 | 0.836 |
| 3.78 | 0.259 | 0.651 | 0.763 | 0.707 |
| 4.55 | 0.332 | 0.561 | 0.785 | 0.274 |
| 5.32 | 0.381 | 0.502 | 0.799 | 0.098 |

Hop 7 takes the ion from the site of atom 18 in cell [0 0 0] to that of atom 13. At the highest image its neighbours are S at 2.23, Cl at 2.34, Cl at 2.37, S at 3.01, Se at 3.07, Zn at 3.66 Å. The tries that converged had saddles at 0.822, 0.822 and 0.822 eV.

| Path (Å) | x | y | z | Energy (eV) |
| --- | --- | --- | --- | --- |
| 0.00 | 0.409 | 0.952 | 0.869 | 0.170 |
| 0.62 | 0.431 | 0.928 | 0.876 | 0.235 |
| 1.24 | 0.486 | 0.876 | 0.895 | 0.507 |
| 1.87 | 0.550 | 0.812 | 0.916 | 0.667 |
| 2.50 | 0.601 | 0.762 | 0.923 | 0.753 |
| 3.12 | 0.650 | 0.708 | 0.925 | 0.822 |
| 3.89 | 0.745 | 0.637 | 0.907 | 0.726 |
| 4.67 | 0.824 | 0.552 | 0.883 | 0.333 |
| 5.45 | 0.875 | 0.497 | 0.867 | 0.151 |

Hop 8 takes the ion from the site of atom 17 in cell [0 0 0] to that of atom 13. At the highest image its neighbours are S at 2.19, S at 2.29, Cl at 2.42, Se at 3.07, Zn at 3.10, Se at 3.25 Å. The tries that converged had saddles at 1.005, 1.005 and 1.005 eV.

| Path (Å) | x | y | z | Energy (eV) |
| --- | --- | --- | --- | --- |
| 0.00 | 0.915 | 0.959 | 0.796 | 0.170 |
| 0.58 | 0.905 | 0.927 | 0.801 | 0.241 |
| 1.17 | 0.875 | 0.878 | 0.806 | 0.531 |
| 1.75 | 0.844 | 0.824 | 0.809 | 0.726 |
| 2.34 | 0.839 | 0.766 | 0.812 | 0.881 |
| 2.93 | 0.857 | 0.697 | 0.812 | 1.005 |
| 3.67 | 0.879 | 0.604 | 0.832 | 0.767 |
| 4.41 | 0.887 | 0.539 | 0.860 | 0.234 |
| 5.14 | 0.898 | 0.498 | 0.870 | 0.098 |

Hop 9 takes the ion from the site of atom 15 in cell [0 0 0] to that of atom 13. At the highest image its neighbours are S at 2.25, Cl at 2.42, Se at 2.58, S at 2.78, Se at 2.82, Zn at 3.10 Å. The tries that converged had saddles at 1.135, 1.135 and 1.137 eV.

| Path (Å) | x | y | z | Energy (eV) |
| --- | --- | --- | --- | --- |
| 0.00 | 0.656 | 0.739 | 0.636 | 0.170 |
| 0.67 | 0.693 | 0.705 | 0.650 | 0.304 |
| 1.35 | 0.762 | 0.652 | 0.674 | 0.734 |
| 2.03 | 0.823 | 0.602 | 0.699 | 1.033 |
| 2.70 | 0.863 | 0.575 | 0.734 | 1.135 |
| 3.36 | 0.875 | 0.568 | 0.775 | 0.959 |
| 3.99 | 0.875 | 0.540 | 0.814 | 0.664 |
| 4.63 | 0.872 | 0.512 | 0.850 | 0.265 |
| 5.26 | 0.877 | 0.495 | 0.869 | 0.189 |

Hop 10 takes the ion from the site of atom 18 in cell [0 0 0] to that of atom 15. At the highest image its neighbours are S at 2.24, Cl at 2.43, Se at 2.57, Se at 2.78, Se at 2.85, Zn at 3.11 Å. The tries that converged had saddles at 1.135, 1.135 and 1.135 eV.

| Path (Å) | x | y | z | Energy (eV) |
| --- | --- | --- | --- | --- |
| 0.00 | 0.408 | 0.955 | 0.871 | 0.189 |
| 0.64 | 0.423 | 0.950 | 0.852 | 0.257 |
| 1.30 | 0.451 | 0.951 | 0.816 | 0.653 |
| 1.95 | 0.482 | 0.954 | 0.776 | 0.997 |
| 2.62 | 0.493 | 0.945 | 0.735 | 1.135 |
| 3.30 | 0.521 | 0.907 | 0.698 | 1.018 |
| 3.99 | 0.573 | 0.845 | 0.672 | 0.716 |
| 4.68 | 0.627 | 0.774 | 0.648 | 0.274 |
| 5.38 | 0.658 | 0.738 | 0.635 | 0.151 |

Hop 11 takes the ion from the site of atom 14 in cell [0 0 1] to that of atom 12. At the highest image its neighbours are Se at 2.31, Cl at 2.32, Cl at 2.33, S at 2.86, S at 3.18, Zn at 3.21 Å. The tries that converged had saddles at 0.986, 0.986 and 0.986 eV.

| Path (Å) | x | y | z | Energy (eV) |
| --- | --- | --- | --- | --- |
| 0.00 | 0.642 | 0.232 | 1.021 | 0.112 |
| 0.58 | 0.617 | 0.272 | 1.013 | 0.214 |
| 1.15 | 0.582 | 0.331 | 0.997 | 0.539 |
| 1.71 | 0.553 | 0.382 | 0.979 | 0.861 |
| 2.28 | 0.533 | 0.418 | 0.959 | 0.986 |
| 3.05 | 0.480 | 0.457 | 0.921 | 0.933 |
| 3.82 | 0.450 | 0.465 | 0.875 | 0.704 |
| 4.59 | 0.428 | 0.463 | 0.831 | 0.169 |
| 5.36 | 0.414 | 0.467 | 0.806 | 0.001 |

Hop 12 takes the ion from the site of atom 13 in cell [0 0 0] to that of atom 12. At the highest image its neighbours are S at 2.18, Se at 2.36, Cl at 2.49, Zn at 3.12, Se at 3.20, S at 3.22 Å. The tries that converged had saddles at 1.162, 1.162 and 1.162 eV.

| Path (Å) | x | y | z | Energy (eV) |
| --- | --- | --- | --- | --- |
| 0.00 | 0.882 | 0.493 | 0.869 | 0.112 |
| 0.64 | 0.847 | 0.477 | 0.866 | 0.216 |
| 1.28 | 0.794 | 0.446 | 0.862 | 0.532 |
| 1.91 | 0.738 | 0.420 | 0.858 | 0.757 |
| 2.53 | 0.678 | 0.420 | 0.855 | 1.015 |
| 3.16 | 0.597 | 0.444 | 0.852 | 1.162 |
| 3.91 | 0.512 | 0.465 | 0.827 | 0.851 |
| 4.67 | 0.445 | 0.482 | 0.804 | 0.300 |
| 5.42 | 0.406 | 0.497 | 0.795 | 0.170 |

Hop 13 takes the ion from the site of atom 16 in cell [0 1 0] to that of atom 11. At the highest image its neighbours are Se at 2.38, Se at 2.60, Se at 2.62, Se at 2.84, Se at 2.87, Zn at 3.19 Å. The tries that converged had saddles at 1.696, 1.697 and 1.697 eV.

| Path (Å) | x | y | z | Energy (eV) |
| --- | --- | --- | --- | --- |
| 0.00 | 0.454 | 1.018 | 0.367 | 0.703 |
| 0.63 | 0.488 | 0.983 | 0.381 | 0.801 |
| 1.26 | 0.561 | 0.928 | 0.396 | 1.207 |
| 1.89 | 0.636 | 0.865 | 0.410 | 1.570 |
| 2.50 | 0.708 | 0.795 | 0.417 | 1.696 |
| 3.12 | 0.779 | 0.722 | 0.411 | 1.572 |
| 3.76 | 0.843 | 0.646 | 0.398 | 1.212 |
| 4.39 | 0.899 | 0.573 | 0.382 | 0.798 |
| 5.03 | 0.935 | 0.536 | 0.369 | 0.690 |

Hop 14 takes the ion from the site of atom 18 in cell [1 0 0] to that of atom 17. At the highest image its neighbours are Se at 2.27, S at 2.28, Cl at 2.42, Zn at 3.03, S at 3.08, Zn at 3.25 Å. The tries that converged had saddles at 1.171, 1.171 and 1.171 eV.

| Path (Å) | x | y | z | Energy (eV) |
| --- | --- | --- | --- | --- |
| 0.00 | 1.379 | 0.979 | 0.868 | 0.099 |
| 0.75 | 1.339 | 0.962 | 0.864 | 0.225 |
| 1.50 | 1.277 | 0.923 | 0.859 | 0.619 |
| 2.24 | 1.206 | 0.902 | 0.855 | 0.942 |
| 2.99 | 1.121 | 0.925 | 0.854 | 1.171 |
| 3.60 | 1.042 | 0.950 | 0.842 | 1.002 |
| 4.21 | 0.988 | 0.960 | 0.818 | 0.556 |
| 4.82 | 0.947 | 0.971 | 0.801 | 0.226 |
| 5.43 | 0.920 | 0.983 | 0.795 | 0.151 |

Hop 15 takes the ion from the site of atom 17 in cell [0 −1 −1] to that of atom 14. At the highest image its neighbours are Se at 2.32, Cl at 2.35, Cl at 2.36, Se at 2.75, S at 3.12, Zn at 3.21 Å. The tries that converged had saddles at 0.935, 0.934 and 0.932 eV.

| Path (Å) | x | y | z | Energy (eV) |
| --- | --- | --- | --- | --- |
| 0.00 | 0.882 | -0.009 | -0.195 | 0.000 |
| 0.76 | 0.878 | 0.002 | -0.169 | 0.159 |
| 1.52 | 0.881 | 0.021 | -0.125 | 0.692 |
| 2.28 | 0.876 | 0.050 | -0.080 | 0.926 |
| 3.04 | 0.844 | 0.113 | -0.046 | 0.932 |
| 3.66 | 0.805 | 0.138 | -0.020 | 0.871 |
| 4.27 | 0.755 | 0.165 | -0.001 | 0.565 |
| 4.88 | 0.691 | 0.201 | 0.015 | 0.208 |
| 5.48 | 0.649 | 0.225 | 0.023 | 0.099 |

Hop 16 takes the ion from the site of atom 15 in cell [0 0 0] to that of atom 12. At the highest image its neighbours are S at 2.23, Cl at 2.26, Se at 2.65, Se at 2.80, Zn at 3.59, Zn at 3.71 Å. The tries that converged had saddles at 1.111, 1.110 and 1.247 eV.

| Path (Å) | x | y | z | Energy (eV) |
| --- | --- | --- | --- | --- |
| 0.00 | 0.663 | 0.742 | 0.638 | 0.111 |
| 0.74 | 0.642 | 0.720 | 0.643 | 0.175 |
| 1.47 | 0.593 | 0.670 | 0.644 | 0.445 |
| 2.20 | 0.553 | 0.613 | 0.650 | 0.658 |
| 2.91 | 0.563 | 0.541 | 0.671 | 1.000 |
| 3.60 | 0.566 | 0.476 | 0.702 | 1.110 |
| 4.43 | 0.498 | 0.482 | 0.745 | 0.827 |
| 5.27 | 0.426 | 0.504 | 0.782 | 0.303 |
| 6.12 | 0.406 | 0.501 | 0.798 | 0.190 |

Hop 17 takes the ion from the site of atom 14 in cell [0 0 0] to that of atom 9. At the highest image its neighbours are Cl at 2.15, Cl at 2.27, Cl at 2.36, S at 2.95, Se at 3.37, Zn at 3.41 Å. The tries that converged had saddles at 0.570, 0.570 and 0.570 eV.

| Path (Å) | x | y | z | Energy (eV) |
| --- | --- | --- | --- | --- |
| 0.00 | 0.636 | 0.235 | 0.041 | 0.165 |
| 0.86 | 0.608 | 0.291 | 0.037 | 0.340 |
| 1.74 | 0.548 | 0.404 | 0.026 | 0.511 |
| 2.60 | 0.501 | 0.485 | 0.032 | 0.511 |
| 3.47 | 0.482 | 0.561 | 0.058 | 0.516 |
| 4.36 | 0.407 | 0.579 | 0.031 | 0.570 |
| 5.11 | 0.303 | 0.625 | 0.022 | 0.528 |
| 5.86 | 0.205 | 0.678 | 0.031 | 0.169 |
| 6.61 | 0.143 | 0.711 | 0.034 | 0.000 |

Hop 18 takes the ion from the site of atom 15 in cell [−1 0 0] to that of atom 10. At the highest image its neighbours are Se at 2.36, Cl at 2.38, Cl at 2.44, Se at 2.76, S at 2.83, Zn at 3.21 Å. The tries that converged had saddles at 1.090, 1.087 and 1.088 eV.

| Path (Å) | x | y | z | Energy (eV) |
| --- | --- | --- | --- | --- |
| 0.00 | -0.333 | 0.733 | 0.626 | 0.116 |
| 0.86 | -0.270 | 0.689 | 0.636 | 0.355 |
| 1.71 | -0.165 | 0.610 | 0.656 | 0.979 |
| 2.55 | -0.054 | 0.533 | 0.660 | 1.087 |
| 3.18 | 0.004 | 0.487 | 0.652 | 1.006 |
| 3.80 | 0.055 | 0.436 | 0.644 | 0.897 |
| 4.43 | 0.106 | 0.356 | 0.631 | 0.615 |
| 5.05 | 0.146 | 0.290 | 0.621 | 0.256 |
| 5.68 | 0.160 | 0.259 | 0.619 | 0.189 |

Hop 19 takes the ion from the site of atom 15 in cell [0 −1 0] to that of atom 10. At the highest image its neighbours are Se at 2.37, Cl at 2.39, Cl at 2.48, S at 2.75, Se at 2.76, Zn at 3.21 Å. The tries that converged had saddles at 1.059, 1.058 and 1.059 eV.

| Path (Å) | x | y | z | Energy (eV) |
| --- | --- | --- | --- | --- |
| 0.00 | 0.653 | -0.251 | 0.627 | 0.117 |
| 0.86 | 0.608 | -0.192 | 0.637 | 0.338 |
| 1.71 | 0.530 | -0.089 | 0.657 | 0.950 |
| 2.54 | 0.454 | 0.021 | 0.663 | 1.058 |
| 3.21 | 0.408 | 0.082 | 0.655 | 0.994 |
| 3.86 | 0.354 | 0.136 | 0.645 | 0.898 |
| 4.50 | 0.272 | 0.189 | 0.631 | 0.606 |
| 5.14 | 0.206 | 0.228 | 0.622 | 0.252 |
| 5.80 | 0.177 | 0.242 | 0.619 | 0.189 |

Hop 20 takes the ion from the site of atom 14 in cell [−1 1 0] to that of atom 9. At the highest image its neighbours are Cl at 2.16, Cl at 2.29, Cl at 2.39, S at 2.86, Se at 3.24, Zn at 3.34 Å. The tries that converged had saddles at 0.574, 0.574 and 0.574 eV.

| Path (Å) | x | y | z | Energy (eV) |
| --- | --- | --- | --- | --- |
| 0.00 | -0.349 | 1.219 | 0.041 | 0.164 |
| 0.69 | -0.298 | 1.189 | 0.038 | 0.283 |
| 1.37 | -0.213 | 1.142 | 0.028 | 0.543 |
| 2.04 | -0.124 | 1.094 | 0.024 | 0.500 |
| 2.71 | -0.061 | 1.052 | 0.030 | 0.541 |
| 3.39 | -0.013 | 0.990 | 0.023 | 0.574 |
| 4.13 | 0.038 | 0.885 | 0.019 | 0.537 |
| 4.89 | 0.093 | 0.788 | 0.029 | 0.177 |
| 5.65 | 0.130 | 0.723 | 0.033 | 0.000 |

Hop 21 takes the ion from the site of atom 13 in cell [−1 0 0] to that of atom 12. At the highest image its neighbours are S at 2.18, Se at 2.35, Cl at 2.49, Se at 3.12, Zn at 3.17, S at 3.28 Å. The tries that converged had saddles at 1.168, 1.168 and 1.168 eV.

| Path (Å) | x | y | z | Energy (eV) |
| --- | --- | --- | --- | --- |
| 0.00 | -0.099 | 0.490 | 0.872 | 0.114 |
| 0.75 | -0.056 | 0.478 | 0.861 | 0.248 |
| 1.49 | 0.016 | 0.465 | 0.836 | 0.850 |
| 2.23 | 0.107 | 0.446 | 0.814 | 1.168 |
| 2.86 | 0.184 | 0.424 | 0.811 | 1.027 |
| 3.49 | 0.241 | 0.426 | 0.808 | 0.788 |
| 4.12 | 0.299 | 0.454 | 0.805 | 0.594 |
| 4.75 | 0.352 | 0.487 | 0.801 | 0.270 |
| 5.38 | 0.388 | 0.500 | 0.796 | 0.170 |

Hop 22 takes the ion from the site of atom 18 in cell [0 0 0] to that of atom 17. At the highest image its neighbours are S at 2.27, Se at 2.28, Cl at 2.42, S at 2.98, Zn at 3.08, Zn at 3.24 Å. The tries that converged had saddles at 1.202, 1.203 and 1.202 eV.

| Path (Å) | x | y | z | Energy (eV) |
| --- | --- | --- | --- | --- |
| 0.00 | 0.413 | 0.978 | 0.871 | 0.099 |
| 0.81 | 0.460 | 0.962 | 0.861 | 0.250 |
| 1.60 | 0.534 | 0.949 | 0.834 | 0.895 |
| 2.38 | 0.633 | 0.925 | 0.812 | 1.202 |
| 2.99 | 0.697 | 0.907 | 0.811 | 1.024 |
| 3.59 | 0.751 | 0.913 | 0.810 | 0.762 |
| 4.19 | 0.805 | 0.944 | 0.808 | 0.539 |
| 4.81 | 0.854 | 0.976 | 0.803 | 0.226 |
| 5.44 | 0.884 | 0.986 | 0.798 | 0.151 |

Hop 23 takes the ion from the site of atom 16 in cell [1 0 0] to that of atom 11. At the highest image its neighbours are Se at 2.37, Se at 2.64, Se at 2.65, Se at 2.81, Se at 2.84, Zn at 3.12 Å. The tries that converged had saddles at 1.825, 1.825 and 1.826 eV.

| Path (Å) | x | y | z | Energy (eV) |
| --- | --- | --- | --- | --- |
| 0.00 | 1.440 | 0.032 | 0.367 | 0.703 |
| 0.63 | 1.408 | 0.063 | 0.379 | 0.793 |
| 1.27 | 1.354 | 0.135 | 0.394 | 1.219 |
| 1.91 | 1.290 | 0.214 | 0.408 | 1.650 |
| 2.56 | 1.216 | 0.292 | 0.416 | 1.825 |
| 3.20 | 1.139 | 0.365 | 0.409 | 1.667 |
| 3.86 | 1.060 | 0.430 | 0.396 | 1.239 |
| 4.52 | 0.983 | 0.487 | 0.380 | 0.790 |
| 5.17 | 0.950 | 0.522 | 0.368 | 0.689 |

Hop 24 takes the ion from the site of atom 13 in cell [−1 0 −1] to that of atom 9. At the highest image its neighbours are S at 2.20, Cl at 2.24, Cl at 2.38, Se at 3.27, Cl at 3.47, Zn at 3.63 Å. The tries that converged had saddles at 0.959, 0.955 and 0.956 eV.

| Path (Å) | x | y | z | Energy (eV) |
| --- | --- | --- | --- | --- |
| 0.00 | -0.097 | 0.497 | -0.129 | 0.164 |
| 0.82 | -0.061 | 0.486 | -0.102 | 0.378 |
| 1.64 | 0.010 | 0.459 | -0.064 | 0.835 |
| 2.45 | 0.049 | 0.484 | -0.019 | 0.955 |
| 3.13 | 0.028 | 0.552 | 0.007 | 0.828 |
| 3.81 | 0.027 | 0.597 | 0.016 | 0.629 |
| 4.50 | 0.068 | 0.644 | 0.017 | 0.564 |
| 5.19 | 0.118 | 0.696 | 0.017 | 0.240 |
| 5.90 | 0.146 | 0.724 | 0.020 | 0.170 |

Hop 25 takes the ion from the site of atom 17 in cell [0 0 0] to that of atom 15. At the highest image its neighbours are Cl at 2.15, S at 2.33, Se at 2.55, S at 3.08, Zn at 3.11, Se at 3.30 Å. The tries that converged had saddles at 1.216, 1.217 and 1.241 eV.

| Path (Å) | x | y | z | Energy (eV) |
| --- | --- | --- | --- | --- |
| 0.00 | 0.902 | 0.972 | 0.782 | 0.191 |
| 0.59 | 0.888 | 0.955 | 0.779 | 0.238 |
| 1.18 | 0.853 | 0.921 | 0.775 | 0.520 |
| 1.77 | 0.809 | 0.883 | 0.770 | 0.817 |
| 2.36 | 0.766 | 0.867 | 0.756 | 1.038 |
| 2.95 | 0.714 | 0.877 | 0.732 | 1.216 |
| 3.85 | 0.668 | 0.847 | 0.684 | 0.763 |
| 4.75 | 0.682 | 0.773 | 0.648 | 0.256 |
| 5.63 | 0.670 | 0.752 | 0.630 | 0.099 |

Hop 26 takes the ion from the site of atom 11 in cell [−1 0 0] to that of atom 10. At the highest image its neighbours are Se at 2.37, Cl at 2.38, Se at 2.46, Se at 2.99, Se at 3.52, Zn at 3.61 Å. The tries that converged had saddles at 1.160 and 1.159 eV.

| Path (Å) | x | y | z | Energy (eV) |
| --- | --- | --- | --- | --- |
| 0.00 | -0.055 | 0.532 | 0.374 | 0.117 |
| 0.94 | -0.031 | 0.501 | 0.402 | 0.247 |
| 1.87 | 0.043 | 0.438 | 0.441 | 0.810 |
| 2.81 | 0.120 | 0.373 | 0.483 | 1.078 |
| 3.75 | 0.149 | 0.363 | 0.540 | 1.159 |
| 4.39 | 0.156 | 0.318 | 0.575 | 0.986 |
| 5.06 | 0.157 | 0.276 | 0.606 | 0.755 |
| 5.74 | 0.158 | 0.256 | 0.618 | 0.714 |
| 6.44 | 0.154 | 0.256 | 0.619 | 0.704 |

Hop 27 takes the ion from the site of atom 12 in cell [0 0 0] to that of atom 10. At the highest image its neighbours are Cl at 2.14, Se at 2.44, Se at 2.53, S at 3.06, Zn at 3.18, Se at 3.25 Å. The tries that converged had saddles at 1.243, 1.242 and 1.268 eV.

| Path (Å) | x | y | z | Energy (eV) |
| --- | --- | --- | --- | --- |
| 0.00 | 0.399 | 0.492 | 0.787 | 0.116 |
| 0.62 | 0.383 | 0.482 | 0.781 | 0.162 |
| 1.23 | 0.350 | 0.448 | 0.777 | 0.451 |
| 1.84 | 0.311 | 0.404 | 0.770 | 0.779 |
| 2.45 | 0.294 | 0.359 | 0.754 | 1.037 |
| 3.07 | 0.305 | 0.305 | 0.728 | 1.242 |
| 3.98 | 0.273 | 0.261 | 0.679 | 0.805 |
| 4.89 | 0.197 | 0.272 | 0.642 | 0.266 |
| 5.79 | 0.175 | 0.257 | 0.623 | 0.111 |

Hop 28 takes the ion from the site of atom 17 in cell [0 −1 0] to that of atom 13. At the highest image its neighbours are Se at 2.27, Se at 2.35, Cl at 2.48, Zn at 3.10, S at 3.14, S at 3.30 Å. The tries that converged had saddles at 1.330, 1.330 and 1.330 eV.

| Path (Å) | x | y | z | Energy (eV) |
| --- | --- | --- | --- | --- |
| 0.00 | 0.914 | -0.013 | 0.795 | 0.170 |
| 0.80 | 0.896 | 0.032 | 0.805 | 0.330 |
| 1.59 | 0.876 | 0.104 | 0.830 | 0.986 |
| 2.37 | 0.851 | 0.195 | 0.854 | 1.330 |
| 3.02 | 0.822 | 0.280 | 0.856 | 1.165 |
| 3.66 | 0.823 | 0.334 | 0.859 | 0.836 |
| 4.31 | 0.851 | 0.386 | 0.862 | 0.541 |
| 4.96 | 0.886 | 0.436 | 0.865 | 0.204 |
| 5.61 | 0.903 | 0.468 | 0.867 | 0.099 |

Hop 30 takes the ion from the site of atom 13 in cell [−1 0 0] to that of atom 10. At the highest image its neighbours are Se at 2.34, Cl at 2.41, Se at 2.52, S at 2.78, S at 2.93, Zn at 3.03 Å. The tries that converged had saddles at 1.246, 1.246 and 1.246 eV.

| Path (Å) | x | y | z | Energy (eV) |
| --- | --- | --- | --- | --- |
| 0.00 | -0.093 | 0.465 | 0.865 | 0.115 |
| 0.73 | -0.076 | 0.460 | 0.843 | 0.221 |
| 1.47 | -0.047 | 0.467 | 0.801 | 0.740 |
| 2.20 | -0.014 | 0.467 | 0.756 | 1.140 |
| 2.93 | 0.010 | 0.443 | 0.711 | 1.246 |
| 3.59 | 0.054 | 0.400 | 0.682 | 1.132 |
| 4.24 | 0.097 | 0.343 | 0.661 | 0.756 |
| 4.89 | 0.140 | 0.277 | 0.643 | 0.274 |
| 5.53 | 0.162 | 0.246 | 0.634 | 0.170 |

Hop 31 takes the ion from the site of atom 16 in cell [0 0 0] to that of atom 14. At the highest image its neighbours are Cl at 2.31, Cl at 2.31, Se at 2.39, Se at 3.12, Se at 3.18, Cl at 3.93 Å. The tries that converged had saddles at 1.671, 1.671 and 1.671 eV.

| Path (Å) | x | y | z | Energy (eV) |
| --- | --- | --- | --- | --- |
| 0.00 | 0.454 | 0.033 | 0.366 | 0.001 |
| 0.90 | 0.456 | 0.038 | 0.319 | 0.294 |
| 1.80 | 0.465 | 0.049 | 0.267 | 1.060 |
| 2.70 | 0.498 | 0.080 | 0.226 | 1.409 |
| 3.61 | 0.558 | 0.136 | 0.196 | 1.671 |
| 4.50 | 0.613 | 0.195 | 0.170 | 1.465 |
| 5.40 | 0.661 | 0.245 | 0.141 | 0.931 |
| 6.27 | 0.656 | 0.239 | 0.084 | 0.878 |
| 7.15 | 0.650 | 0.233 | 0.039 | 0.689 |

A hop's forward barrier is its saddle less its start, and its backward one the saddle less its end. The last column is the furthest that any other atom ends from where it began, which is large when the hop rearranges its surroundings.

| Hop | Length (Å) | Start (eV) | Saddle (eV) | End (eV) | Forward (eV) | Back (eV) | Steps | Others move (Å) |
| --- | --- | --- | --- | --- | --- | --- | --- | --- |
| 1 | 3.73 | 0.163 | 0.876 | 0.111 | 0.714 | 0.765 | 83 | 0.36 |
| 2 | 3.74 | 0.164 | 0.961 | 0.152 | 0.797 | 0.810 | 92 | 0.32 |
| 3 | 3.75 | 0.164 | 0.883 | 0.099 | 0.719 | 0.784 | 97 | 0.36 |
| 4 | 3.78 | 0.111 | 0.988 | 0.151 | 0.877 | 0.837 | 70 | 0.26 |
| 5 | 3.78 | 0.170 | 0.938 | 0.000 | 0.769 | 0.938 | 64 | 0.45 |
| 6 | 3.80 | 0.111 | 0.836 | 0.098 | 0.724 | 0.737 | 63 | 0.27 |
| 7 | 3.80 | 0.170 | 0.822 | 0.151 | 0.652 | 0.670 | 64 | 0.36 |
| 8 | 3.82 | 0.170 | 1.005 | 0.098 | 0.835 | 0.907 | 60 | 0.33 |
| 9 | 3.85 | 0.170 | 1.135 | 0.189 | 0.965 | 0.946 | 56 | 0.31 |
| 10 | 3.86 | 0.189 | 1.135 | 0.151 | 0.946 | 0.984 | 60 | 0.25 |
| 11 | 3.86 | 0.112 | 0.986 | 0.001 | 0.874 | 0.985 | 67 | 0.59 |
| 12 | 3.87 | 0.112 | 1.162 | 0.170 | 1.050 | 0.992 | 65 | 0.37 |
| 13 | 3.87 | 0.703 | 1.696 | 0.690 | 0.993 | 1.006 | 58 | 0.29 |
| 14 | 3.88 | 0.099 | 1.171 | 0.151 | 1.072 | 1.020 | 73 | 0.38 |
| 15 | 3.88 | 0.000 | 0.932 | 0.099 | 0.932 | 0.833 | 59 | 0.58 |
| 16 | 3.89 | 0.111 | 1.110 | 0.190 | 0.999 | 0.920 | 98 | 0.28 |
| 17 | 3.89 | 0.165 | 0.570 | 0.000 | 0.405 | 0.569 | 81 | 0.45 |
| 18 | 3.90 | 0.116 | 1.087 | 0.189 | 0.970 | 0.898 | 61 | 0.42 |
| 19 | 3.91 | 0.117 | 1.058 | 0.189 | 0.942 | 0.869 | 72 | 0.41 |
| 20 | 3.91 | 0.164 | 0.574 | 0.000 | 0.409 | 0.574 | 67 | 0.44 |
| 21 | 3.91 | 0.114 | 1.168 | 0.170 | 1.054 | 0.998 | 60 | 0.31 |
| 22 | 3.92 | 0.099 | 1.202 | 0.151 | 1.103 | 1.051 | 73 | 0.42 |
| 23 | 3.92 | 0.703 | 1.825 | 0.689 | 1.122 | 1.136 | 60 | 0.30 |
| 24 | 3.93 | 0.164 | 0.955 | 0.170 | 0.791 | 0.786 | 117 | 0.39 |
| 25 | 3.94 | 0.191 | 1.216 | 0.099 | 1.025 | 1.117 | 101 | 0.25 |
| 26 | 3.97 | 0.117 | 1.159 | 0.704 | 1.042 | 0.456 | 155 | 0.30 |
| 27 | 3.97 | 0.116 | 1.242 | 0.111 | 1.126 | 1.131 | 88 | 0.27 |
| 28 | 3.97 | 0.170 | 1.330 | 0.099 | 1.160 | 1.231 | 56 | 0.37 |
| 29 | 3.98 | did not converge |  |  |  |  |  |  |
| 30 | 3.98 | 0.115 | 1.246 | 0.170 | 1.131 | 1.076 | 60 | 0.45 |
| 31 | 5.17 | 0.001 | 1.671 | 0.689 | 1.670 | 0.982 | 81 | 0.39 |

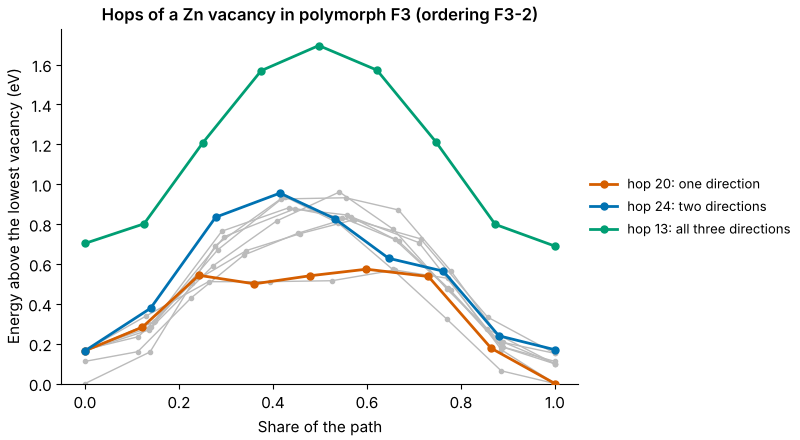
The energy along the ten lowest hops of a Zn vacancy in polymorph F3 (ordering F3-2), and 1 more that opens a way across, with a point for each image of the band. The coloured ones are those that first open a way across the crystal.

The ends also give a vacancy's energy on each kind of site. Where the lowest and highest differ, the vacancy can relax in more than one way.

| Atoms | Lowest end (eV) | Highest end (eV) |
| --- | --- | --- |
| 14 | 0.000 | 0.001 |
| 17 | 0.098 | 0.099 |
| 12 | 0.111 | 0.114 |
| 10 | 0.115 | 0.117 |
| 18 | 0.151 | 0.152 |
| 9 | 0.163 | 0.165 |
| 13 | 0.170 | 0.170 |
| 15 | 0.189 | 0.191 |
| 16 | 0.689 | 0.690 |
| 11 | 0.703 | 0.704 |

An easy hop may only rattle a vacancy between two sites. So the hops and their copies under the symmetry were added in order of their saddles, until they joined a site to its own image in another cell. That saddle, measured from the lowest vacancy, is the barrier to crossing the crystal.

| Crosses | Barrier (eV) | Set by hop |
| --- | --- | --- |
| along [1 −1 0] | 0.574 | 20 |
| within the (0 0 1) planes | 0.955 | 24 |
| in all three directions | 1.696 | 13 |

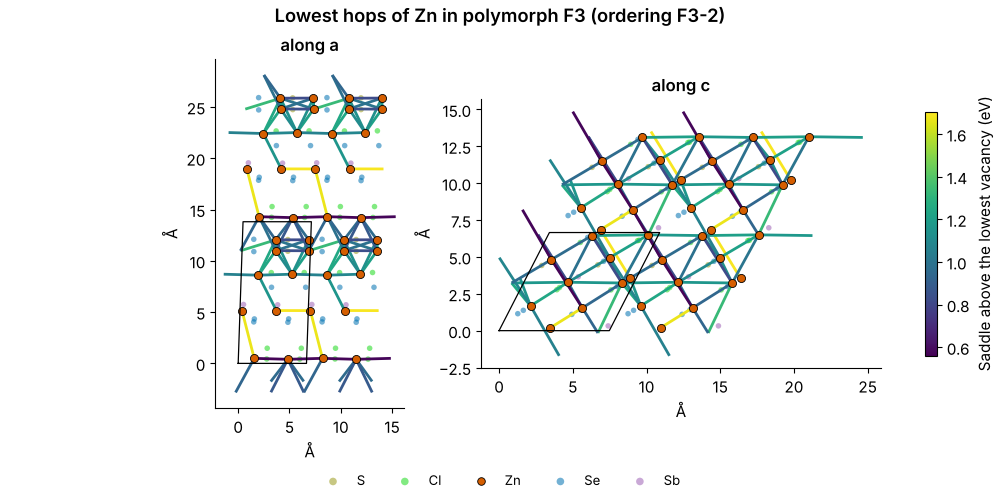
The Zn sites of polymorph F3 (ordering F3-2) (outlined) and the hops between them whose saddles lie at most 1.70 eV above the lowest vacancy, drawn as straight lines and coloured by that height. They cross the crystal in all three directions. The black outline is the smallest cell (a, b, c = 7.49, 7.49, 13.84 Å; α, β, γ = 87°, 87°, 63°), whose axes needn't be the conventional cell's. Hops that overlap in projection may lie at different depths.

A vacancy's strain and charge reach its images, so the limiting hops were found again in 3×3×2 cells (504 sites, 20.0 Å wide). The largest of the changes in a hop's forward barrier, its backward barrier and its saddle's height above the band's lowest point is taken as the error, or 0.01 eV if it's less.

| Hop | The band's energies in the larger box (eV) | Forward and back there (eV) | In the first box (eV) |
| --- | --- | --- | --- |
| 13 | 0.000, 0.104, 0.502, 0.873, 1.020, 0.879, 0.512, 0.101, -0.016 | 1.020, 1.036 | 0.993, 1.006 |
| 20 | 0.000, 0.199, 0.312, 0.323, 0.365, 0.349, 0.206, -0.112, -0.184 | 0.365, 0.549 | 0.409, 0.574 |
| 24 | 0.000, 0.088, 0.450, 0.659, 0.746, 0.580, 0.410, 0.157, 0.003 | 0.746, 0.742 | 0.791, 0.786 |

A Zn vacancy crosses the crystal along [1 −1 0] over 0.57 ± 0.04 eV, within the (0 0 1) planes over 0.96 ± 0.05 eV and in all three directions over 1.70 ± 0.03 eV. The error is the change in the limiting hop's own barrier in a larger box,
  though a way in more directions may need an earlier row's hop too, and share its error. It leaves out any change in that hop's height above the lowest vacancy, and the potential's own error. Of the 31 bands, 1 did not converge and is left out, so an easier way may exist.

With no vacancies put in, no diffusion of Zn through the framework was resolved in 40 ps at up to 1200 K.

#### Hops of an Sb vacancy

Taking out one Sb ion leaves a cell of charge -3, by the nominal charges, and that was given to the potential. The box was 2×2×1 cells, with 112 sites and a width of 13.3 Å. All energies are differences at one charge. In P1 the cell's 2 Sb sites are of 2 kinds, with 4 distinct hops of up to 6.5 Å. All were calculated. A longer hop, or a way through another element's sites, can be easier, so the barriers below are upper bounds in that respect.

For each hop both ends were relaxed, and a band of seven images between them was relaxed with its highest image climbing to the saddle, until no nudged force was over 0.03 eV/Å. Each band follows, with the moving ion's fractional coordinates. Energies are measured from the lowest point of all the bands, which is the vacancy's lowest form and can lie between two sites. A band can settle on a ridge or fail to converge, so those that failed, and those within 0.25 eV of the highest crossing, were tried twice more from other starts. The lowest is kept.

Hop 1 takes the ion from the site of atom 28 in cell [1 −1 0] to that of atom 27. At the highest image its neighbours are Se at 2.47, Se at 2.58, Se at 3.09, Zn at 3.19, Se at 3.28, Se at 3.37 Å. The tries that converged had saddles at 0.662, 0.664 and 0.665 eV.

| Path (Å) | x | y | z | Energy (eV) |
| --- | --- | --- | --- | --- |
| 0.00 | 1.438 | -0.450 | 0.408 | 0.042 |
| 0.96 | 1.413 | -0.418 | 0.404 | 0.157 |
| 1.91 | 1.372 | -0.358 | 0.399 | 0.560 |
| 2.88 | 1.290 | -0.239 | 0.397 | 0.446 |
| 3.85 | 1.212 | -0.154 | 0.401 | 0.350 |
| 4.84 | 1.106 | -0.076 | 0.396 | 0.662 |
| 5.58 | 1.035 | -0.030 | 0.402 | 0.363 |
| 6.34 | 0.993 | -0.001 | 0.407 | 0.074 |
| 7.12 | 0.967 | 0.020 | 0.410 | 0.000 |

Hop 2 takes the ion from the site of atom 28 in cell [0 0 0] to that of atom 27. At the highest image its neighbours are Se at 2.53, Se at 2.55, Se at 3.03, Zn at 3.17, Se at 3.23, Se at 3.29 Å. The tries that converged had saddles at 0.570 and 0.570 eV.

| Path (Å) | x | y | z | Energy (eV) |
| --- | --- | --- | --- | --- |
| 0.00 | 0.467 | 0.517 | 0.406 | 0.039 |
| 1.41 | 0.495 | 0.499 | 0.392 | 0.071 |
| 2.83 | 0.607 | 0.425 | 0.383 | 0.570 |
| 3.71 | 0.708 | 0.349 | 0.388 | 0.325 |
| 4.58 | 0.767 | 0.289 | 0.388 | 0.329 |
| 5.47 | 0.834 | 0.202 | 0.381 | 0.568 |
| 6.36 | 0.891 | 0.110 | 0.387 | 0.284 |
| 7.26 | 0.921 | 0.063 | 0.396 | 0.063 |
| 8.17 | 0.938 | 0.049 | 0.408 | 0.000 |

Hop 3 takes the ion from the site of atom 28 in cell [1 0 0] to that of atom 27. At the highest image its neighbours are Se at 2.68, Se at 2.72, Se at 2.77, Zn at 2.98, Se at 3.10, Zn at 3.12 Å.

| Path (Å) | x | y | z | Energy (eV) |
| --- | --- | --- | --- | --- |
| 0.00 | 1.457 | 0.538 | 0.411 | 0.042 |
| 2.55 | 1.472 | 0.555 | 0.400 | 0.057 |
| 5.08 | 1.411 | 0.493 | 0.388 | 0.167 |
| 7.58 | 1.362 | 0.455 | 0.393 | 0.389 |
| 10.08 | 1.212 | 0.381 | 0.436 | 1.898 |
| 12.58 | 1.060 | 0.268 | 0.428 | 3.638 |
| 13.90 | 1.009 | 0.148 | 0.424 | 2.083 |
| 15.21 | 0.983 | 0.077 | 0.420 | 0.614 |
| 16.53 | 0.965 | 0.046 | 0.416 | 0.000 |

Hop 4 takes the ion from the site of atom 28 in cell [0 −1 0] to that of atom 27. At the highest image its neighbours are Se at 2.42, Se at 2.71, Zn at 3.01, Zn at 3.20, Se at 3.32, Se at 3.42 Å. The tries that converged had saddles at 3.215, 3.217 and 3.223 eV.

| Path (Å) | x | y | z | Energy (eV) |
| --- | --- | --- | --- | --- |
| 0.00 | 0.464 | -0.454 | 0.414 | 0.038 |
| 1.35 | 0.476 | -0.412 | 0.405 | 0.649 |
| 2.71 | 0.503 | -0.350 | 0.393 | 1.859 |
| 4.07 | 0.581 | -0.251 | 0.387 | 3.215 |
| 5.46 | 0.648 | -0.147 | 0.406 | 2.404 |
| 6.84 | 0.712 | -0.096 | 0.424 | 1.773 |
| 8.22 | 0.800 | -0.072 | 0.407 | 1.196 |
| 9.60 | 0.895 | -0.006 | 0.400 | 0.427 |
| 10.99 | 0.956 | 0.038 | 0.413 | 0.000 |

A hop's forward barrier is its saddle less its start, and its backward one the saddle less its end. The last column is the furthest that any other atom ends from where it began, which is large when the hop rearranges its surroundings.

| Hop | Length (Å) | Start (eV) | Saddle (eV) | End (eV) | Forward (eV) | Back (eV) | Steps | Others move (Å) |
| --- | --- | --- | --- | --- | --- | --- | --- | --- |
| 1 | 3.90 | 0.042 | 0.662 | 0.000 | 0.621 | 0.662 | 96 | 0.40 |
| 2 | 3.90 | 0.039 | 0.570 | 0.000 | 0.530 | 0.569 | 104 | 0.41 |
| 3 | 6.40 | 0.042 | 3.638 | 0.000 | 3.596 | 3.638 | 315 | 0.47 |
| 4 | 6.40 | 0.038 | 3.215 | 0.000 | 3.177 | 3.215 | 275 | 0.46 |

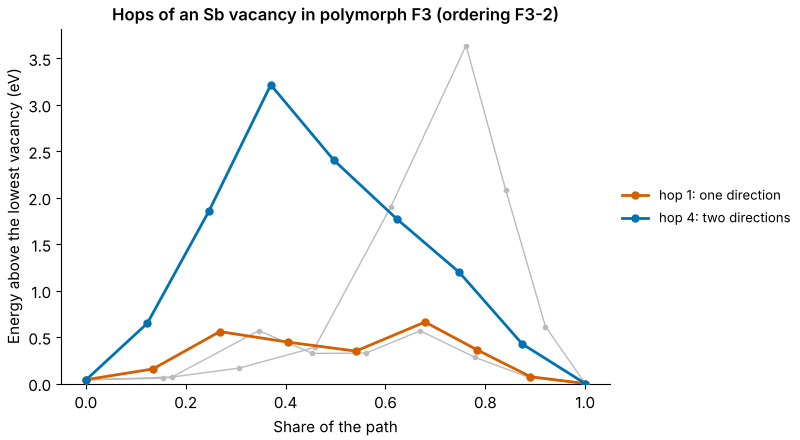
The energy along 4 hops of an Sb vacancy in polymorph F3 (ordering F3-2), with a point for each image of the band. The coloured ones are those that first open a way across the crystal.

The ends also give a vacancy's energy on each kind of site. Where the lowest and highest differ, the vacancy can relax in more than one way.

| Atoms | Lowest end (eV) | Highest end (eV) |
| --- | --- | --- |
| 28 | 0.000 | 0.000 |
| 27 | 0.038 | 0.042 |

An easy hop may only rattle a vacancy between two sites. So the hops and their copies under the symmetry were added in order of their saddles, until they joined a site to its own image in another cell. That saddle, measured from the lowest vacancy, is the barrier to crossing the crystal.

| Crosses | Barrier (eV) | Set by hop |
| --- | --- | --- |
| along [1 −1 0] | 0.662 | 1 |
| within the (0 0 1) planes | 3.215 | 4 |

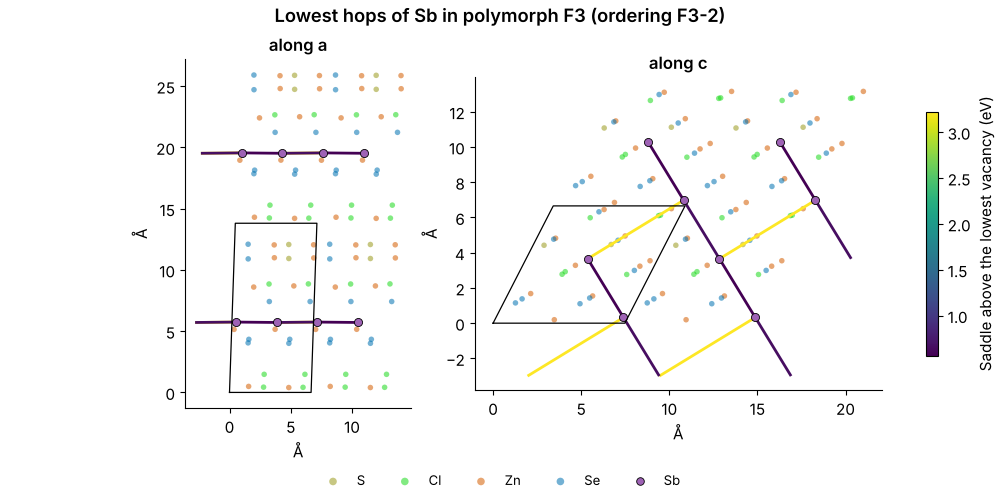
The Sb sites of polymorph F3 (ordering F3-2) (outlined) and the hops between them whose saddles lie at most 3.22 eV above the lowest vacancy, drawn as straight lines and coloured by that height. They cross the crystal within the (0 0 1) planes. The black outline is the smallest cell (a, b, c = 7.49, 7.49, 13.84 Å; α, β, γ = 87°, 87°, 63°), whose axes needn't be the conventional cell's. Hops that overlap in projection may lie at different depths.

A vacancy's strain and charge reach its images, so the limiting hops were found again in 3×3×2 cells (504 sites, 20.0 Å wide). The largest of the changes in a hop's forward barrier, its backward barrier and its saddle's height above the band's lowest point is taken as the error, or 0.01 eV if it's less.

| Hop | The band's energies in the larger box (eV) | Forward and back there (eV) | In the first box (eV) |
| --- | --- | --- | --- |
| 1 | 0.000, 0.064, 0.303, 0.495, 0.218, 0.287, 0.443, 0.070, -0.046 | 0.495, 0.541 | 0.621, 0.662 |
| 4 | 0.000, 0.445, 1.668, 2.938, 2.138, 1.486, 0.975, 0.300, -0.045 | 2.938, 2.982 | 3.177, 3.215 |

An Sb vacancy crosses the crystal along [1 −1 0] over 0.66 ± 0.13 eV and within the (0 0 1) planes over 3.22 ± 0.24 eV. The error is the change in the limiting hop's own barrier in a larger box,
  though a way in more directions may need an earlier row's hop too, and share its error. It leaves out any change in that hop's height above the lowest vacancy, and the potential's own error. No chain of the hops tried crosses it in the third direction.

With no vacancies put in, no diffusion of Sb through the framework was resolved in 40 ps at up to 1200 K.

#### Hops of an Se vacancy

Taking out one Se ion leaves a cell of charge +2, by the nominal charges, and that was given to the potential. The box was 2×2×1 cells, with 112 sites and a width of 13.3 Å. All energies are differences at one charge. In P1 the cell's 8 Se sites are of 8 kinds, with 45 distinct hops of up to 6.5 Å. The shortest, and any others needed to join the sites, were calculated, 25 in all. A longer hop, or a way through another element's sites, can be easier, so the barriers below are upper bounds in that respect.

For each hop both ends were relaxed, and a band of seven images between them was relaxed with its highest image climbing to the saddle, until no nudged force was over 0.03 eV/Å. Each band follows, with the moving ion's fractional coordinates. Energies are measured from the lowest point of all the bands, which is the vacancy's lowest form and can lie between two sites. A band can settle on a ridge or fail to converge, so those that failed, and those within 0.25 eV of the highest crossing, were tried twice more from other starts. The lowest is kept.

Hop 1 takes the ion from the site of atom 26 in cell [−1 0 0] to that of atom 20. At the highest image its neighbours are Sb at 2.55, Zn at 2.68, Sb at 2.90, Se at 3.29, Se at 3.60, Se at 3.63 Å. The tries that converged had saddles at 1.128, 1.128 and 1.126 eV.

| Path (Å) | x | y | z | Energy (eV) |
| --- | --- | --- | --- | --- |
| 0.00 | -0.337 | 0.209 | 0.323 | 0.254 |
| 0.82 | -0.281 | 0.209 | 0.315 | 0.426 |
| 1.63 | -0.199 | 0.229 | 0.308 | 0.962 |
| 2.43 | -0.120 | 0.252 | 0.308 | 1.126 |
| 2.95 | -0.066 | 0.243 | 0.302 | 1.078 |
| 3.46 | -0.006 | 0.227 | 0.297 | 0.812 |
| 3.97 | 0.056 | 0.211 | 0.297 | 0.414 |
| 4.48 | 0.101 | 0.207 | 0.296 | 0.072 |
| 4.97 | 0.114 | 0.209 | 0.293 | 0.042 |

Hop 2 takes the ion from the site of atom 22 in cell [0 −1 0] to that of atom 20. At the highest image its neighbours are Sb at 2.55, Zn at 2.76, Sb at 2.86, Se at 3.29, Se at 3.59, Se at 3.63 Å. The tries that converged had saddles at 1.094, 1.096 and 1.095 eV.

| Path (Å) | x | y | z | Energy (eV) |
| --- | --- | --- | --- | --- |
| 0.00 | 0.127 | -0.255 | 0.323 | 0.254 |
| 0.79 | 0.123 | -0.202 | 0.317 | 0.391 |
| 1.58 | 0.141 | -0.123 | 0.310 | 0.897 |
| 2.36 | 0.166 | -0.048 | 0.311 | 1.094 |
| 2.89 | 0.163 | 0.008 | 0.304 | 1.063 |
| 3.42 | 0.147 | 0.068 | 0.298 | 0.829 |
| 3.95 | 0.130 | 0.132 | 0.297 | 0.432 |
| 4.47 | 0.123 | 0.183 | 0.296 | 0.040 |
| 4.99 | 0.128 | 0.196 | 0.292 | 0.000 |

Hop 3 takes the ion from the site of atom 26 in cell [0 0 0] to that of atom 25. At the highest image its neighbours are Sb at 2.54, Zn at 2.67, Sb at 2.91, Se at 3.28, Se at 3.63, Se at 3.64 Å. The tries that converged had saddles at 1.171, 1.171 and 1.170 eV.

| Path (Å) | x | y | z | Energy (eV) |
| --- | --- | --- | --- | --- |
| 0.00 | 0.628 | 0.241 | 0.324 | 0.295 |
| 0.63 | 0.628 | 0.271 | 0.317 | 0.339 |
| 1.27 | 0.636 | 0.333 | 0.310 | 0.726 |
| 1.91 | 0.652 | 0.400 | 0.308 | 1.072 |
| 2.55 | 0.669 | 0.461 | 0.308 | 1.170 |
| 3.21 | 0.656 | 0.527 | 0.299 | 1.062 |
| 3.86 | 0.635 | 0.608 | 0.294 | 0.650 |
| 4.51 | 0.622 | 0.678 | 0.295 | 0.118 |
| 5.16 | 0.626 | 0.698 | 0.290 | 0.042 |

Hop 4 takes the ion from the site of atom 25 in cell [0 0 0] to that of atom 22. At the highest image its neighbours are Sb at 2.54, Zn at 2.69, Sb at 2.88, Se at 3.29, Se at 3.63, Se at 3.64 Å. The tries that converged had saddles at 1.132, 1.136 and 1.136 eV.

| Path (Å) | x | y | z | Energy (eV) |
| --- | --- | --- | --- | --- |
| 0.00 | 0.617 | 0.708 | 0.289 | 0.000 |
| 0.64 | 0.599 | 0.704 | 0.294 | 0.066 |
| 1.29 | 0.529 | 0.715 | 0.295 | 0.603 |
| 1.96 | 0.447 | 0.736 | 0.300 | 1.034 |
| 2.62 | 0.382 | 0.749 | 0.309 | 1.132 |
| 3.27 | 0.321 | 0.730 | 0.309 | 1.046 |
| 3.92 | 0.254 | 0.713 | 0.312 | 0.720 |
| 4.57 | 0.189 | 0.707 | 0.317 | 0.340 |
| 5.23 | 0.159 | 0.709 | 0.323 | 0.295 |

Hop 9 takes the ion from the site of atom 26 in cell [−1 1 0] to that of atom 22. At the highest image its neighbours are Zn at 2.53, Zn at 2.53, Sb at 2.55, Se at 3.28, Cl at 3.45, Se at 3.54 Å. The tries that converged had saddles at 1.543, 1.543 and 1.542 eV.

| Path (Å) | x | y | z | Energy (eV) |
| --- | --- | --- | --- | --- |
| 0.00 | -0.362 | 1.224 | 0.327 | 0.000 |
| 0.81 | -0.336 | 1.189 | 0.337 | 0.106 |
| 1.64 | -0.277 | 1.103 | 0.344 | 0.895 |
| 2.48 | -0.212 | 0.995 | 0.347 | 1.424 |
| 3.30 | -0.152 | 0.928 | 0.349 | 1.542 |
| 4.04 | -0.066 | 0.862 | 0.343 | 1.454 |
| 4.79 | 0.032 | 0.800 | 0.342 | 0.845 |
| 5.55 | 0.109 | 0.746 | 0.336 | 0.138 |
| 6.29 | 0.142 | 0.720 | 0.327 | 0.042 |

Hop 10 takes the ion from the site of atom 23 in cell [0 0 0] to that of atom 19. At the highest image its neighbours are Zn at 2.31, Zn at 2.47, Sb at 2.90, Zn at 3.28, Se at 3.42, Cl at 3.59 Å. The tries that converged had saddles at 1.405, 1.405 and 1.404 eV.

| Path (Å) | x | y | z | Energy (eV) |
| --- | --- | --- | --- | --- |
| 0.00 | 0.374 | 0.942 | 0.537 | 0.147 |
| 0.92 | 0.419 | 0.929 | 0.524 | 0.353 |
| 1.85 | 0.509 | 0.855 | 0.503 | 1.260 |
| 2.77 | 0.616 | 0.791 | 0.488 | 1.325 |
| 3.70 | 0.661 | 0.743 | 0.489 | 1.285 |
| 4.63 | 0.722 | 0.660 | 0.495 | 1.404 |
| 5.39 | 0.785 | 0.565 | 0.509 | 1.093 |
| 6.14 | 0.847 | 0.494 | 0.526 | 0.354 |
| 6.89 | 0.858 | 0.455 | 0.537 | 0.201 |

Hop 11 takes the ion from the site of atom 25 in cell [−1 0 0] to that of atom 20. At the highest image its neighbours are Zn at 2.45, Sb at 2.76, Sb at 2.78, Se at 3.20, Cl at 3.58, Se at 3.69 Å. The tries that converged had saddles at 1.148 and 1.147 eV.

| Path (Å) | x | y | z | Energy (eV) |
| --- | --- | --- | --- | --- |
| 0.00 | -0.371 | 0.705 | 0.289 | 0.253 |
| 0.93 | -0.356 | 0.692 | 0.293 | 0.414 |
| 1.87 | -0.317 | 0.644 | 0.290 | 0.690 |
| 2.78 | -0.240 | 0.535 | 0.282 | 1.108 |
| 3.68 | -0.161 | 0.434 | 0.284 | 1.147 |
| 4.60 | -0.059 | 0.350 | 0.282 | 1.124 |
| 5.53 | 0.052 | 0.272 | 0.290 | 0.765 |
| 6.46 | 0.112 | 0.223 | 0.296 | 0.418 |
| 7.39 | 0.122 | 0.211 | 0.292 | 0.294 |

Hop 12 takes the ion from the site of atom 25 in cell [0 −1 0] to that of atom 20. At the highest image its neighbours are Zn at 2.45, Sb at 2.75, Sb at 2.78, Se at 3.20, Cl at 3.60, Se at 3.70 Å. The tries that converged had saddles at 1.128, 1.127 and 1.131 eV.

| Path (Å) | x | y | z | Energy (eV) |
| --- | --- | --- | --- | --- |
| 0.00 | 0.623 | -0.290 | 0.290 | 0.253 |
| 0.93 | 0.611 | -0.275 | 0.293 | 0.418 |
| 1.86 | 0.559 | -0.233 | 0.290 | 0.706 |
| 2.81 | 0.446 | -0.154 | 0.281 | 1.100 |
| 3.78 | 0.339 | -0.067 | 0.284 | 1.127 |
| 4.71 | 0.257 | 0.037 | 0.283 | 1.089 |
| 5.63 | 0.182 | 0.146 | 0.292 | 0.672 |
| 6.54 | 0.140 | 0.195 | 0.296 | 0.411 |
| 7.45 | 0.129 | 0.204 | 0.292 | 0.294 |

Hop 13 takes the ion from the site of atom 20 in cell [1 0 0] to that of atom 19. At the highest image its neighbours are Zn at 2.38, Zn at 2.62, Sb at 2.64, Zn at 3.34, Se at 3.34, Sb at 3.72 Å. The tries that converged had saddles at 0.600, 0.601 and 0.597 eV.

| Path (Å) | x | y | z | Energy (eV) |
| --- | --- | --- | --- | --- |
| 0.00 | 1.137 | 0.193 | 0.286 | 0.147 |
| 0.68 | 1.129 | 0.214 | 0.310 | 0.214 |
| 1.38 | 1.115 | 0.242 | 0.349 | 0.429 |
| 2.08 | 1.094 | 0.276 | 0.394 | 0.511 |
| 2.80 | 1.074 | 0.295 | 0.428 | 0.562 |
| 3.51 | 1.020 | 0.325 | 0.456 | 0.597 |
| 4.29 | 0.939 | 0.368 | 0.487 | 0.485 |
| 5.08 | 0.895 | 0.417 | 0.515 | 0.375 |
| 5.86 | 0.873 | 0.437 | 0.535 | 0.253 |

Hop 14 takes the ion from the site of atom 23 in cell [0 −1 0] to that of atom 20. At the highest image its neighbours are Zn at 2.38, Zn at 2.62, Sb at 2.64, Zn at 3.30, Se at 3.34, Sb at 3.73 Å. The tries that converged had saddles at 0.630, 0.633 and 0.632 eV.

| Path (Å) | x | y | z | Energy (eV) |
| --- | --- | --- | --- | --- |
| 0.00 | 0.357 | -0.044 | 0.534 | 0.253 |
| 0.60 | 0.342 | -0.030 | 0.521 | 0.329 |
| 1.20 | 0.303 | -0.003 | 0.501 | 0.462 |
| 1.79 | 0.275 | 0.041 | 0.478 | 0.543 |
| 2.38 | 0.242 | 0.105 | 0.455 | 0.630 |
| 3.21 | 0.208 | 0.161 | 0.421 | 0.593 |
| 4.06 | 0.176 | 0.189 | 0.371 | 0.551 |
| 4.91 | 0.138 | 0.208 | 0.320 | 0.317 |
| 5.76 | 0.111 | 0.219 | 0.286 | 0.201 |

Hop 15 takes the ion from the site of atom 23 in cell [1 −1 0] to that of atom 19. At the highest image its neighbours are Zn at 2.30, Zn at 2.45, Sb at 2.92, Zn at 3.28, Se at 3.42, Cl at 3.70 Å. The tries that converged had saddles at 1.336, 1.336 and 1.336 eV.

| Path (Å) | x | y | z | Energy (eV) |
| --- | --- | --- | --- | --- |
| 0.00 | 1.362 | -0.046 | 0.537 | 0.149 |
| 0.93 | 1.352 | -0.002 | 0.523 | 0.335 |
| 1.87 | 1.282 | 0.088 | 0.502 | 1.191 |
| 2.82 | 1.217 | 0.200 | 0.485 | 1.220 |
| 3.76 | 1.165 | 0.257 | 0.484 | 1.180 |
| 4.70 | 1.080 | 0.316 | 0.490 | 1.336 |
| 5.47 | 0.980 | 0.378 | 0.506 | 1.025 |
| 6.24 | 0.909 | 0.434 | 0.524 | 0.343 |
| 7.02 | 0.871 | 0.442 | 0.537 | 0.202 |

Hop 16 takes the ion from the site of atom 26 in cell [0 0 0] to that of atom 22. At the highest image its neighbours are Zn at 2.52, Sb at 2.54, Zn at 2.57, Se at 3.25, Cl at 3.45, Se at 3.59 Å. The tries that converged had saddles at 1.572, 1.569 and 1.572 eV.

| Path (Å) | x | y | z | Energy (eV) |
| --- | --- | --- | --- | --- |
| 0.00 | 0.646 | 0.216 | 0.326 | 0.000 |
| 0.78 | 0.614 | 0.243 | 0.335 | 0.103 |
| 1.56 | 0.531 | 0.302 | 0.339 | 0.854 |
| 2.34 | 0.428 | 0.367 | 0.341 | 1.469 |
| 3.13 | 0.335 | 0.438 | 0.347 | 1.569 |
| 3.87 | 0.270 | 0.530 | 0.340 | 1.424 |
| 4.60 | 0.209 | 0.626 | 0.339 | 0.762 |
| 5.34 | 0.158 | 0.699 | 0.334 | 0.126 |
| 6.07 | 0.134 | 0.728 | 0.327 | 0.042 |

Hop 17 takes the ion from the site of atom 24 in cell [0 0 0] to that of atom 21. At the highest image its neighbours are Zn at 2.30, Zn at 2.40, Zn at 2.50, Cl at 3.29, S at 3.65, Zn at 3.71 Å. The tries that converged had saddles at 2.493, 2.493 and 2.493 eV.

| Path (Å) | x | y | z | Energy (eV) |
| --- | --- | --- | --- | --- |
| 0.00 | 0.588 | 0.165 | 0.880 | 1.175 |
| 1.35 | 0.574 | 0.167 | 0.878 | 1.570 |
| 2.70 | 0.518 | 0.154 | 0.805 | 1.955 |
| 4.04 | 0.386 | 0.192 | 0.785 | 2.493 |
| 4.80 | 0.293 | 0.227 | 0.797 | 2.178 |
| 5.57 | 0.228 | 0.236 | 0.798 | 1.782 |
| 6.35 | 0.166 | 0.206 | 0.793 | 1.595 |
| 7.14 | 0.110 | 0.177 | 0.788 | 0.900 |
| 7.94 | 0.088 | 0.177 | 0.785 | 0.805 |

Hop 18 takes the ion from the site of atom 25 in cell [0 0 0] to that of atom 19. At the highest image its neighbours are Zn at 2.38, Sb at 2.63, Zn at 2.80, Zn at 3.19, Se at 3.31, Sb at 3.77 Å. The tries that converged had saddles at 0.690, 0.690 and 0.688 eV.

| Path (Å) | x | y | z | Energy (eV) |
| --- | --- | --- | --- | --- |
| 0.00 | 0.613 | 0.717 | 0.284 | 0.147 |
| 0.73 | 0.632 | 0.708 | 0.308 | 0.217 |
| 1.44 | 0.660 | 0.692 | 0.349 | 0.445 |
| 2.14 | 0.693 | 0.669 | 0.393 | 0.535 |
| 2.83 | 0.706 | 0.647 | 0.427 | 0.598 |
| 3.52 | 0.729 | 0.605 | 0.455 | 0.688 |
| 4.39 | 0.771 | 0.519 | 0.489 | 0.569 |
| 5.26 | 0.831 | 0.472 | 0.518 | 0.425 |
| 6.14 | 0.857 | 0.455 | 0.535 | 0.294 |

Hop 19 takes the ion from the site of atom 25 in cell [0 0 0] to that of atom 23. At the highest image its neighbours are Zn at 2.38, Sb at 2.64, Zn at 2.78, Zn at 3.15, Se at 3.31, Sb at 3.78 Å. The tries that converged had saddles at 0.723, 0.722 and 0.722 eV.

| Path (Å) | x | y | z | Energy (eV) |
| --- | --- | --- | --- | --- |
| 0.00 | 0.635 | 0.694 | 0.284 | 0.201 |
| 0.83 | 0.625 | 0.717 | 0.314 | 0.297 |
| 1.68 | 0.604 | 0.751 | 0.364 | 0.556 |
| 2.53 | 0.572 | 0.785 | 0.417 | 0.613 |
| 3.39 | 0.527 | 0.811 | 0.455 | 0.722 |
| 4.03 | 0.460 | 0.845 | 0.479 | 0.642 |
| 4.68 | 0.412 | 0.880 | 0.503 | 0.542 |
| 5.36 | 0.385 | 0.925 | 0.524 | 0.349 |
| 6.03 | 0.375 | 0.938 | 0.535 | 0.293 |

Hop 20 takes the ion from the site of atom 24 in cell [−1 0 0] to that of atom 21. At the highest image its neighbours are Zn at 2.30, Zn at 2.43, Zn at 2.44, Cl at 3.39, S at 3.55, Zn at 3.59 Å. The tries that converged had saddles at 2.634, 2.494 and 2.633 eV.

| Path (Å) | x | y | z | Energy (eV) |
| --- | --- | --- | --- | --- |
| 0.00 | -0.420 | 0.174 | 0.879 | 1.175 |
| 0.90 | -0.362 | 0.194 | 0.874 | 1.618 |
| 1.80 | -0.287 | 0.233 | 0.868 | 1.957 |
| 2.71 | -0.225 | 0.236 | 0.859 | 2.115 |
| 3.63 | -0.121 | 0.203 | 0.864 | 2.494 |
| 4.59 | -0.019 | 0.170 | 0.868 | 2.066 |
| 5.55 | 0.038 | 0.177 | 0.827 | 1.775 |
| 6.50 | 0.072 | 0.181 | 0.801 | 0.966 |
| 7.44 | 0.091 | 0.175 | 0.793 | 0.805 |

Hop 21 takes the ion from the site of atom 21 in cell [1 0 0] to that of atom 19. At the highest image its neighbours are Zn at 2.29, Zn at 2.40, S at 3.43, Zn at 3.49, Cl at 3.60, Zn at 3.66 Å. The tries that converged had saddles at 1.997, 1.996 and 1.998 eV.

| Path (Å) | x | y | z | Energy (eV) |
| --- | --- | --- | --- | --- |
| 0.00 | 1.085 | 0.173 | 0.796 | 0.147 |
| 0.82 | 1.070 | 0.188 | 0.779 | 0.220 |
| 1.65 | 1.003 | 0.239 | 0.748 | 0.924 |
| 2.48 | 0.932 | 0.294 | 0.715 | 1.279 |
| 3.33 | 0.892 | 0.352 | 0.685 | 1.630 |
| 4.19 | 0.862 | 0.365 | 0.640 | 1.996 |
| 5.07 | 0.847 | 0.390 | 0.591 | 1.795 |
| 5.94 | 0.860 | 0.430 | 0.552 | 1.376 |
| 6.81 | 0.863 | 0.451 | 0.539 | 1.173 |

Hop 22 takes the ion from the site of atom 23 in cell [0 −1 0] to that of atom 21. At the highest image its neighbours are Zn at 2.30, Zn at 2.41, Zn at 3.28, Cl at 3.50, S at 3.56, Sb at 3.59 Å. The tries that converged had saddles at 1.935, 1.933 and 1.954 eV.

| Path (Å) | x | y | z | Energy (eV) |
| --- | --- | --- | --- | --- |
| 0.00 | 0.370 | -0.053 | 0.540 | 1.173 |
| 0.80 | 0.344 | -0.058 | 0.552 | 1.379 |
| 1.60 | 0.306 | -0.072 | 0.587 | 1.785 |
| 2.39 | 0.272 | -0.068 | 0.625 | 1.933 |
| 3.28 | 0.255 | -0.039 | 0.671 | 1.731 |
| 4.16 | 0.233 | 0.004 | 0.712 | 1.240 |
| 5.04 | 0.173 | 0.073 | 0.745 | 1.006 |
| 5.91 | 0.113 | 0.147 | 0.777 | 0.327 |
| 6.77 | 0.092 | 0.167 | 0.795 | 0.201 |

Hop 24 takes the ion from the site of atom 26 in cell [0 0 0] to that of atom 19. At the highest image its neighbours are Sb at 2.62, Sb at 2.63, Zn at 2.72, Cl at 3.48, Cl at 3.49, Se at 3.75 Å. The tries that converged had saddles at 2.665, 2.666 and 2.666 eV.

| Path (Å) | x | y | z | Energy (eV) |
| --- | --- | --- | --- | --- |
| 0.00 | 0.633 | 0.213 | 0.303 | 0.148 |
| 1.01 | 0.633 | 0.211 | 0.340 | 0.424 |
| 2.01 | 0.635 | 0.213 | 0.400 | 1.283 |
| 3.01 | 0.666 | 0.243 | 0.452 | 2.089 |
| 4.01 | 0.727 | 0.303 | 0.474 | 2.665 |
| 4.91 | 0.779 | 0.355 | 0.502 | 2.307 |
| 5.80 | 0.822 | 0.397 | 0.528 | 1.255 |
| 6.69 | 0.856 | 0.436 | 0.539 | 0.162 |
| 7.56 | 0.877 | 0.460 | 0.536 | 0.042 |

Hop 25 takes the ion from the site of atom 26 in cell [0 0 1] to that of atom 24. At the highest image its neighbours are Cl at 2.20, Zn at 2.35, Cl at 3.00, Cl at 3.36, Se at 3.83, Zn at 3.89 Å. The tries that converged had saddles at 5.834, 5.233 and 5.232 eV.

| Path (Å) | x | y | z | Energy (eV) |
| --- | --- | --- | --- | --- |
| 0.00 | 0.636 | 0.216 | 1.308 | 0.806 |
| 1.77 | 0.633 | 0.202 | 1.296 | 1.228 |
| 3.53 | 0.613 | 0.186 | 1.230 | 3.165 |
| 5.28 | 0.600 | 0.165 | 1.118 | 4.837 |
| 7.02 | 0.635 | 0.058 | 1.083 | 5.232 |
| 8.31 | 0.683 | 0.037 | 1.010 | 5.020 |
| 9.60 | 0.652 | 0.063 | 0.951 | 3.053 |
| 10.90 | 0.595 | 0.149 | 0.905 | 0.603 |
| 12.20 | 0.581 | 0.162 | 0.877 | 0.042 |

A hop's forward barrier is its saddle less its start, and its backward one the saddle less its end. The last column is the furthest that any other atom ends from where it began, which is large when the hop rearranges its surroundings.

| Hop | Length (Å) | Start (eV) | Saddle (eV) | End (eV) | Forward (eV) | Back (eV) | Steps | Others move (Å) |
| --- | --- | --- | --- | --- | --- | --- | --- | --- |
| 1 | 3.64 | 0.254 | 1.126 | 0.042 | 0.871 | 1.084 | 63 | 0.68 |
| 2 | 3.65 | 0.254 | 1.094 | 0.000 | 0.841 | 1.094 | 89 | 0.69 |
| 3 | 3.65 | 0.295 | 1.170 | 0.042 | 0.874 | 1.128 | 81 | 0.66 |
| 4 | 3.65 | 0.000 | 1.132 | 0.295 | 1.132 | 0.836 | 91 | 0.66 |
| 5 | 3.87 | did not converge |  |  |  |  |  |  |
| 6 | 3.87 | did not converge |  |  |  |  |  |  |
| 7 | 3.87 | did not converge |  |  |  |  |  |  |
| 8 | 3.87 | did not converge |  |  |  |  |  |  |
| 9 | 3.88 | 0.000 | 1.542 | 0.042 | 1.542 | 1.501 | 52 | 0.46 |
| 10 | 3.89 | 0.147 | 1.404 | 0.201 | 1.257 | 1.203 | 73 | 1.01 |
| 11 | 3.90 | 0.253 | 1.147 | 0.294 | 0.894 | 0.853 | 69 | 0.84 |
| 12 | 3.90 | 0.253 | 1.127 | 0.294 | 0.873 | 0.833 | 53 | 0.85 |
| 13 | 3.90 | 0.147 | 0.597 | 0.253 | 0.449 | 0.343 | 109 | 1.18 |
| 14 | 3.90 | 0.253 | 0.630 | 0.201 | 0.377 | 0.429 | 67 | 1.17 |
| 15 | 3.91 | 0.149 | 1.336 | 0.202 | 1.187 | 1.134 | 110 | 1.03 |
| 16 | 3.91 | 0.000 | 1.569 | 0.042 | 1.569 | 1.527 | 55 | 0.48 |
| 17 | 3.92 | 1.175 | 2.493 | 0.805 | 1.317 | 1.688 | 104 | 1.25 |
| 18 | 3.93 | 0.147 | 0.688 | 0.294 | 0.541 | 0.394 | 91 | 1.17 |
| 19 | 3.93 | 0.201 | 0.722 | 0.293 | 0.521 | 0.429 | 81 | 1.17 |
| 20 | 3.94 | 1.175 | 2.494 | 0.805 | 1.319 | 1.688 | 97 | 1.29 |
| 21 | 3.99 | 0.147 | 1.996 | 1.173 | 1.849 | 0.823 | 73 | 1.06 |
| 22 | 4.00 | 1.173 | 1.933 | 0.201 | 0.760 | 1.732 | 87 | 1.03 |
| 23 | 4.44 | did not converge |  |  |  |  |  |  |
| 24 | 4.44 | 0.148 | 2.665 | 0.042 | 2.517 | 2.624 | 79 | 0.78 |
| 25 | 6.13 | 0.806 | 5.232 | 0.042 | 4.426 | 5.191 | 161 | 1.35 |

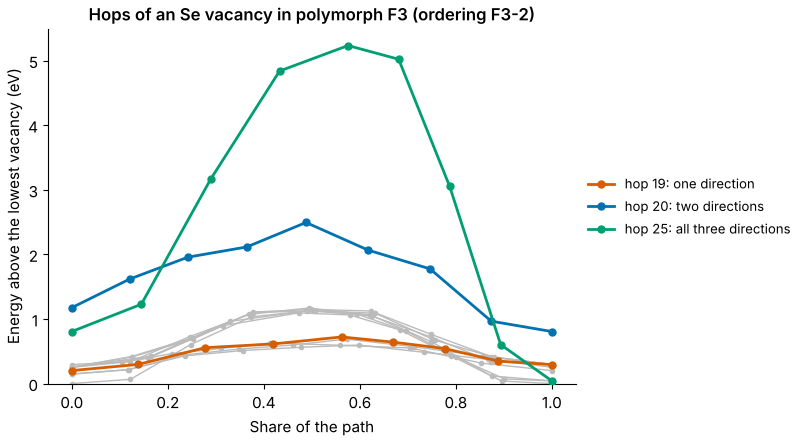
The energy along the ten lowest hops of an Se vacancy in polymorph F3 (ordering F3-2), and 2 more that open a way across, with a point for each image of the band. The coloured ones are those that first open a way across the crystal.

The ends also give a vacancy's energy on each kind of site. Where the lowest and highest differ, the vacancy can relax in more than one way.

| Atoms | Lowest end (eV) | Highest end (eV) |
| --- | --- | --- |
| 22 | 0.000 | 0.000 |
| 26 | 0.042 | 0.042 |
| 19 | 0.147 | 0.149 |
| 23 | 0.201 | 0.202 |
| 20 | 0.253 | 0.254 |
| 25 | 0.293 | 0.295 |
| 24 | 0.805 | 0.806 |
| 21 | 1.173 | 1.175 |

An easy hop may only rattle a vacancy between two sites. So the hops and their copies under the symmetry were added in order of their saddles, until they joined a site to its own image in another cell. That saddle, measured from the lowest vacancy, is the barrier to crossing the crystal.

| Crosses | Barrier (eV) | Set by hop |
| --- | --- | --- |
| along [1 −1 0] | 0.722 | 19 |
| within the (0 0 1) planes | 2.494 | 20 |
| in all three directions | 5.232 | 25 |

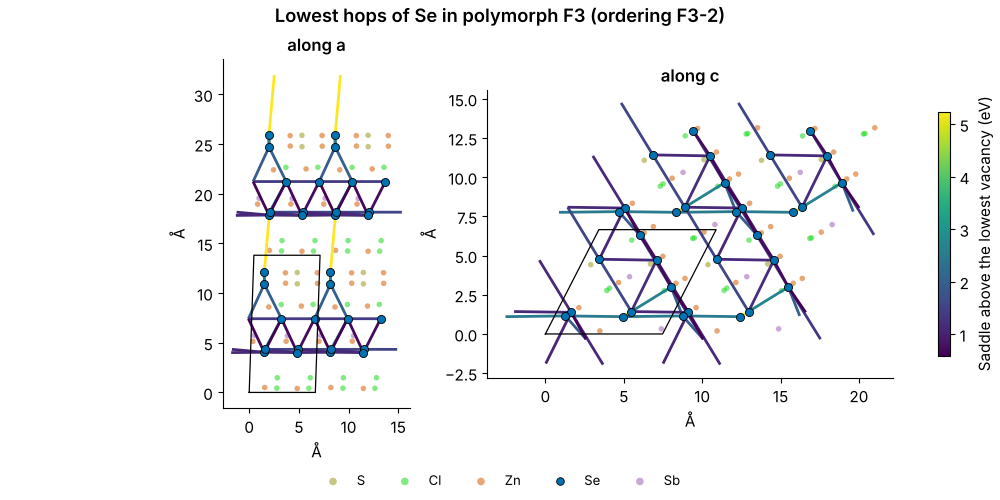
The Se sites of polymorph F3 (ordering F3-2) (outlined) and the hops between them whose saddles lie at most 5.23 eV above the lowest vacancy, drawn as straight lines and coloured by that height. They cross the crystal in all three directions. The black outline is the smallest cell (a, b, c = 7.49, 7.49, 13.84 Å; α, β, γ = 87°, 87°, 63°), whose axes needn't be the conventional cell's. Hops that overlap in projection may lie at different depths.

A vacancy's strain and charge reach its images, so the limiting hops were found again in 3×3×2 cells (504 sites, 20.0 Å wide). The largest of the changes in a hop's forward barrier, its backward barrier and its saddle's height above the band's lowest point is taken as the error, or 0.01 eV if it's less.

| Hop | The band's energies in the larger box (eV) | Forward and back there (eV) | In the first box (eV) |
| --- | --- | --- | --- |
| 19 | 0.000, 0.074, 0.332, 0.391, 0.518, 0.382, 0.200, 0.071, 0.098 | 0.518, 0.421 | 0.521, 0.429 |
| 20 | 0.000, 0.135, 0.673, 0.760, 0.975, 1.248, 0.773, 0.117, -0.415 | 1.248, 1.663 | 1.319, 1.688 |
| 25 | 0.000, 0.257, 1.863, 3.828, 4.331, 4.038, 1.488, -0.506, -0.833 | 4.331, 5.164 | 4.426, 5.191 |

An Se vacancy crosses the crystal along [1 −1 0] over 0.72 ± 0.01 eV, within the (0 0 1) planes over 2.49 ± 0.07 eV and in all three directions over 5.23 ± 0.10 eV. The error is the change in the limiting hop's own barrier in a larger box,
  though a way in more directions may need an earlier row's hop too, and share its error. It leaves out any change in that hop's height above the lowest vacancy, and the potential's own error. Of the 25 bands, 5 did not converge and are left out, so an easier way may exist.

With no vacancies put in, no diffusion of Se through the framework was resolved in 40 ps at up to 1200 K.

#### Hops of an S vacancy

Taking out one S ion leaves a cell of charge +2, by the nominal charges, and that was given to the potential. The box was 2×2×1 cells, with 112 sites and a width of 13.3 Å. All energies are differences at one charge. In P1 the cell's 2 S sites are of 2 kinds, with 2 distinct hops of up to 6.5 Å. All were calculated. A longer hop, or a way through another element's sites, can be easier, so the barriers below are upper bounds in that respect.

For each hop both ends were relaxed, and a band of seven images between them was relaxed with its highest image climbing to the saddle, until no nudged force was over 0.03 eV/Å. Each band follows, with the moving ion's fractional coordinates. Energies are measured from the lowest point of all the bands, which is the vacancy's lowest form and can lie between two sites. A band can settle on a ridge or fail to converge, so those that failed, and those within 0.25 eV of the highest crossing, were tried twice more from other starts. The lowest is kept.

Hop 1 takes the ion from the site of atom 2 in cell [−1 0 0] to that of atom 1. At the highest image its neighbours are Zn at 2.21, Zn at 2.27, Zn at 2.40, Cl at 3.26, Se at 3.60, Cl at 3.65 Å. The tries that converged had saddles at 1.714, 2.264 and 1.712 eV.

| Path (Å) | x | y | z | Energy (eV) |
| --- | --- | --- | --- | --- |
| 0.00 | -0.423 | 0.675 | 0.786 | 0.000 |
| 1.12 | -0.381 | 0.687 | 0.789 | 0.444 |
| 2.23 | -0.299 | 0.734 | 0.794 | 0.941 |
| 3.33 | -0.228 | 0.736 | 0.795 | 1.339 |
| 4.44 | -0.097 | 0.687 | 0.777 | 1.712 |
| 5.50 | 0.004 | 0.658 | 0.791 | 1.312 |
| 6.55 | 0.059 | 0.662 | 0.844 | 0.917 |
| 7.58 | 0.085 | 0.669 | 0.879 | 0.642 |
| 8.60 | 0.096 | 0.663 | 0.882 | 0.288 |

Hop 2 takes the ion from the site of atom 2 in cell [0 0 0] to that of atom 1. At the highest image its neighbours are Zn at 2.20, Zn at 2.30, Zn at 2.33, Cl at 3.30, Se at 3.68, Se at 3.70 Å. The tries that converged had saddles at 1.809, 1.696 and 1.809 eV.

| Path (Å) | x | y | z | Energy (eV) |
| --- | --- | --- | --- | --- |
| 0.00 | 0.598 | 0.674 | 0.792 | 0.000 |
| 0.97 | 0.576 | 0.678 | 0.809 | 0.317 |
| 1.94 | 0.539 | 0.665 | 0.849 | 1.118 |
| 2.92 | 0.481 | 0.664 | 0.882 | 1.446 |
| 3.90 | 0.387 | 0.690 | 0.882 | 1.696 |
| 4.84 | 0.278 | 0.734 | 0.868 | 1.386 |
| 5.78 | 0.202 | 0.730 | 0.872 | 1.110 |
| 6.72 | 0.125 | 0.689 | 0.877 | 0.751 |
| 7.64 | 0.068 | 0.671 | 0.879 | 0.288 |

A hop's forward barrier is its saddle less its start, and its backward one the saddle less its end. The last column is the furthest that any other atom ends from where it began, which is large when the hop rearranges its surroundings.

| Hop | Length (Å) | Start (eV) | Saddle (eV) | End (eV) | Forward (eV) | Back (eV) | Steps | Others move (Å) |
| --- | --- | --- | --- | --- | --- | --- | --- | --- |
| 1 | 3.91 | 0.000 | 1.712 | 0.288 | 1.712 | 1.424 | 122 | 1.36 |
| 2 | 3.92 | 0.000 | 1.696 | 0.288 | 1.696 | 1.409 | 70 | 1.49 |

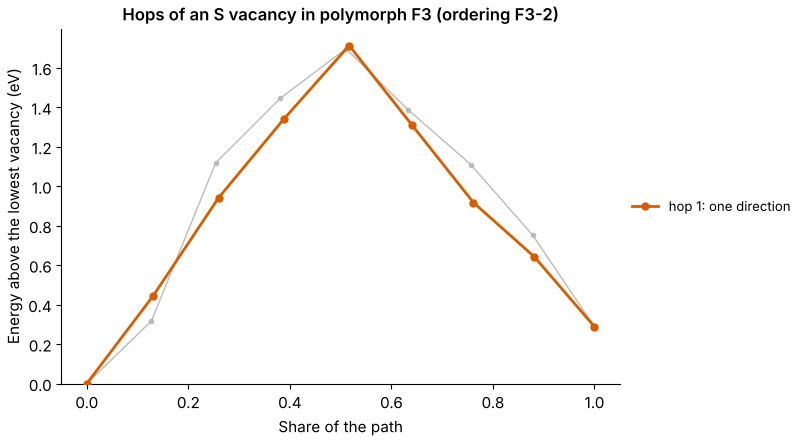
The energy along 2 hops of an S vacancy in polymorph F3 (ordering F3-2), with a point for each image of the band. The coloured ones are those that first open a way across the crystal.

The ends also give a vacancy's energy on each kind of site. Where the lowest and highest differ, the vacancy can relax in more than one way.

| Atoms | Lowest end (eV) | Highest end (eV) |
| --- | --- | --- |
| 1 | 0.000 | 0.000 |
| 2 | 0.288 | 0.288 |

An easy hop may only rattle a vacancy between two sites. So the hops and their copies under the symmetry were added in order of their saddles, until they joined a site to its own image in another cell. That saddle, measured from the lowest vacancy, is the barrier to crossing the crystal.

| Crosses | Barrier (eV) | Set by hop |
| --- | --- | --- |
| along [1 0 0] | 1.712 | 1 |

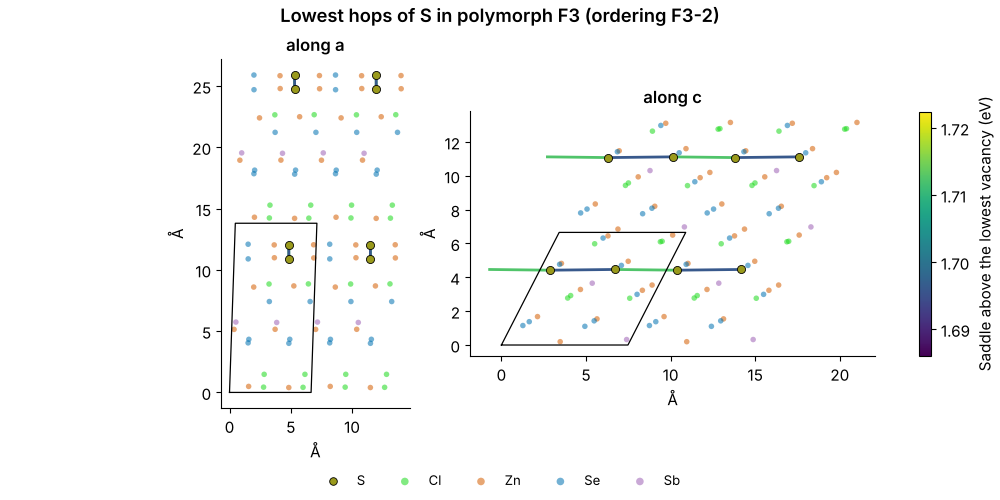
The S sites of polymorph F3 (ordering F3-2) (outlined) and the hops between them whose saddles lie at most 1.71 eV above the lowest vacancy, drawn as straight lines and coloured by that height. They cross the crystal along [1 0 0]. The black outline is the smallest cell (a, b, c = 7.49, 7.49, 13.84 Å; α, β, γ = 87°, 87°, 63°), whose axes needn't be the conventional cell's. Hops that overlap in projection may lie at different depths.

A vacancy's strain and charge reach its images, so the limiting hop was found again in 3×3×2 cells (504 sites, 20.0 Å wide). The largest of the changes in a hop's forward barrier, its backward barrier and its saddle's height above the band's lowest point is taken as the error, or 0.01 eV if it's less.

| Hop | The band's energies in the larger box (eV) | Forward and back there (eV) | In the first box (eV) |
| --- | --- | --- | --- |
| 1 | 0.000, 0.206, 0.832, 1.033, 1.574, 1.715, 1.083, 0.692, 0.324 | 1.715, 1.391 | 1.712, 1.424 |

An S vacancy crosses the crystal along [1 0 0] over 1.71 ± 0.03 eV. The error is the change in the limiting hop's own barrier in a larger box,
  though a way in more directions may need an earlier row's hop too, and share its error. It leaves out any change in that hop's height above the lowest vacancy, and the potential's own error. No chain of the hops tried crosses it in another direction.

With no vacancies put in, no diffusion of S through the framework was resolved in 40 ps at up to 1200 K.

#### Diffusion of Cl with vacancies

A perfect crystal this small has no vacancies, so 1 of its 54 Cl ions was taken out, at random, and the cell was given a charge of +1. That stands for a doped sample whose dopants don't trap the vacancies. Each run had the lattice of the perfect crystal at its temperature, settled for 10 ps and was followed for 120 ps. D is a sixth of the slope of the mean squared displacement, between a tenth and four tenths of the run, with an error from resampling the ions. A hop is a move of over 1.8 Å in 2 ps. A run counts if under a tenth of the other atoms ended over 2 Å from where they began, and either D is over three times its error with ten ions beyond 2 Å, or over twice its error with five beyond 6 Å.

| Time (ps) | 860 K (Å²) | 950 K (Å²) | 1030 K (Å²) | 1120 K (Å²) | 1200 K (Å²) |
| --- | --- | --- | --- | --- | --- |
| 0.1 | 0.291 | 0.318 | 0.346 | 0.384 | 0.416 |
| 0.2 | 0.547 | 0.599 | 0.641 | 0.704 | 0.766 |
| 0.3 | 0.545 | 0.602 | 0.648 | 0.716 | 0.794 |
| 0.6 | 0.410 | 0.456 | 0.495 | 0.567 | 0.651 |
| 1.1 | 0.401 | 0.447 | 0.492 | 0.554 | 0.628 |
| 2.0 | 0.441 | 0.482 | 0.517 | 0.586 | 0.670 |
| 3.7 | 0.432 | 0.475 | 0.518 | 0.570 | 0.673 |
| 6.6 | 0.426 | 0.479 | 0.514 | 0.587 | 0.687 |
| 12.0 | 0.422 | 0.456 | 0.513 | 0.570 | 0.723 |
| 18.0 | 0.439 | 0.485 | 0.510 | 0.591 | 0.701 |
| 24.0 | 0.430 | 0.462 | 0.480 | 0.585 | 0.740 |
| 30.0 | 0.423 | 0.451 | 0.530 | 0.588 | 0.741 |
| 36.0 | 0.426 | 0.459 | 0.499 | 0.572 | 0.723 |
| 42.0 | 0.409 | 0.464 | 0.521 | 0.611 | 0.682 |
| 48.0 | 0.436 | 0.462 | 0.495 | 0.534 | 0.708 |

| T (K) | Hops | Ions beyond 2 Å | Beyond 6 Å | Other atoms moved (%) | D (cm²/s) |
| --- | --- | --- | --- | --- | --- |
| 860 | 0 | 0 | 0 | 0 | not resolved |
| 950 | 0 | 0 | 0 | 0 | not resolved |
| 1030 | 0 | 0 | 0 | 0 | not resolved |
| 1120 | 0 | 0 | 0 | 1 | not resolved |
| 1200 | 6 | 0 | 0 | 1 | not resolved |

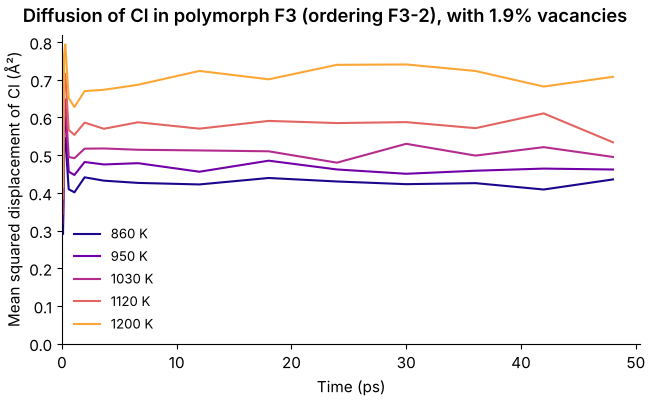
The mean squared displacement of Cl in polymorph F3 (ordering F3-2) with 1.9% of its sites empty.

With 1 vacancy on 54 Cl sites (1.9%), no run gave a diffusion coefficient. At 860, 950, 1030, 1120 and 1200 K too little motion was seen in 120 ps. The number of vacancies was chosen and not calculated, and an undoped crystal would usually have far fewer and conduct less.

### Over the orderings

Averaged over these orderings, with their spread and their mean error in quadrature, the easiest crossing takes 0.74 ± 0.06 eV for Cl, 0.53 ± 0.04 eV for Zn, 0.64 ± 0.06 eV for Sb, 0.67 ± 0.05 eV for Se and 1.72 ± 0.02 eV for S.

Further known sources of error: a numerical error that none of the above covers.

## NMR shieldings of Zn5SbSe4SCl3, polymorph F3

A magnetic field drives currents in the electrons, whose own field at a nucleus is −σB. The shielding tensor σ has principal values σ₁₁ ≤ σ₂₂ ≤ σ₃₃. Their mean is the isotropic shielding, which places a line under fast spinning. The span σ₃₃ − σ₁₁ and the skew, 3(mean − σ₂₂)/span, give the shape of a powder's line at rest. A spectrum shows shifts and not shieldings, δ = σ(reference) − σ, so each reference here is calculated too.

VASP finds the currents by linear response with gauge-including projectors (GIPAW), at a cutoff of 600 eV and with scalar relativity. It has that response neither for hybrids nor with the kinetic-energy density, so the functional is r²SCAN-L, the form of r²SCAN that takes the density's Laplacian in its place, on the structures as r²SCAN+rVV10 relaxed them. Its gaps are too narrow, which tends to stretch the differences between sites. The k-meshes are moved off Γ, which makes them converge faster, and each crystal is run on two. Their difference is the error bar, which leaves out the functional's error, vibrations and spin–orbit coupling. That last omission matters at and beside Se, Sb.

VASP lists each atom's tensor without and with the field of the sample's own magnetisation. The first is used here, and that field is added for a sphere from the valence electrons' susceptibility, since spherical cores add nothing to another nucleus's isotropic shielding. VASP has two approximations to that susceptibility, and this is the one called vGv, whereas its own second column takes pGv. The tensors are then averaged over the crystal's symmetry, of which VASP may use only a part.

Orderings of polymorph F3: F3-1, Pm, 14 atoms, standing for orderings with 54% of the polymorph's weight at 300 K; F3-2, P1, 28 atoms, standing for orderings with 38% of the polymorph's weight at 300 K.

For reference, ZnSe, ZnCl2, Sb2Se3 and ZnS are relaxed in the same way and put through the same calculation. They made up the lowest mixture of competing phases at 0 K in the learned potential of the structure search. DFT may favour another mixture, so a sample that split could hold other phases, with other spectra.

### Zn5SbSe4SCl3, polymorph F3, ordering F3-1

Within 0.02 Å its space group is Pm, and its cell of 14 atoms has these vectors in Å, which fix x, y and z: a₁ = (3.9043, 0.0000, 0.0000); a₂ = (0.0005, -6.3864, 0.0000); a₃ = (0.0035, 0.8953, -13.7777). Each atom's number in VASP's tables for this cell (a supercell has its own), its site and its fractional coordinates are:

```
  1 S1    0.58289 0.74853 0.12414
  2 Cl1   0.08320 0.74911 0.89823
  3 Cl2   0.08151 0.77803 0.35576
  4 Cl3   0.58330 0.23213 0.96537
  5 Zn1   0.58312 0.87578 0.97173
  6 Zn2   0.08265 0.41513 0.37471
  7 Zn3   0.58255 0.47804 0.62970
  8 Zn4   0.08279 0.87803 0.19932
  9 Zn5   0.58341 0.38234 0.12239
 10 Se1   0.58257 0.32183 0.46393
 11 Se2   0.08254 0.33078 0.71025
 12 Se3   0.08323 0.26038 0.20691
 13 Se4   0.58266 0.84537 0.68935
 14 Sb1   0.08283 0.01174 0.58716
```

| Site | Atoms in the cell | Neighbours (within 1.2 times either atom's nearest, as they are or scaled by covalent radii, with no atom but hydrogen between; a cation among anions lists only those) |
| --- | --- | --- |
| S1 | 1 | 4 Zn at 2.30–2.34 Å |
| Cl1 | 1 | 2 Zn at 2.32 Å |
| Cl2 | 1 | 2 Zn at 2.29–2.35 Å |
| Cl3 | 1 | 2 Zn at 2.28–2.31 Å |
| Zn1 | 1 | 3 Cl at 2.28–2.32 Å; 1 S at 2.30 Å |
| Zn2 | 1 | 1 Cl at 2.35 Å; 3 Se at 2.40–2.46 Å |
| Zn3 | 1 | 4 Se at 2.44–2.46 Å |
| Zn4 | 1 | 1 Cl at 2.29 Å; 2 S at 2.34 Å; 1 Se at 2.44 Å |
| Zn5 | 1 | 1 Cl at 2.31 Å; 1 S at 2.34 Å; 2 Se at 2.43 Å |
| Se1 | 1 | 3 Zn at 2.40–2.44 Å |
| Se2 | 1 | 2 Zn at 2.46 Å; 1 Sb at 2.57 Å |
| Se3 | 1 | 4 Zn at 2.43–2.46 Å |
| Se4 | 1 | 1 Zn at 2.44 Å; 2 Sb at 2.67 Å |
| Sb1 | 1 | 3 Se at 2.57–2.67 Å |

The main mesh makes the crystal repeat after at least 25.5 Å, with 56 k-points. On it r²SCAN-L's least direct gap is 2.20 eV. The ground state ran out of cycles before it met its tolerance, and is used because its last five changed the energy by at most 0.85 μeV per atom. VASP's susceptibility, in 10⁻⁶ cm³ per mole of cells, and its tensors, in ppm, are:

```
Approximate magnetic susceptibility, vGv (10^-6 cm^3/mole)
     1       -201.813416         -0.035625          0.007355
     2         -0.062275       -192.976904          2.318442
     3          0.022115          2.447601       -194.889383

CSA tensor (J. Mason, Solid State Nucl. Magn. Reson. 2, 285 (1993))
  for chemical shielding  (including the isotropic core contribution)
  BDIR labels direction of applied magnetic field (i.e. B0)
  For BDIR==1, B0 along x-axis, etc.
  Induced field listed along cartesian directions for each BDIR
 ------------------------------------------------------------------------------------------
                 EXCLUDING G=0 CONTRIBUTION              INCLUDING G=0 CONTRIBUTION
 ------------------------------------------------------------------------------------------
  ion  BDIR            X           Y           Z                X           Y           Z
          (   iso_shield        span        skew ) (   iso_shield        span        skew )
 ------------------------------------------------------------------------------------------
    1     1     664.5797      0.0998     -0.0060         675.4687      0.1009     -0.0065
          2       0.0126    673.6056      1.1945           0.0149    684.0856      0.9747
          3       0.0414      7.4799    676.9096           0.0407      7.2888    687.4469
          (     671.6983     15.3196      0.2118 ) (     682.3337     14.7585      0.2089 )
    2     1     832.4846     -0.0602      0.0035         843.3736     -0.0592      0.0031
          2      -0.1462    772.8587      2.4726          -0.1438    783.3387      2.2529
          3       0.0275     13.1124    864.6299           0.0268     12.9213    875.1671
          (     823.3244     93.0853     -0.2952 ) (     833.9598     93.0739     -0.3034 )
    3     1     814.1136     -0.1718      0.2318         825.0026     -0.1708      0.2314
          2      -0.0543    880.4901     10.0727          -0.0519    890.9701      9.8530
          3       0.0886     -4.3434    861.4218           0.0879     -4.5345    871.9590
          (     852.0085     66.7985     -0.4039 ) (     862.6439     66.3333     -0.4048 )
    4     1     837.9683     -0.0785      0.0615         848.8573     -0.0775      0.0611
          2      -0.0450    876.0807     12.8346          -0.0426    886.5606     12.6149
          3       0.1001      2.7438    860.7170           0.0994      2.5527    871.2542
          (     858.2553     41.3710      0.0577 ) (     868.8907     40.8249      0.0556 )
    5     1    1391.5223     -0.0673      0.0248        1402.4113     -0.0662      0.0244
          2      -0.0571   1428.9388    -50.4255          -0.0547   1439.4188    -50.6453
          3       0.0239    -42.4374   1438.8964           0.0232    -42.6285   1449.4336
          (    1419.7858     93.3956      0.9079 ) (    1430.4212     93.8101      0.8957 )
    6     1    1423.1549      0.2365     -0.1394        1434.0439      0.2376     -0.1398
          2       0.2107   1266.2705     -8.4188           0.2131   1276.7504     -8.6386
          3      -0.1465      6.0025   1366.6978          -0.1472      5.8114   1377.2350
          (    1352.0411    156.9000     -0.2805 ) (    1362.6765    157.3144     -0.2780 )
    7     1    1210.9674     -0.0781      0.0878        1221.8564     -0.0771      0.0874
          2      -0.1147   1322.0016     68.5491          -0.1123   1332.4816     68.3293
          3       0.0449     57.4894   1294.9840           0.0442     57.2983   1305.5213
          (    1275.9843    161.9767      0.5916 ) (    1286.6198    161.3894      0.5923 )
    8     1    1376.0470     -0.0499      0.3139        1386.9361     -0.0489      0.3135
          2      -0.0238   1346.4804     28.7865          -0.0214   1356.9604     28.5668
          3       0.3087     25.6697   1302.9238           0.3080     25.4786   1313.4611
          (    1341.8171     86.2139     -0.6177 ) (    1352.4525     86.4162     -0.6056 )
    9     1    1339.2254      0.4271     -0.5106        1350.1144      0.4281     -0.5111
          2       0.3916   1375.5470     -9.4988           0.3940   1386.0269     -9.7185
          3      -0.4696    -13.8427   1302.9886          -0.4703    -14.0338   1313.5258
          (    1339.2537     76.2310      0.0012 ) (    1349.8891     76.3035     -0.0088 )
   10     1    2058.2087     -0.1455      0.3910        2069.0977     -0.1444      0.3905
          2       0.2296   2044.8696    169.1931           0.2320   2055.3496    168.9733
          3       0.3164    -40.5520   2142.1044           0.3157    -40.7431   2152.6416
          (    2081.7276    161.2561      0.4376 ) (    2092.3630    160.9632      0.4336 )
   11     1    1333.3229      0.0497      0.2115        1344.2119      0.0507      0.2111
          2      -0.1997   1711.3618    151.4725          -0.1973   1721.8418    151.2528
          3       0.1271    -16.5567   1760.3543           0.1265    -16.7478   1770.8915
          (    1601.6797    474.3032     -0.3948 ) (    1612.3151    473.7395     -0.3956 )
   12     1    2131.4911     -0.1508      0.2864        2142.3801     -0.1498      0.2860
          2      -0.0460   2097.3081     26.2777          -0.0436   2107.7881     26.0580
          3       0.1597     30.1638   2059.6475           0.1590     29.9727   2070.1847
          (    2096.1489     86.9409     -0.5609 ) (    2106.7843     87.1347     -0.5489 )
   13     1    1663.2451      0.0229      0.1700        1674.1341      0.0240      0.1695
          2       0.1316   1465.1625   -122.2363           0.1340   1475.6425   -122.4560
          3       0.5122     45.5922   1759.8391           0.5115     45.4010   1770.3763
          (    1629.4156    304.4820     -0.3333 ) (    1640.0510    304.6411     -0.3356 )
   14     1    1727.7402      0.0109     -0.1338        1738.6292      0.0120     -0.1343
          2      -0.0747   1708.7399    -53.6554          -0.0723   1719.2198    -53.8752
          3      -0.3552     -8.3368   1992.0817          -0.3558     -8.5280   2002.6189
          (    1809.5206    290.0445      0.8459 ) (    1820.1560    290.1885      0.8428 )
```

The susceptibility's mean is -196.6. For a cell of 343.5 Å³ that is -0.950×10⁻⁶ by volume, so the sample's own field adds −(8π/3) × (-0.950) = 7.96 ppm. Atom 1's tensor without that term has the diagonal 664.58, 673.61, 676.91, whose mean is 671.70. With the term, and averaged over like atoms, S1 has 679.66 ppm. Like atoms differ by at most 0.00 ppm before they are averaged.

| Site | σ₁₁ | σ₂₂ | σ₃₃ | Isotropic |
| --- | --- | --- | --- | --- |
| S1 | 672.8 | 678.5 | 687.7 | 679.7 |
| Cl1 | 780.0 | 840.7 | 873.2 | 831.3 |
| Cl2 | 822.3 | 868.9 | 888.7 | 860.0 |
| Cl3 | 846.1 | 865.4 | 887.1 | 866.2 |
| Zn1 | 1395.0 | 1399.7 | 1488.6 | 1427.7 |
| Zn2 | 1274.1 | 1374.6 | 1431.3 | 1360.0 |
| Zn3 | 1219.1 | 1252.0 | 1380.7 | 1283.9 |
| Zn4 | 1297.8 | 1367.3 | 1384.2 | 1349.8 |
| Zn5 | 1309.0 | 1347.4 | 1385.2 | 1347.2 |
| Se1 | 2020.8 | 2066.4 | 2181.9 | 2089.7 |
| Se2 | 1341.5 | 1672.0 | 1815.4 | 1609.6 |
| Se3 | 2052.5 | 2120.2 | 2139.7 | 2104.1 |
| Se4 | 1468.1 | 1671.4 | 1772.7 | 1637.4 |
| Sb1 | 1713.2 | 1735.9 | 2003.3 | 1817.5 |

The coarser mesh makes the crystal repeat after at least 19.2 Å, with 30 k-points. On it r²SCAN-L's least direct gap is 2.46 eV. The ground state ran out of cycles before it met its tolerance, and is used because its last five changed the energy by at most 0.4 μeV per atom. VASP's susceptibility, in 10⁻⁶ cm³ per mole of cells, and its tensors, in ppm, are:

```
Approximate magnetic susceptibility, vGv (10^-6 cm^3/mole)
     1       -198.940903         -0.006153          0.038450
     2          0.021823       -179.274102         14.853110
     3          0.009272         14.516542       -192.482781

CSA tensor (J. Mason, Solid State Nucl. Magn. Reson. 2, 285 (1993))
  for chemical shielding  (including the isotropic core contribution)
  BDIR labels direction of applied magnetic field (i.e. B0)
  For BDIR==1, B0 along x-axis, etc.
  Induced field listed along cartesian directions for each BDIR
 ------------------------------------------------------------------------------------------
                 EXCLUDING G=0 CONTRIBUTION              INCLUDING G=0 CONTRIBUTION
 ------------------------------------------------------------------------------------------
  ion  BDIR            X           Y           Z                X           Y           Z
          (   iso_shield        span        skew ) (   iso_shield        span        skew )
 ------------------------------------------------------------------------------------------
    1     1     667.9393      0.1161      0.0176         678.6912      0.1167      0.0171
          2       0.0038    681.4958     -4.1066           0.0039    691.1897     -5.0766
          3       0.0471      2.3315    702.9184           0.0469      1.4063    713.1715
          (     684.1178     35.0162      0.2278 ) (     694.3508     34.6328      0.2870 )
    2     1     837.2240     -0.0544      0.0090         847.9759     -0.0538      0.0086
          2      -0.1525    800.7410      9.0144          -0.1523    810.4349      8.0444
          3       0.0347     25.3705    870.8110           0.0344     24.4453    881.0641
          (     836.2587     78.0524     -0.0371 ) (     846.4916     77.7439     -0.0573 )
    3     1     819.0729     -0.1746      0.1893         829.8248     -0.1740      0.1888
          2      -0.0065    894.1902     44.3616          -0.0064    903.8841     43.3916
          3       0.1067     16.0938    922.5040           0.1065     15.1686    932.7570
          (     878.5890    122.6533      0.0885 ) (     888.8220    121.1419      0.0779 )
    4     1     847.9396     -0.0828      0.0671         858.6915     -0.0823      0.0667
          2      -0.0503    889.3430     13.5914          -0.0502    899.0369     12.6214
          3       0.0922      2.1709    865.7682           0.0920      1.2457    876.0212
          (     867.6836     43.7961      0.2950 ) (     877.9165     42.2734      0.2712 )
    5     1    1391.4098     -0.0683      0.0242        1402.1617     -0.0677      0.0237
          2      -0.0601   1431.8965    -50.3369          -0.0599   1441.5904    -51.3069
          3       0.0244    -42.7512   1440.7866           0.0241    -43.6764   1451.0397
          (    1421.3643     93.5122      0.9610 ) (    1431.5972     95.4525      0.9251 )
    6     1    1421.9340      0.2415     -0.1490        1432.6859      0.2420     -0.1495
          2       0.2033   1299.0600    -20.3015           0.2034   1308.7539    -21.2715
          3      -0.1304     28.6661   1358.1741          -0.1307     27.7409   1368.4272
          (    1359.7227    123.1695      0.0306 ) (    1369.9557    124.1079      0.0327 )
    7     1    1209.2909     -0.0779      0.0812        1220.0428     -0.0773      0.0808
          2      -0.1097   1327.7951     77.4423          -0.1096   1337.4890     76.4723
          3       0.0160     79.3581   1316.3191           0.0158     78.4329   1326.5721
          (    1284.4684    191.3764      0.6430 ) (    1294.7013    189.6328      0.6378 )
    8     1    1377.2639     -0.0501      0.3072        1388.0158     -0.0495      0.3067
          2      -0.0273   1354.9919     24.6815          -0.0272   1364.6858     23.7115
          3       0.3420     17.5965   1309.0032           0.3418     16.6713   1319.2562
          (    1347.0863     76.5040     -0.6331 ) (    1357.3193     76.4395     -0.5904 )
    9     1    1338.9702      0.4235     -0.5209        1349.7221      0.4240     -0.5214
          2       0.3938   1393.4058      4.5298           0.3939   1403.0997      3.5598
          3      -0.4644     -3.0295   1314.9848          -0.4646     -3.9547   1325.2379
          (    1349.1203     78.4486      0.3879 ) (    1359.3532     77.8758      0.3708 )
   10     1    2082.2012     -0.1276      0.4110        2092.9531     -0.1270      0.4105
          2       0.2565   2213.8365    452.4354           0.2566   2223.5304    451.4654
          3       0.3292     52.1851   2495.2325           0.3289     51.2599   2505.4856
          (    2263.7567    577.7777      0.9427 ) (    2273.9897    576.3965      0.9422 )
   11     1    1339.1677      0.0746      0.2867        1349.9196      0.0752      0.2862
          2      -0.1477   1862.4316    251.9974          -0.1476   1872.1255    251.0274
          3       0.1774     70.6441   2013.6463           0.1772     69.7189   2023.8994
          (    1738.4152    777.0310     -0.0829 ) (    1748.6481    775.5144     -0.0849 )
   12     1    2142.7930     -0.1341      0.2497        2153.5449     -0.1335      0.2493
          2      -0.0369   2182.9356     20.9335          -0.0367   2192.6295     19.9635
          3       0.1783     53.1699   2137.3700           0.1780     52.2446   2147.6230
          (    2154.3662     86.9936      0.3990 ) (    2164.5991     85.0878      0.3897 )
   13     1    1678.5757     -0.0285      0.1464        1689.3276     -0.0280      0.1459
          2       0.1006   1765.2811     15.2935           0.1007   1774.9750     14.3235
          3       0.6155    434.1120   2031.4622           0.6152    433.1867   2041.7153
          (    1825.1063    522.3204      0.8416 ) (    1835.3393    520.9767      0.8408 )
   14     1    1739.0327     -0.0153     -0.1441        1749.7846     -0.0147     -0.1446
          2      -0.1062   1731.6446    -54.2827          -0.1060   1741.3385    -55.2527
          3      -0.3961    -41.6936   2000.5802          -0.3963    -42.6188   2010.8332
          (    1823.7525    285.5491      0.8901 ) (    1833.9854    286.7172      0.8810 )
```

The susceptibility's mean is -190.2. For a cell of 343.5 Å³ that is -0.920×10⁻⁶ by volume, so the sample's own field adds −(8π/3) × (-0.920) = 7.70 ppm. Atom 1's tensor without that term has the diagonal 667.94, 681.50, 702.92, whose mean is 684.12. With the term, and averaged over like atoms, S1 has 691.82 ppm. Like atoms differ by at most 0.00 ppm before they are averaged.

| Site | σ₁₁ | σ₂₂ | σ₃₃ | Isotropic |
| --- | --- | --- | --- | --- |
| S1 | 676.0 | 688.7 | 710.8 | 691.8 |
| Cl1 | 804.3 | 845.3 | 882.3 | 844.0 |
| Cl2 | 827.1 | 882.9 | 948.8 | 886.3 |
| Cl3 | 856.0 | 871.5 | 898.7 | 875.4 |
| Zn1 | 1396.5 | 1399.5 | 1491.2 | 1429.1 |
| Zn2 | 1306.1 | 1366.2 | 1430.0 | 1367.4 |
| Zn3 | 1217.3 | 1251.6 | 1407.6 | 1292.2 |
| Zn4 | 1308.9 | 1370.2 | 1385.3 | 1354.8 |
| Zn5 | 1322.8 | 1347.0 | 1400.7 | 1356.8 |
| Se1 | 2073.6 | 2090.3 | 2650.6 | 2271.5 |
| Se2 | 1347.2 | 1767.8 | 2123.3 | 1746.1 |
| Se3 | 2124.8 | 2150.9 | 2210.5 | 2162.1 |
| Se4 | 1645.1 | 1686.6 | 2166.7 | 1832.8 |
| Sb1 | 1730.4 | 1747.1 | 2016.9 | 1831.5 |

| Site | Atoms | Isotropic shielding (ppm) | Span (ppm) | Skew |
| --- | --- | --- | --- | --- |
| S1 | 1 | 679.7 ± 12.2 | 14.9 ± 19.9 | +0.22 |
| Cl1 | 1 | 831.3 ± 12.7 | 93.1 ± 15.1 | -0.30 |
| Cl2 | 1 | 860.0 ± 26.3 | 66.4 ± 55.3 | -0.40 |
| Cl3 | 1 | 866.2 ± 9.2 | 41.0 ± 1.8 | +0.06 |
| Zn1 | 1 | 1427.7 ± 1.3 | 93.6 ± 1.2 | +0.90 |
| Zn2 | 1 | 1360.0 ± 7.4 | 157.3 ± 33.4 | -0.28 |
| Zn3 | 1 | 1283.9 ± 8.2 | 161.6 ± 28.7 | +0.59 |
| Zn4 | 1 | 1349.8 ± 5.0 | 86.4 ± 10.0 | -0.61 |
| Zn5 | 1 | 1347.2 ± 9.6 | 76.2 ± 1.7 | -0.01 |
| Se1 | 1 | 2089.7 ± 181.8 | 161.1 ± 415.9 | +0.43 |
| Se2 | 1 | 1609.6 ± 136.5 | 473.9 ± 302.2 | -0.39 |
| Se3 | 1 | 2104.1 ± 58.0 | 87.2 ± 1.5 | -0.55 |
| Se4 | 1 | 1637.4 ± 195.4 | 304.6 ± 217.0 | -0.34 |
| Sb1 | 1 | 1817.5 ± 14.0 | 290.2 ± 3.7 | +0.84 |

### Zn5SbSe4SCl3, polymorph F3, ordering F3-2

Within 0.02 Å its space group is P1, and its cell of 28 atoms has these vectors in Å, which fix x, y and z: a₁ = (7.4917, 0.0000, 0.0000); a₂ = (3.4375, 6.6600, 0.0000); a₃ = (0.7982, 0.4861, 13.8399). Each atom's number in VASP's tables for this cell (a supercell has its own), its site and its fractional coordinates are:

```
  1 S1    0.08314 0.66399 0.87368
  2 S2    0.58944 0.67100 0.79189
  3 Cl1   0.33400 0.41838 0.10522
  4 Cl2   0.34784 0.43879 0.64215
  5 Cl3   0.82497 0.41568 0.03017
  6 Cl4   0.83861 0.91768 0.10491
  7 Cl5   0.84912 0.92190 0.64322
  8 Cl6   0.32657 0.89875 0.02925
  9 Zn1   0.14412 0.72466 0.02652
 10 Zn2   0.17130 0.25229 0.62386
 11 Zn3   0.94676 0.53158 0.37384
 12 Zn4   0.39938 0.49480 0.79675
 13 Zn5   0.89183 0.48695 0.87117
 14 Zn6   0.65013 0.23298 0.03370
 15 Zn7   0.66276 0.74370 0.63104
 16 Zn8   0.45056 0.02827 0.37269
 17 Zn9   0.90795 0.97605 0.79622
 18 Zn10  0.40040 0.96855 0.87240
 19 Se1   0.86855 0.45152 0.53874
 20 Se2   0.12549 0.20737 0.29362
 21 Se3   0.09066 0.17267 0.78968
 22 Se4   0.13078 0.71447 0.31408
 23 Se5   0.37208 0.95124 0.53816
 24 Se6   0.58308 0.16613 0.87560
 25 Se7   0.62585 0.70666 0.29073
 26 Se8   0.63324 0.21267 0.31338
 27 Sb1   0.96592 0.04754 0.41615
 28 Sb2   0.46613 0.54749 0.41348
```

| Site | Atoms in the cell | Neighbours (within 1.2 times either atom's nearest, as they are or scaled by covalent radii, with no atom but hydrogen between; a cation among anions lists only those) |
| --- | --- | --- |
| S1 | 1 | 4 Zn at 2.31–2.36 Å |
| S2 | 1 | 4 Zn at 2.33–2.36 Å |
| Cl1 | 1 | 2 Zn at 2.32 Å |
| Cl2 | 1 | 2 Zn at 2.30–2.35 Å |
| Cl3 | 1 | 2 Zn at 2.29–2.32 Å |
| Cl4 | 1 | 2 Zn at 2.32 Å |
| Cl5 | 1 | 2 Zn at 2.29–2.35 Å |
| Cl6 | 1 | 2 Zn at 2.28–2.30 Å |
| Zn1 | 1 | 3 Cl at 2.28–2.32 Å; 1 S at 2.31 Å |
| Zn2 | 1 | 1 Cl at 2.35 Å; 3 Se at 2.40–2.45 Å |
| Zn3 | 1 | 4 Se at 2.44–2.47 Å |
| Zn4 | 1 | 1 Cl at 2.30 Å; 2 S at 2.34 Å; 1 Se at 2.43 Å |
| Zn5 | 1 | 1 Cl at 2.32 Å; 2 S at 2.34–2.36 Å; 1 Se at 2.44 Å |
| Zn6 | 1 | 3 Cl at 2.29–2.32 Å; 1 Se at 2.41 Å |
| Zn7 | 1 | 1 Cl at 2.35 Å; 1 S at 2.36 Å; 2 Se at 2.41 Å |
| Zn8 | 1 | 4 Se at 2.44–2.46 Å |
| Zn9 | 1 | 1 Cl at 2.29 Å; 1 S at 2.32 Å; 2 Se at 2.42 Å |
| Zn10 | 1 | 1 Cl at 2.30 Å; 1 S at 2.33 Å; 2 Se at 2.43–2.44 Å |
| Se1 | 1 | 3 Zn at 2.40–2.44 Å |
| Se2 | 1 | 2 Zn at 2.46 Å; 1 Sb at 2.57 Å |
| Se3 | 1 | 4 Zn at 2.42–2.45 Å |
| Se4 | 1 | 1 Zn at 2.44 Å; 2 Sb at 2.66–2.67 Å |
| Se5 | 1 | 3 Zn at 2.40–2.44 Å |
| Se6 | 1 | 4 Zn at 2.41–2.44 Å |
| Se7 | 1 | 2 Zn at 2.46 Å; 1 Sb at 2.57 Å |
| Se8 | 1 | 1 Zn at 2.44 Å; 2 Sb at 2.67–2.67 Å |
| Sb1 | 1 | 3 Se at 2.57–2.67 Å |
| Sb2 | 1 | 3 Se at 2.57–2.67 Å |

The main mesh makes the crystal repeat after at least 13.9 Å, with 4 k-points. On it r²SCAN-L's least direct gap is 2.13 eV. The ground state ran out of cycles before it met its tolerance, and is used because its last five changed the energy by at most 2.4 μeV per atom. VASP's susceptibility, in 10⁻⁶ cm³ per mole of cells, and its tensors, in ppm, are:

```
Approximate magnetic susceptibility, vGv (10^-6 cm^3/mole)
     1       -410.341025         -0.561829         45.907104
     2         -0.024996       -362.686435         23.261507
     3         46.657737         22.532594       -555.629897

CSA tensor (J. Mason, Solid State Nucl. Magn. Reson. 2, 285 (1993))
  for chemical shielding  (including the isotropic core contribution)
  BDIR labels direction of applied magnetic field (i.e. B0)
  For BDIR==1, B0 along x-axis, etc.
  Induced field listed along cartesian directions for each BDIR
 ------------------------------------------------------------------------------------------
                 EXCLUDING G=0 CONTRIBUTION              INCLUDING G=0 CONTRIBUTION
 ------------------------------------------------------------------------------------------
  ion  BDIR            X           Y           Z                X           Y           Z
          (   iso_shield        span        skew ) (   iso_shield        span        skew )
 ------------------------------------------------------------------------------------------
    1     1     668.1769    -43.6189    -24.1442         679.3811    -43.6142    -25.3999
          2     -42.8622    710.7715     -4.4671         -42.8701    720.7018     -5.0690
          3     -25.4826     -2.4493    683.0292         -26.8144     -3.0926    697.4048
          (     687.3258    108.6848     -0.1092 ) (     699.1626    108.8944     -0.1822 )
    2     1     710.4198    -37.7412     -3.6289         721.6240    -37.7365     -4.8846
          2     -38.3189    750.6339    -13.0597         -38.3268    760.5642    -13.6617
          3      14.8099     -4.7588    675.7841          13.4781     -5.4022    690.1597
          (     712.2792    100.0007      0.7430 ) (     724.1160     96.1080      0.7982 )
    3     1     734.4310   -126.5694     31.4426         745.6353   -126.5647     30.1869
          2    -122.2987    842.4173     18.8618        -122.3066    852.3476     18.2599
          3       6.1899      3.9750    895.2584           4.8580      3.3316    909.6341
          (     824.0356    273.2880     -0.8033 ) (     835.8723    272.5102     -0.8306 )
    4     1     911.1703    -45.4179     56.4309         922.3746    -45.4132     55.1752
          2     -45.8175    954.8227     30.4390         -45.8254    964.7531     29.8371
          3      63.9899     36.6198    781.1219          62.6581     35.9764    795.4975
          (     882.3716    237.3762     -0.4399 ) (     894.2084    232.8729     -0.4297 )
    5     1     902.2671     34.2897     -4.0406         913.4713     34.2944     -5.2963
          2      34.5828    866.0182     -1.3544          34.5749    875.9486     -1.9563
          3      -3.5865      1.0412    878.9563          -4.9184      0.3978    893.3319
          (     882.4139     78.1821      0.1385 ) (     894.2506     79.0857      0.0522 )
    6     1     716.0690   -117.1594     33.4524         727.2733   -117.1547     32.1967
          2    -120.6837    860.9943     21.1138        -120.6916    870.9247     20.5119
          3       6.1010      3.8199    902.5444           4.7691      3.1766    916.9200
          (     826.5359    280.7132     -0.8345 ) (     838.3726    279.7964     -0.8613 )
    7     1     913.4239    -42.2963     58.0718         924.6282    -42.2917     56.8162
          2     -42.4117    962.7079     38.3601         -42.4196    972.6383     37.7582
          3      61.5063     39.5458    768.7836          60.1744     38.9024    783.1592
          (     881.6385    251.5257     -0.4828 ) (     893.4752    246.9264     -0.4748 )
    8     1     904.2567     28.2251     -4.3470         915.4610     28.2298     -5.6026
          2      27.9992    877.6808     -3.5365          27.9913    887.6111     -4.1384
          3       0.4770     -2.2323    871.9917          -0.8549     -2.8757    886.3673
          (     884.6430     62.5520      0.6086 ) (     896.4798     63.2923      0.4958 )
    9     1    1395.2632      6.4797     41.6283        1406.4675      6.4844     40.3726
          2       6.6125   1382.2330     28.4933           6.6046   1392.1633     27.8914
          3      33.8354     20.9569   1448.1599          32.5035     20.3135   1462.5355
          (    1408.5520    104.4193      0.7928 ) (    1420.3888    104.4902      0.8157 )
   10     1    1220.4412   -119.9969     12.8309        1231.6455   -119.9922     11.5752
          2    -120.3788   1346.0632     14.2371        -120.3867   1355.9936     13.6352
          3      50.5822     33.6669   1369.3930          49.2503     33.0235   1383.7686
          (    1311.9658    278.4331     -0.6884 ) (    1323.8026    277.3303     -0.7120 )
   11     1    1313.6978     10.6642      0.3837        1324.9021     10.6689     -0.8720
          2       9.7663   1297.8292     -2.7159           9.7584   1307.7595     -3.3178
          3       7.3816     -0.9731   1438.7592           6.0498     -1.6164   1453.1348
          (    1350.0954    146.1451      0.6457 ) (    1361.9321    150.2991      0.6443 )
   12     1    1334.3835    -10.0078    -43.9418        1345.5878    -10.0031    -45.1974
          2     -10.1630   1320.0771    -12.3819         -10.1709   1330.0075    -12.9838
          3     -45.6680    -13.6693   1280.1773         -46.9998    -14.3127   1294.5529
          (    1311.5460    108.7352     -0.3374 ) (    1323.3827    109.7185     -0.2956 )
   13     1    1359.9159    -33.9212     68.6174        1371.1202    -33.9165     67.3618
          2     -32.3740   1371.0301     30.7243         -32.3819   1380.9605     30.1224
          3      44.2006     13.0914   1320.2119          42.8688     12.4480   1334.5875
          (    1350.3860    140.9256     -0.5548 ) (    1362.2227    137.5476     -0.5383 )
   14     1    1428.4473     17.7853     20.8663        1439.6516     17.7900     19.6106
          2      17.6073   1415.4689      9.5867          17.5994   1425.3993      8.9848
          3      14.2555      8.6593   1418.5860          12.9236      8.0159   1432.9616
          (    1420.8341     50.1829      0.7596 ) (    1432.6708     49.7135      0.6347 )
   15     1    1207.4402   -124.5023      9.0912        1218.6445   -124.4976      7.8356
          2    -124.7259   1336.4242      1.1565        -124.7338   1346.3546      0.5546
          3      24.8085     13.9844   1417.0447          23.4766     13.3410   1431.4203
          (    1320.3030    288.5981     -0.9474 ) (    1332.1398    291.4142     -0.9255 )
   16     1    1311.6652     10.4839      0.3042        1322.8695     10.4886     -0.9515
          2      11.3117   1305.8250      3.2192          11.3038   1315.7554      2.6173
          3       5.3104      9.2868   1435.4970           3.9786      8.6434   1449.8726
          (    1350.9957    138.5022      0.6776 ) (    1362.8325    142.3841      0.6791 )
   17     1    1278.7201    -11.7137    -30.1485        1289.9244    -11.7090    -31.4042
          2     -12.2355   1315.4921    -35.6605         -12.2434   1325.4225    -36.2625
          3     -26.3304    -33.5685   1270.3295         -27.6623    -34.2119   1284.7051
          (    1288.1806    102.7186     -0.2984 ) (    1300.0173    103.1626     -0.3142 )
   18     1    1300.4518    -31.5581     55.0088        1311.6561    -31.5535     53.7531
          2     -33.9108   1357.3618     46.9820         -33.9187   1367.2921     46.3801
          3      21.0119     29.9778   1308.6777          19.6801     29.3345   1323.0533
          (    1322.1638    136.4154     -0.4331 ) (    1334.0005    133.2083     -0.4356 )
   19     1    1921.9269    -29.6842    470.1905        1933.1311    -29.6795    468.9348
          2     -27.6053   1980.5305    303.8568         -27.6131   1990.4609    303.2549
          3     169.9851    100.4217   1359.4829         168.6532     99.7783   1373.8585
          (    1753.9801    939.1737     -0.7487 ) (    1765.8168    934.6847     -0.7477 )
   20     1    1645.7653     12.0565    105.4045        1656.9695     12.0612    104.1489
          2       5.9674   1632.4011     61.8611           5.9595   1642.3315     61.2592
          3     296.3940    176.3573   1757.6139         295.0621    175.7139   1771.9896
          (    1678.5934    479.3119      0.3168 ) (    1690.4302    477.3378      0.3280 )
   21     1    2230.7598    -88.1116    -16.1746        2241.9641    -88.1069    -17.4303
          2     -84.8518   2321.5442     18.2556         -84.8597   2331.4746     17.6537
          3      25.3295     51.1261   2123.6967          23.9976     50.4827   2138.0723
          (    2225.3336    263.3237      0.4513 ) (    2237.1703    258.8865      0.4756 )
   22     1     831.4274   -483.0341    447.8491         842.6316   -483.0294    446.5935
          2    -495.4810   1313.9092    255.1678        -495.4889   1323.8396    254.5659
          3     662.9530    380.6829   1766.6363         661.6211    380.0396   1781.0119
          (    1303.9910   1782.2512     -0.5271 ) (    1315.8277   1782.6567     -0.5244 )
   23     1    1958.5931    -35.9550    498.7129        1969.7974    -35.9503    497.4572
          2     -36.3878   1970.6528    285.5303         -36.3957   1980.5831    284.9284
          3     161.2754    100.9662   1354.7077         159.9436    100.3229   1369.0833
          (    1761.3179    958.1614     -0.7415 ) (    1773.1546    953.8566     -0.7397 )
   24     1    2099.5291   -102.1643    -43.7978        2110.7334   -102.1596    -45.0534
          2    -102.8217   2210.7658    -53.4763        -102.8296   2220.6961    -54.0782
          3     -58.0819    -69.5870   2148.7354         -59.4138    -70.2304   2163.1110
          (    2153.0101    278.7060     -0.2977 ) (    2164.8468    278.7411     -0.3283 )
   25     1    1699.6686     17.5643     93.6098        1710.8729     17.5690     92.3541
          2      23.7041   1684.4740     59.1100          23.6962   1694.4044     58.5081
          3     300.4697    186.8674   1739.6697         299.1379    186.2240   1754.0453
          (    1707.9374    465.2815      0.2433 ) (    1719.7742    462.6306      0.2548 )
   26     1     814.6451   -480.0944    409.8429         825.8494   -480.0897    408.5872
          2    -466.4872   1328.6826    269.9842        -466.4951   1338.6129    269.3823
          3     617.9437    402.3236   1770.5091         616.6118    401.6802   1784.8847
          (    1304.6123   1744.1331     -0.5234 ) (    1316.4490   1744.6042     -0.5206 )
   27     1    1704.9975   -149.8222    109.3444        1716.2017   -149.8175    108.0887
          2    -153.5959   1860.8216     78.5959        -153.6038   1870.7520     77.9940
          3      38.1633     26.6218   2214.8672          36.8314     25.9785   2229.2428
          (    1926.8954    629.1766     -0.1259 ) (    1938.7322    631.7420     -0.1180 )
   28     1    1685.2611   -146.1771    146.4297        1696.4654   -146.1724    145.1741
          2    -141.8441   1838.0752     79.3203        -141.8520   1848.0056     78.7183
          3      60.1710     35.7848   2206.4029          58.8392     35.1414   2220.7785
          (    1909.9131    652.1571     -0.0678 ) (    1921.7498    654.4023     -0.0604 )
```

The susceptibility's mean is -442.9. For a cell of 690.5 Å³ that is -1.065×10⁻⁶ by volume, so the sample's own field adds −(8π/3) × (-1.065) = 8.92 ppm. Atom 1's tensor without that term has the diagonal 668.18, 710.77, 683.03, whose mean is 687.33. With the term, and averaged over like atoms, S1 has 696.25 ppm. Like atoms differ by at most 0.00 ppm before they are averaged.

| Site | σ₁₁ | σ₂₂ | σ₃₃ | Isotropic |
| --- | --- | --- | --- | --- |
| S1 | 638.8 | 702.4 | 747.5 | 696.2 |
| S2 | 685.8 | 695.6 | 782.2 | 721.2 |
| Cl1 | 659.0 | 908.2 | 931.7 | 833.0 |
| Cl2 | 757.7 | 925.0 | 991.2 | 891.3 |
| Cl3 | 852.7 | 889.8 | 931.5 | 891.3 |
| Cl4 | 655.4 | 915.6 | 935.4 | 835.5 |
| Cl5 | 747.1 | 929.9 | 994.7 | 890.6 |
| Cl6 | 867.3 | 882.9 | 930.4 | 893.6 |
| Zn1 | 1379.3 | 1389.1 | 1484.1 | 1417.5 |
| Zn2 | 1149.2 | 1386.6 | 1426.8 | 1320.9 |
| Zn3 | 1300.2 | 1326.8 | 1450.1 | 1359.0 |
| Zn4 | 1260.4 | 1331.5 | 1369.5 | 1320.5 |
| Zn5 | 1277.7 | 1384.3 | 1415.9 | 1359.3 |
| Zn6 | 1410.3 | 1418.8 | 1460.2 | 1429.8 |
| Zn7 | 1138.6 | 1419.3 | 1429.8 | 1329.2 |
| Zn8 | 1305.0 | 1327.7 | 1447.0 | 1359.9 |
| Zn9 | 1240.4 | 1307.7 | 1343.2 | 1297.1 |
| Zn10 | 1254.4 | 1350.6 | 1388.3 | 1331.1 |
| Se1 | 1178.6 | 1996.0 | 2114.1 | 1762.9 |
| Se2 | 1474.5 | 1635.5 | 1952.5 | 1687.5 |
| Se3 | 2124.9 | 2193.5 | 2384.4 | 2234.3 |
| Se4 | 265.5 | 1624.7 | 2048.5 | 1312.9 |
| Se5 | 1175.2 | 2005.6 | 2129.9 | 1770.2 |
| Se6 | 2007.6 | 2191.9 | 2286.3 | 2161.9 |
| Se7 | 1504.7 | 1677.8 | 1968.1 | 1716.9 |
| Se8 | 289.6 | 1616.5 | 2034.5 | 1313.5 |
| Sb1 | 1607.5 | 1960.9 | 2239.1 | 1935.8 |
| Sb2 | 1585.0 | 1932.2 | 2239.3 | 1918.8 |

The coarser mesh makes the crystal repeat after at least 7.5 Å, with 1 k-points. On it r²SCAN-L's least direct gap is 2.21 eV. The ground state ran out of cycles before it met its tolerance, and is used because its last five changed the energy by at most 4.9 μeV per atom. VASP's susceptibility, in 10⁻⁶ cm³ per mole of cells, and its tensors, in ppm, are:

```
Approximate magnetic susceptibility, vGv (10^-6 cm^3/mole)
     1       -380.815748         24.266689         80.111130
     2         31.891611       -368.162341         63.170907
     3         81.681573         57.904240      -1284.407560

CSA tensor (J. Mason, Solid State Nucl. Magn. Reson. 2, 285 (1993))
  for chemical shielding  (including the isotropic core contribution)
  BDIR labels direction of applied magnetic field (i.e. B0)
  For BDIR==1, B0 along x-axis, etc.
  Induced field listed along cartesian directions for each BDIR
 ------------------------------------------------------------------------------------------
                 EXCLUDING G=0 CONTRIBUTION              INCLUDING G=0 CONTRIBUTION
 ------------------------------------------------------------------------------------------
  ion  BDIR            X           Y           Z                X           Y           Z
          (   iso_shield        span        skew ) (   iso_shield        span        skew )
 ------------------------------------------------------------------------------------------
    1     1     778.7837   -297.7440   -211.0730         788.8493   -298.4846   -213.2784
          2    -284.5088   1037.2872   -106.4888        -285.4190   1047.0180   -108.1503
          3    -149.6682    -69.7837    766.3008        -152.1468    -71.4155    795.8016
          (     860.7905    768.3736     -0.1321 ) (     877.2230    766.5372     -0.1703 )
    2     1     850.8913   -274.2064    216.7591         860.9570   -274.9470    214.5537
          2    -266.3458   1077.9150    113.0149        -267.2560   1087.6459    111.3534
          3     190.0553     90.1376    845.0837         187.5767     88.5058    874.5845
          (     924.6300    743.8931     -0.2955 ) (     941.0625    736.4792     -0.3145 )
    3     1     663.2166   -103.2384   -113.6128         673.2823   -103.9790   -115.8183
          2     -84.0072    761.0827    -40.8946         -84.9175    770.8136    -42.5561
          3    -117.6047    -73.2521    851.2255        -120.0833    -74.8839    880.7264
          (     758.5083    356.0325     -0.4904 ) (     774.9408    374.0971     -0.4208 )
    4     1     886.1919    -44.1697     -7.6741         896.2576    -44.9104     -9.8795
          2     -32.4808    921.0741     -7.3166         -33.3911    930.8050     -8.9781
          3     -19.2640     23.5001    805.2867         -21.7426     21.8683    834.7875
          (     870.8509    144.0772      0.1773 ) (     887.2834    127.0900      0.3356 )
    5     1     895.9628    -23.4785     -3.9028         906.0284    -24.2191     -6.1082
          2     -26.7793    938.4197     10.3267         -27.6895    948.1506      8.6652
          3      22.1310     -0.7079    871.8029          19.6524     -2.3397    901.3038
          (     902.0618     84.0824      0.4272 ) (     918.4943     71.4229      0.5299 )
    6     1     642.3538   -103.2927    -90.9720         652.4195   -104.0333    -93.1774
          2    -123.1054    761.0835    -82.0024        -124.0156    770.8143    -83.6639
          3    -139.6244    -82.3019    863.9160        -142.1030    -83.9337    893.4169
          (     755.7844    405.8554     -0.5378 ) (     772.2169    424.3216     -0.4741 )
    7     1     860.0565    -24.7120      3.9829         870.1222    -25.4526      1.7775
          2     -35.2750    895.3929      1.8321         -36.1852    905.1238      0.1706
          3      20.4793    -23.9322    792.6025          18.0007    -25.5640    822.1034
          (     849.3507    124.4537      0.1435 ) (     865.7831    106.0203      0.3810 )
    8     1     903.4426    -33.7737     -7.9005         913.5082    -34.5143    -10.1060
          2     -31.1517    920.1717    -15.9590         -32.0619    929.9026    -17.6205
          3      -7.2517     10.8425    880.1395          -9.7303      9.2107    909.6404
          (     901.2513     73.8778      0.5885 ) (     917.6837     72.8639      0.1686 )
    9     1    1225.7179    -75.2371    -32.2268        1235.7835    -75.9777    -34.4322
          2     -77.9124   1306.7187    -15.7546         -78.8226   1316.4496    -17.4161
          3      24.6709     14.4978   1466.8983          22.1923     12.8660   1496.3991
          (    1333.1116    287.4111     -0.2058 ) (    1349.5441    307.8397     -0.1349 )
   10     1     927.8582   -236.9303     71.4716         937.9238   -237.6709     69.2661
          2    -234.5267   1162.7958     49.4745        -235.4369   1172.5267     47.8130
          3     102.4425     65.1191   1209.5920          99.9639     63.4873   1239.0929
          (    1100.0820    550.8557     -0.7265 ) (    1116.5145    550.0200     -0.7870 )
   11     1    1249.3217   -139.7868    281.8157        1259.3874   -140.5274    279.6102
          2    -139.9153   1397.3714    171.2276        -140.8255   1407.1023    169.5661
          3     167.1892    105.9208   1695.9342         164.7106    104.2890   1725.4351
          (    1447.5425    748.4598     -0.1364 ) (    1463.9749    759.0156     -0.1112 )
   12     1    1189.0963   -201.2280   -255.6685        1199.1619   -201.9687   -257.8739
          2    -187.2816   1364.3499   -141.8875        -188.1918   1374.0808   -143.5490
          3     -83.8434    -26.8118   1354.8516         -86.3220    -28.4436   1384.3525
          (    1302.7659    526.2990     -0.7825 ) (    1319.1984    529.1583     -0.8255 )
   13     1    1183.5610   -196.1343    275.8290        1193.6267   -196.8749    273.6235
          2    -183.0711   1353.1727    158.7155        -183.9813   1362.9036    157.0540
          3      60.5084     11.2093   1426.9193          58.0298      9.5775   1456.4202
          (    1321.2177    533.0353     -0.8217 ) (    1337.6502    541.5816     -0.7865 )
   14     1    1275.5448    -53.5737    -41.7920        1285.6105    -54.3144    -43.9974
          2     -51.6385   1325.3180    -29.0967         -52.5487   1335.0489    -30.7582
          3     -16.4806     -9.3655   1428.2734         -18.9592    -10.9973   1457.7743
          (    1343.0454    198.7098     -0.2352 ) (    1359.4779    219.7135     -0.1327 )
   15     1     881.7486   -257.4529     81.7780         891.8142   -258.1936     79.5726
          2    -262.1924   1159.8870     46.9380        -263.1026   1169.6178     45.2765
          3      44.3259     27.7991   1273.6699          41.8473     26.1673   1303.1708
          (    1105.1018    599.0444     -0.8924 ) (    1121.5343    599.3318     -0.9521 )
   16     1    1260.0056   -135.6259    283.8408        1270.0713   -136.3666    281.6354
          2    -135.6971   1394.9832    172.4231        -136.6073   1404.7140    170.7616
          3     176.2545    105.1533   1696.9516         173.7759    103.5215   1726.4525
          (    1450.6468    748.4377     -0.1136 ) (    1467.0793    758.6717     -0.0889 )
   17     1    1119.2782   -197.4556   -265.5041        1129.3439   -198.1962   -267.7095
          2    -211.4959   1355.3270   -176.3564        -212.4061   1365.0579   -178.0180
          3     -26.9930    -47.6786   1369.4676         -29.4716    -49.3104   1398.9685
          (    1281.3576    559.6699     -0.8116 ) (    1297.7901    565.5854     -0.8385 )
   18     1    1104.3819   -190.1786    282.5490        1114.4476   -190.9193    280.3435
          2    -203.0691   1333.2964    182.6796        -203.9793   1343.0272    181.0181
          3      -6.8764     27.2450   1435.2302          -9.3550     25.6132   1464.7311
          (    1290.9695    569.4723     -0.7769 ) (    1307.4020    580.4767     -0.7407 )
   19     1    2141.1919  -1310.2810   1114.7851        2151.2575  -1311.0217   1112.5797
          2   -1297.0890   3481.3276    641.2710       -1297.9992   3491.0585    639.6095
          3     978.0481    602.2474   1081.3656         975.5695    600.6156   1110.8664
          (    2234.6283   4288.0143     -0.1420 ) (    2251.0608   4275.3094     -0.1418 )
   20     1    1239.7296   -722.4195    710.1926        1249.7953   -723.1602    707.9872
          2    -737.7965   1979.3431    432.9226        -738.7067   1989.0740    431.2611
          3    1277.2730    760.4309   2723.7244        1274.7944    758.7991   2753.2252
          (    1980.9324   3018.1835     -0.4442 ) (    1997.3648   3026.8369     -0.4371 )
   21     1    2492.2963   -596.9065    533.1352        2502.3620   -597.6471    530.9298
          2    -607.9289   3242.3027    372.1016        -608.8391   3252.0336    370.4401
          3     399.8479    311.3764   2492.8481         397.3693    309.7446   2522.3490
          (    2742.4824   1856.4333     -0.2835 ) (    2758.9149   1847.7657     -0.2899 )
   22     1    1735.5861   -105.4450    179.2167        1745.6518   -106.1856    177.0113
          2    -124.7714   2020.0440    165.5051        -125.6816   2029.7749    163.8436
          3    1003.4166    615.1068   2694.8489        1000.9380    613.4750   2724.3498
          (    2150.1597   1731.9130      0.1801 ) (    2166.5922   1738.8068      0.1893 )
   23     1    2124.8370  -1312.0718   1112.4620        2134.9027  -1312.8125   1110.2566
          2   -1323.3072   3498.4967    715.2264       -1324.2174   3508.2276    713.5649
          3    1015.2513    605.0223   1075.5103        1012.7726    603.3905   1105.0112
          (    2232.9480   4355.2715     -0.1555 ) (    2249.3805   4342.6384     -0.1554 )
   24     1    2307.3990   -665.6421   -495.9059        2317.4647   -666.3828   -498.1114
          2    -690.9227   3108.4602   -360.4714        -691.8329   3118.1911   -362.1329
          3    -328.2196   -257.6233   2331.4864        -330.6982   -259.2551   2360.9872
          (    2582.4485   1925.4525     -0.1416 ) (    2598.8810   1923.1779     -0.1563 )
   25     1    1446.4261   -648.1732    642.1448        1456.4918   -648.9139    639.9393
          2    -625.7753   2133.5407    398.1853        -626.6856   2143.2716    396.5238
          3    1264.5214    790.1761   2679.7354        1262.0428    788.5443   2709.2363
          (    2086.5674   2766.2286     -0.4627 ) (    2102.9999   2773.4498     -0.4552 )
   26     1    1867.2094   -196.4089    211.1875        1877.2751   -197.1495    208.9820
          2    -174.0962   1896.1051     73.8756        -175.0064   1905.8360     72.2140
          3     956.1924    581.1959   2692.7257         953.7137    579.5641   2722.2266
          (    2152.0134   1666.8427      0.1762 ) (    2168.4459   1674.4592      0.1856 )
   27     1    1791.8382   -349.9967    110.7074        1801.9038   -350.7373    108.5019
          2    -352.0992   2157.3424     76.3001        -353.0094   2167.0733     74.6386
          3     -87.4454    -55.1748   2374.5703         -89.9240    -56.8066   2404.0711
          (    2107.9170    797.8412     -0.9812 ) (    2124.3494    816.7236     -0.9412 )
   28     1    1719.7842   -418.1531    217.6481        1729.8499   -418.8937    215.4427
          2    -413.5423   2160.5282    129.1126        -414.4525   2170.2591    127.4510
          3      13.7465     14.8223   2363.5721          11.2679     13.1905   2393.0730
          (    2081.2949    961.7066     -0.9434 ) (    2097.7273    961.9326     -0.9796 )
```

The susceptibility's mean is -677.8. For a cell of 690.5 Å³ that is -1.630×10⁻⁶ by volume, so the sample's own field adds −(8π/3) × (-1.630) = 13.65 ppm. Atom 1's tensor without that term has the diagonal 778.78, 1037.29, 766.30, whose mean is 860.79. With the term, and averaged over like atoms, S1 has 874.45 ppm. Like atoms differ by at most 0.00 ppm before they are averaged.

| Site | σ₁₁ | σ₂₂ | σ₃₃ | Isotropic |
| --- | --- | --- | --- | --- |
| S1 | 470.4 | 916.8 | 1236.1 | 874.4 |
| S2 | 530.9 | 1015.9 | 1268.1 | 938.3 |
| Cl1 | 559.9 | 824.8 | 931.8 | 772.2 |
| Cl2 | 827.7 | 870.5 | 955.3 | 884.5 |
| Cl3 | 885.7 | 903.4 | 958.0 | 915.7 |
| Cl4 | 524.8 | 836.7 | 946.9 | 769.4 |
| Cl5 | 815.8 | 850.3 | 922.9 | 863.0 |
| Cl6 | 881.5 | 909.6 | 953.5 | 914.9 |
| Zn1 | 1186.6 | 1360.8 | 1492.9 | 1346.8 |
| Zn2 | 766.8 | 1257.6 | 1316.8 | 1113.7 |
| Zn3 | 1067.5 | 1489.6 | 1826.6 | 1461.2 |
| Zn4 | 980.0 | 1461.2 | 1508.0 | 1316.4 |
| Zn5 | 992.9 | 1477.1 | 1534.6 | 1334.9 |
| Zn6 | 1242.9 | 1366.6 | 1460.6 | 1356.7 |
| Zn7 | 724.4 | 1308.4 | 1323.5 | 1118.8 |
| Zn8 | 1073.6 | 1487.0 | 1832.4 | 1464.3 |
| Zn9 | 934.2 | 1452.4 | 1498.5 | 1295.0 |
| Zn10 | 942.7 | 1448.1 | 1523.0 | 1304.6 |
| Se1 | 8.6 | 2451.1 | 4285.1 | 2248.3 |
| Se2 | 260.4 | 2435.8 | 3287.5 | 1994.6 |
| Se3 | 1742.3 | 2935.1 | 3591.0 | 2756.1 |
| Se4 | 1348.9 | 2054.3 | 3088.2 | 2163.8 |
| Se5 | -38.2 | 2472.3 | 4305.7 | 2246.6 |
| Se6 | 1585.4 | 2695.2 | 3507.8 | 2596.1 |
| Se7 | 502.7 | 2521.3 | 3276.7 | 2100.2 |
| Se8 | 1379.9 | 2062.3 | 3054.8 | 2165.7 |
| Sb1 | 1585.7 | 2378.0 | 2401.0 | 2121.6 |
| Sb2 | 1457.3 | 2408.5 | 2419.1 | 2094.9 |

| Site | Atoms | Isotropic shielding (ppm) | Span (ppm) | Skew |
| --- | --- | --- | --- | --- |
| S1 | 1 | 696.2 ± 178.2 | 108.7 ± 657.0 | -0.17 |
| S2 | 1 | 721.2 ± 217.1 | 96.5 ± 640.8 | +0.80 |
| Cl1 | 1 | 833.0 ± 60.8 | 272.7 ± 99.2 | -0.83 |
| Cl2 | 1 | 891.3 ± 6.8 | 233.6 ± 105.9 | -0.43 |
| Cl3 | 1 | 891.3 ± 24.4 | 78.9 ± 6.6 | +0.06 |
| Cl4 | 1 | 835.5 ± 66.0 | 280.0 ± 142.1 | -0.86 |
| Cl5 | 1 | 890.6 ± 27.6 | 247.6 ± 140.5 | -0.48 |
| Cl6 | 1 | 893.6 ± 21.3 | 63.1 ± 8.9 | +0.51 |
| Zn1 | 1 | 1417.5 ± 70.7 | 104.8 ± 201.5 | +0.81 |
| Zn2 | 1 | 1320.9 ± 207.2 | 277.6 ± 272.4 | -0.71 |
| Zn3 | 1 | 1359.0 ± 102.2 | 149.8 ± 609.3 | +0.65 |
| Zn4 | 1 | 1320.5 ± 4.0 | 109.1 ± 418.8 | -0.30 |
| Zn5 | 1 | 1359.3 ± 24.4 | 138.2 ± 403.4 | -0.54 |
| Zn6 | 1 | 1429.8 ± 73.1 | 49.9 ± 167.8 | +0.66 |
| Zn7 | 1 | 1329.2 ± 210.5 | 291.2 ± 307.9 | -0.93 |
| Zn8 | 1 | 1359.9 ± 104.4 | 142.0 ± 616.8 | +0.68 |
| Zn9 | 1 | 1297.1 ± 2.1 | 102.8 ± 461.5 | -0.31 |
| Zn10 | 1 | 1331.1 ± 26.5 | 133.9 ± 446.4 | -0.44 |
| Se1 | 1 | 1762.9 ± 485.4 | 935.5 ± 3341.0 | -0.75 |
| Se2 | 1 | 1687.5 ± 307.1 | 478.0 ± 2549.1 | +0.33 |
| Se3 | 1 | 2234.3 ± 521.9 | 259.5 ± 1589.2 | +0.47 |
| Se4 | 1 | 1312.9 ± 850.9 | 1783.0 ± 43.7 | -0.52 |
| Se5 | 1 | 1770.2 ± 476.4 | 954.7 ± 3389.2 | -0.74 |
| Se6 | 1 | 2161.9 ± 434.2 | 278.6 ± 1643.8 | -0.32 |
| Se7 | 1 | 1716.9 ± 383.4 | 463.4 ± 2310.5 | +0.25 |
| Se8 | 1 | 1313.5 ± 852.1 | 1744.9 ± 70.1 | -0.52 |
| Sb1 | 1 | 1935.8 ± 185.8 | 631.6 ± 183.7 | -0.12 |
| Sb2 | 1 | 1918.8 ± 176.1 | 654.4 ± 307.4 | -0.06 |

### ZnSe, a competing phase

Within 0.02 Å its space group is F-43m, and its cell of 2 atoms has these vectors in Å, which fix x, y and z: a₁ = (0.0000, -2.8229, 2.8229); a₂ = (2.8229, -2.8229, 0.0000); a₃ = (2.8229, 0.0000, 2.8229). Each atom's number in VASP's tables for this cell (a supercell has its own), its site and its fractional coordinates are:

```
  1 Zn1   0.25000 0.25000 0.25000
  2 Se1   0.50000 0.50000 0.50000
```

| Site | Atoms in the cell | Neighbours (within 1.2 times either atom's nearest, as they are or scaled by covalent radii, with no atom but hydrogen between; a cation among anions lists only those) |
| --- | --- | --- |
| Zn1 | 1 | 4 Se at 2.44 Å |
| Se1 | 1 | 4 Zn at 2.44 Å |

The main mesh makes the crystal repeat after at least 45.2 Å, with 2048 k-points. On it r²SCAN-L's least direct gap is 2.04 eV. VASP's susceptibility, in 10⁻⁶ cm³ per mole of cells, and its tensors, in ppm, are:

```
Approximate magnetic susceptibility, vGv (10^-6 cm^3/mole)
     1        -27.641267          0.000000         -0.000000
     2          0.000000        -27.641267         -0.000000
     3          0.000000         -0.000000        -27.641267

CSA tensor (J. Mason, Solid State Nucl. Magn. Reson. 2, 285 (1993))
  for chemical shielding  (including the isotropic core contribution)
  BDIR labels direction of applied magnetic field (i.e. B0)
  For BDIR==1, B0 along x-axis, etc.
  Induced field listed along cartesian directions for each BDIR
 ------------------------------------------------------------------------------------------
                 EXCLUDING G=0 CONTRIBUTION              INCLUDING G=0 CONTRIBUTION
 ------------------------------------------------------------------------------------------
  ion  BDIR            X           Y           Z                X           Y           Z
          (   iso_shield        span        skew ) (   iso_shield        span        skew )
 ------------------------------------------------------------------------------------------
    1     1    1304.6394     -0.0000     -0.0000        1316.6330     -0.0000     -0.0000
          2       0.0000   1304.6394      0.0000           0.0000   1316.6330      0.0000
          3      -0.0000     -0.0000   1304.6394          -0.0000     -0.0000   1316.6330
          (    1304.6394      0.0000      0.0000 ) (    1316.6330      0.0000      0.0000 )
    2     1    1971.7722     -0.0000      0.0000        1983.7658     -0.0000      0.0000
          2      -0.0000   1971.7722      0.0000          -0.0000   1983.7658      0.0000
          3      -0.0000      0.0000   1971.7722          -0.0000      0.0000   1983.7658
          (    1971.7722      0.0000      0.0000 ) (    1983.7658      0.0000      0.0000 )
```

The susceptibility's mean is -27.6. For a cell of 45.0 Å³ that is -1.020×10⁻⁶ by volume, so the sample's own field adds −(8π/3) × (-1.020) = 8.55 ppm. Atom 1's tensor without that term has the diagonal 1304.64, 1304.64, 1304.64, whose mean is 1304.64. With the term, and averaged over like atoms, Zn1 has 1313.19 ppm. Like atoms differ by at most 0.00 ppm before they are averaged.

| Site | σ₁₁ | σ₂₂ | σ₃₃ | Isotropic |
| --- | --- | --- | --- | --- |
| Zn1 | 1313.2 | 1313.2 | 1313.2 | 1313.2 |
| Se1 | 1980.3 | 1980.3 | 1980.3 | 1980.3 |

The coarser mesh makes the crystal repeat after at least 33.9 Å, with 864 k-points. On it r²SCAN-L's least direct gap is 2.27 eV. VASP's susceptibility, in 10⁻⁶ cm³ per mole of cells, and its tensors, in ppm, are:

```
Approximate magnetic susceptibility, vGv (10^-6 cm^3/mole)
     1        -28.843770          0.000000          0.000000
     2         -0.000000        -28.843770         -0.000000
     3          0.000000          0.000000        -28.843770

CSA tensor (J. Mason, Solid State Nucl. Magn. Reson. 2, 285 (1993))
  for chemical shielding  (including the isotropic core contribution)
  BDIR labels direction of applied magnetic field (i.e. B0)
  For BDIR==1, B0 along x-axis, etc.
  Induced field listed along cartesian directions for each BDIR
 ------------------------------------------------------------------------------------------
                 EXCLUDING G=0 CONTRIBUTION              INCLUDING G=0 CONTRIBUTION
 ------------------------------------------------------------------------------------------
  ion  BDIR            X           Y           Z                X           Y           Z
          (   iso_shield        span        skew ) (   iso_shield        span        skew )
 ------------------------------------------------------------------------------------------
    1     1    1303.6072      0.0000     -0.0000        1316.0134      0.0000     -0.0000
          2      -0.0000   1303.6072      0.0000          -0.0000   1316.0134      0.0000
          3       0.0000      0.0000   1303.6072           0.0000      0.0000   1316.0134
          (    1303.6072      0.0000      0.0000 ) (    1316.0134      0.0000      0.0000 )
    2     1    1981.2696      0.0000     -0.0000        1993.6758      0.0000     -0.0000
          2       0.0000   1981.2696     -0.0000           0.0000   1993.6758     -0.0000
          3      -0.0000      0.0000   1981.2696          -0.0000      0.0000   1993.6758
          (    1981.2696      0.0000      0.0000 ) (    1993.6758      0.0000      0.0000 )
```

The susceptibility's mean is -28.8. For a cell of 45.0 Å³ that is -1.065×10⁻⁶ by volume, so the sample's own field adds −(8π/3) × (-1.065) = 8.92 ppm. Atom 1's tensor without that term has the diagonal 1303.61, 1303.61, 1303.61, whose mean is 1303.61. With the term, and averaged over like atoms, Zn1 has 1312.53 ppm. Like atoms differ by at most 0.00 ppm before they are averaged.

| Site | σ₁₁ | σ₂₂ | σ₃₃ | Isotropic |
| --- | --- | --- | --- | --- |
| Zn1 | 1312.5 | 1312.5 | 1312.5 | 1312.5 |
| Se1 | 1990.2 | 1990.2 | 1990.2 | 1990.2 |

| Site | Atoms | Isotropic shielding (ppm) | Span (ppm) | Skew |
| --- | --- | --- | --- | --- |
| Zn1 | 1 | 1313.2 ± 0.7 | 0.0 ± <0.1 | none |
| Se1 | 1 | 1980.3 ± 9.9 | 0.0 ± <0.1 | none |

### ZnCl2, a competing phase

Within 0.02 Å its space group is P42/nmc, and its cell of 6 atoms has these vectors in Å, which fix x, y and z: a₁ = (3.6576, 0.0000, 0.0000); a₂ = (0.0000, 3.6576, 0.0000); a₃ = (0.0000, 0.0000, 10.5688). Each atom's number in VASP's tables for this cell (a supercell has its own), its site and its fractional coordinates are:

```
  1 Cl1   0.50000 0.00000 0.12787
  2 Cl1   0.00000 0.50000 0.37214
  3 Cl1   0.00000 0.50000 0.87214
  4 Cl1   0.50000 0.00000 0.62787
  5 Zn1   0.00000 0.00000 0.00000
  6 Zn1   0.50000 0.50000 0.50000
```

| Site | Atoms in the cell | Neighbours (within 1.2 times either atom's nearest, as they are or scaled by covalent radii, with no atom but hydrogen between; a cation among anions lists only those) |
| --- | --- | --- |
| Cl1 | 4 | 2 Zn at 2.27 Å |
| Zn1 | 2 | 4 Cl at 2.27 Å |

The main mesh makes the crystal repeat after at least 29.3 Å, with 192 k-points. On it r²SCAN-L's least direct gap is 4.48 eV. VASP's susceptibility, in 10⁻⁶ cm³ per mole of cells, and its tensors, in ppm, are:

```
Approximate magnetic susceptibility, vGv (10^-6 cm^3/mole)
     1        -89.516029          0.000000          0.000000
     2          0.000000        -89.516029          0.000000
     3          0.000000          0.000000        -90.204819

CSA tensor (J. Mason, Solid State Nucl. Magn. Reson. 2, 285 (1993))
  for chemical shielding  (including the isotropic core contribution)
  BDIR labels direction of applied magnetic field (i.e. B0)
  For BDIR==1, B0 along x-axis, etc.
  Induced field listed along cartesian directions for each BDIR
 ------------------------------------------------------------------------------------------
                 EXCLUDING G=0 CONTRIBUTION              INCLUDING G=0 CONTRIBUTION
 ------------------------------------------------------------------------------------------
  ion  BDIR            X           Y           Z                X           Y           Z
          (   iso_shield        span        skew ) (   iso_shield        span        skew )
 ------------------------------------------------------------------------------------------
    1     1     898.0274     -0.0000      0.0000         909.1601     -0.0000      0.0000
          2       0.0000    871.0468      0.0000           0.0000    882.1795      0.0000
          3       0.0000     -0.0000    887.3405          -0.0000     -0.0000    898.5048
          (     885.4716     26.9806     -0.2078 ) (     896.6148     26.9806     -0.2102 )
    2     1     898.0274     -0.0000      0.0000         909.1601     -0.0000      0.0000
          2       0.0000    871.0468      0.0000           0.0000    882.1795      0.0000
          3       0.0000     -0.0000    887.3405          -0.0000     -0.0000    898.5048
          (     885.4716     26.9806     -0.2078 ) (     896.6148     26.9806     -0.2102 )
    3     1     871.0468     -0.0000      0.0000         882.1795     -0.0000      0.0000
          2       0.0000    898.0274      0.0000           0.0000    909.1601      0.0000
          3       0.0000     -0.0000    887.3405          -0.0000     -0.0000    898.5048
          (     885.4716     26.9806     -0.2078 ) (     896.6148     26.9806     -0.2102 )
    4     1     871.0468     -0.0000      0.0000         882.1795     -0.0000      0.0000
          2       0.0000    898.0274      0.0000           0.0000    909.1601      0.0000
          3       0.0000     -0.0000    887.3405          -0.0000     -0.0000    898.5048
          (     885.4716     26.9806     -0.2078 ) (     896.6148     26.9806     -0.2102 )
    5     1    1402.8774     -0.0000      0.0000        1414.0101     -0.0000      0.0000
          2       0.0000   1402.8774      0.0000           0.0000   1414.0101      0.0000
          3       0.0000     -0.0000   1428.7878          -0.0000     -0.0000   1439.9521
          (    1411.5142     25.9103      1.0000 ) (    1422.6574     25.9420      1.0000 )
    6     1    1402.8774     -0.0000      0.0000        1414.0101     -0.0000      0.0000
          2       0.0000   1402.8774      0.0000           0.0000   1414.0101      0.0000
          3       0.0000      0.0000   1428.7878          -0.0000      0.0000   1439.9521
          (    1411.5142     25.9103      1.0000 ) (    1422.6574     25.9420      1.0000 )
```

The susceptibility's mean is -89.7. For a cell of 141.4 Å³ that is -1.054×10⁻⁶ by volume, so the sample's own field adds −(8π/3) × (-1.054) = 8.83 ppm. Atom 1's tensor without that term has the diagonal 898.03, 871.05, 887.34, whose mean is 885.47. With the term, and averaged over like atoms, Cl1 has 894.30 ppm. Like atoms differ by at most 0.00 ppm before they are averaged.

| Site | σ₁₁ | σ₂₂ | σ₃₃ | Isotropic |
| --- | --- | --- | --- | --- |
| Cl1 | 879.9 | 896.2 | 906.8 | 894.3 |
| Zn1 | 1411.7 | 1411.7 | 1437.7 | 1420.3 |

The coarser mesh makes the crystal repeat after at least 21.1 Å, with 72 k-points. On it r²SCAN-L's least direct gap is 4.74 eV. VASP's susceptibility, in 10⁻⁶ cm³ per mole of cells, and its tensors, in ppm, are:

```
Approximate magnetic susceptibility, vGv (10^-6 cm^3/mole)
     1        -89.349030          0.000000          0.000000
     2          0.000000        -89.349030          0.000000
     3          0.000000          0.000000        -89.867318

CSA tensor (J. Mason, Solid State Nucl. Magn. Reson. 2, 285 (1993))
  for chemical shielding  (including the isotropic core contribution)
  BDIR labels direction of applied magnetic field (i.e. B0)
  For BDIR==1, B0 along x-axis, etc.
  Induced field listed along cartesian directions for each BDIR
 ------------------------------------------------------------------------------------------
                 EXCLUDING G=0 CONTRIBUTION              INCLUDING G=0 CONTRIBUTION
 ------------------------------------------------------------------------------------------
  ion  BDIR            X           Y           Z                X           Y           Z
          (   iso_shield        span        skew ) (   iso_shield        span        skew )
 ------------------------------------------------------------------------------------------
    1     1     900.1842     -0.0000      0.0000         911.2764     -0.0000      0.0000
          2      -0.0000    873.9280      0.0000          -0.0000    885.0202      0.0000
          3       0.0000      0.0000    888.8927          -0.0000      0.0000    899.9958
          (     887.6683     26.2562     -0.1399 ) (     898.7641     26.2562     -0.1407 )
    2     1     900.1842      0.0000      0.0000         911.2764      0.0000      0.0000
          2      -0.0000    873.9280      0.0000          -0.0000    885.0202      0.0000
          3       0.0000     -0.0000    888.8927          -0.0000     -0.0000    899.9958
          (     887.6683     26.2562     -0.1399 ) (     898.7641     26.2562     -0.1407 )
    3     1     873.9280     -0.0000      0.0000         885.0202     -0.0000      0.0000
          2       0.0000    900.1842     -0.0000           0.0000    911.2764     -0.0000
          3       0.0000      0.0000    888.8927          -0.0000      0.0000    899.9958
          (     887.6683     26.2562     -0.1399 ) (     898.7641     26.2562     -0.1407 )
    4     1     873.9280     -0.0000      0.0000         885.0202     -0.0000      0.0000
          2       0.0000    900.1842     -0.0000           0.0000    911.2764     -0.0000
          3       0.0000     -0.0000    888.8927          -0.0000     -0.0000    899.9958
          (     887.6683     26.2562     -0.1399 ) (     898.7641     26.2562     -0.1407 )
    5     1    1404.6299      0.0000      0.0000        1415.7221      0.0000      0.0000
          2       0.0000   1404.6299      0.0000           0.0000   1415.7221      0.0000
          3       0.0000     -0.0000   1429.2205          -0.0000     -0.0000   1440.3236
          (    1412.8268     24.5906      1.0000 ) (    1423.9226     24.6015      1.0000 )
    6     1    1404.6299      0.0000      0.0000        1415.7221      0.0000      0.0000
          2       0.0000   1404.6299     -0.0000           0.0000   1415.7221     -0.0000
          3       0.0000     -0.0000   1429.2205          -0.0000     -0.0000   1440.3236
          (    1412.8268     24.5906      1.0000 ) (    1423.9226     24.6015      1.0000 )
```

The susceptibility's mean is -89.5. For a cell of 141.4 Å³ that is -1.051×10⁻⁶ by volume, so the sample's own field adds −(8π/3) × (-1.051) = 8.81 ppm. Atom 1's tensor without that term has the diagonal 900.18, 873.93, 888.89, whose mean is 887.67. With the term, and averaged over like atoms, Cl1 has 896.48 ppm. Like atoms differ by at most 0.00 ppm before they are averaged.

| Site | σ₁₁ | σ₂₂ | σ₃₃ | Isotropic |
| --- | --- | --- | --- | --- |
| Cl1 | 882.7 | 897.7 | 909.0 | 896.5 |
| Zn1 | 1413.4 | 1413.4 | 1438.1 | 1421.6 |

| Site | Atoms | Isotropic shielding (ppm) | Span (ppm) | Skew |
| --- | --- | --- | --- | --- |
| Cl1 | 4 | 894.3 ± 2.2 | 27.0 ± 0.7 | -0.21 |
| Zn1 | 2 | 1420.3 ± 1.3 | 26.0 ± 1.3 | +1.00 |

### Sb2Se3, a competing phase

Within 0.02 Å its space group is Pnma, and its cell of 20 atoms has these vectors in Å, which fix x, y and z: a₁ = (0.0000, 4.0021, 0.0000); a₂ = (0.0000, 0.0000, 11.5477); a₃ = (12.0145, 0.0000, 0.0000). Each atom's number in VASP's tables for this cell (a supercell has its own), its site and its fractional coordinates are:

```
  1 Se1   0.25000 0.12967 0.94682
  2 Se1   0.75000 0.87033 0.05318
  3 Se1   0.75000 0.62967 0.55318
  4 Se1   0.25000 0.37033 0.44682
  5 Se2   0.75000 0.19404 0.21076
  6 Se2   0.25000 0.80596 0.78924
  7 Se2   0.25000 0.69404 0.28924
  8 Se2   0.75000 0.30596 0.71076
  9 Se3   0.25000 0.05411 0.62772
 10 Se3   0.75000 0.94589 0.37228
 11 Se3   0.75000 0.55411 0.87228
 12 Se3   0.25000 0.44589 0.12772
 13 Sb1   0.25000 0.03886 0.14482
 14 Sb1   0.75000 0.96114 0.85518
 15 Sb1   0.75000 0.53886 0.35518
 16 Sb1   0.25000 0.46114 0.64482
 17 Sb2   0.75000 0.32947 0.02977
 18 Sb2   0.25000 0.67053 0.97023
 19 Sb2   0.25000 0.82948 0.47023
 20 Sb2   0.75000 0.17052 0.52977
```

| Site | Atoms in the cell | Neighbours (within 1.2 times either atom's nearest, as they are or scaled by covalent radii, with no atom but hydrogen between; a cation among anions lists only those) |
| --- | --- | --- |
| Se1 | 4 | 1 Sb at 2.60 Å; 4 Sb at 3.00–3.21 Å |
| Se2 | 4 | 3 Sb at 2.68–2.80 Å |
| Se3 | 4 | 2 Sb at 2.68 Å; 1 Sb at 3.21 Å |
| Sb1 | 4 | 5 Se at 2.60–3.00 Å |
| Sb2 | 4 | 3 Se at 2.68 Å; 3 Se at 3.21 Å |

The main mesh makes the crystal repeat after at least 32 Å, with 72 k-points. On it r²SCAN-L's least direct gap is 1.30 eV. VASP's susceptibility, in 10⁻⁶ cm³ per mole of cells, and its tensors, in ppm, are:

```
Approximate magnetic susceptibility, vGv (10^-6 cm^3/mole)
     1        -79.598300          0.000000          0.000000
     2          0.000000       -325.353383         -0.000000
     3          0.000000         -0.000000       -222.949669

CSA tensor (J. Mason, Solid State Nucl. Magn. Reson. 2, 285 (1993))
  for chemical shielding  (including the isotropic core contribution)
  BDIR labels direction of applied magnetic field (i.e. B0)
  For BDIR==1, B0 along x-axis, etc.
  Induced field listed along cartesian directions for each BDIR
 ------------------------------------------------------------------------------------------
                 EXCLUDING G=0 CONTRIBUTION              INCLUDING G=0 CONTRIBUTION
 ------------------------------------------------------------------------------------------
  ion  BDIR            X           Y           Z                X           Y           Z
          (   iso_shield        span        skew ) (   iso_shield        span        skew )
 ------------------------------------------------------------------------------------------
    1     1    2254.3177     -0.0000   -142.9194        2258.1999     -0.0000   -142.9194
          2       0.0000   1892.3772     -0.0000           0.0000   1903.4981     -0.0000
          3     -65.8690      0.0000   1887.5070         -65.8690      0.0000   1895.7778
          (    2011.4006    422.0695      0.8460 ) (    2019.1586    418.2611      0.8296 )
    2     1    2254.3177     -0.0000   -142.9194        2258.1999     -0.0000   -142.9194
          2       0.0000   1892.3772     -0.0000           0.0000   1903.4981     -0.0000
          3     -65.8690      0.0000   1887.5070         -65.8690      0.0000   1895.7778
          (    2011.4006    422.0695      0.8460 ) (    2019.1586    418.2611      0.8296 )
    3     1    2254.3177     -0.0000    142.9194        2258.1999     -0.0000    142.9194
          2       0.0000   1892.3772      0.0000           0.0000   1903.4981      0.0000
          3      65.8690     -0.0000   1887.5070          65.8690     -0.0000   1895.7778
          (    2011.4006    422.0695      0.8460 ) (    2019.1586    418.2611      0.8296 )
    4     1    2254.3177      0.0000    142.9194        2258.1999      0.0000    142.9194
          2       0.0000   1892.3772      0.0000           0.0000   1903.4981      0.0000
          3      65.8690     -0.0000   1887.5070          65.8690     -0.0000   1895.7778
          (    2011.4006    422.0695      0.8460 ) (    2019.1586    418.2611      0.8296 )
    5     1    1658.6737     -0.0000   -158.9208        1662.5559     -0.0000   -158.9208
          2       0.0000   1383.5400      0.0000           0.0000   1394.6609      0.0000
          3    -265.3095     -0.0000   1557.4646        -265.3095     -0.0000   1565.7354
          (    1533.2261    442.5971      0.9708 ) (    1540.9841    437.0540      0.9912 )
    6     1    1658.6737     -0.0000   -158.9208        1662.5559     -0.0000   -158.9208
          2       0.0000   1383.5400      0.0000           0.0000   1394.6609      0.0000
          3    -265.3095     -0.0000   1557.4646        -265.3095     -0.0000   1565.7354
          (    1533.2261    442.5971      0.9708 ) (    1540.9841    437.0540      0.9912 )
    7     1    1658.6737     -0.0000    158.9208        1662.5559     -0.0000    158.9208
          2       0.0000   1383.5400     -0.0000           0.0000   1394.6609     -0.0000
          3     265.3095      0.0000   1557.4646         265.3095      0.0000   1565.7354
          (    1533.2261    442.5971      0.9708 ) (    1540.9841    437.0540      0.9912 )
    8     1    1658.6737      0.0000    158.9208        1662.5559      0.0000    158.9208
          2       0.0000   1383.5400     -0.0000           0.0000   1394.6609     -0.0000
          3     265.3095      0.0000   1557.4646         265.3095      0.0000   1565.7354
          (    1533.2261    442.5971      0.9708 ) (    1540.9841    437.0540      0.9912 )
    9     1    2282.0235      0.0000    441.7823        2285.9058      0.0000    441.7823
          2       0.0000   1592.5730      0.0000           0.0000   1603.6939      0.0000
          3     237.0883      0.0000   1605.8622         237.0883      0.0000   1614.1330
          (    1826.8196    958.1542      0.7334 ) (    1834.5776    955.0623      0.7252 )
   10     1    2282.0235      0.0000    441.7823        2285.9058      0.0000    441.7823
          2       0.0000   1592.5730      0.0000           0.0000   1603.6939      0.0000
          3     237.0883      0.0000   1605.8622         237.0883      0.0000   1614.1330
          (    1826.8196    958.1542      0.7334 ) (    1834.5776    955.0623      0.7252 )
   11     1    2282.0235      0.0000   -441.7823        2285.9058      0.0000   -441.7823
          2      -0.0000   1592.5730      0.0000          -0.0000   1603.6939      0.0000
          3    -237.0883      0.0000   1605.8622        -237.0883      0.0000   1614.1330
          (    1826.8196    958.1542      0.7334 ) (    1834.5776    955.0623      0.7252 )
   12     1    2282.0235      0.0000   -441.7823        2285.9058      0.0000   -441.7823
          2      -0.0000   1592.5730      0.0000          -0.0000   1603.6939      0.0000
          3    -237.0883      0.0000   1605.8622        -237.0883      0.0000   1614.1330
          (    1826.8196    958.1542      0.7334 ) (    1834.5776    955.0623      0.7252 )
   13     1    2321.6048      0.0000     58.0002        2325.4870      0.0000     58.0002
          2      -0.0000   2609.0797      0.0000          -0.0000   2620.2007      0.0000
          3     112.7587      0.0000   2510.8639         112.7587      0.0000   2519.1346
          (    2480.5161    320.2990     -0.5917 ) (    2488.2741    326.9809     -0.5792 )
   14     1    2321.6048      0.0000     58.0002        2325.4870      0.0000     58.0002
          2      -0.0000   2609.0797      0.0000          -0.0000   2620.2007      0.0000
          3     112.7587      0.0000   2510.8639         112.7587      0.0000   2519.1346
          (    2480.5161    320.2990     -0.5917 ) (    2488.2741    326.9809     -0.5792 )
   15     1    2321.6048     -0.0000    -58.0002        2325.4870     -0.0000    -58.0002
          2       0.0000   2609.0797      0.0000           0.0000   2620.2007      0.0000
          3    -112.7587      0.0000   2510.8639        -112.7587      0.0000   2519.1346
          (    2480.5161    320.2990     -0.5917 ) (    2488.2741    326.9809     -0.5792 )
   16     1    2321.6048      0.0000    -58.0002        2325.4870      0.0000    -58.0002
          2       0.0000   2609.0797      0.0000           0.0000   2620.2007      0.0000
          3    -112.7587      0.0000   2510.8639        -112.7587      0.0000   2519.1346
          (    2480.5161    320.2990     -0.5917 ) (    2488.2741    326.9809     -0.5792 )
   17     1    2315.4811     -0.0000    368.7017        2319.3633     -0.0000    368.7017
          2       0.0000   2514.7610      0.0000           0.0000   2525.8820      0.0000
          3     433.4260      0.0000   2109.0306         433.4260      0.0000   2117.3013
          (    2313.0909    828.2697     -0.7305 ) (    2320.8489    827.1867     -0.7436 )
   18     1    2315.4811      0.0000    368.7017        2319.3633      0.0000    368.7017
          2       0.0000   2514.7610      0.0000           0.0000   2525.8820      0.0000
          3     433.4260      0.0000   2109.0306         433.4260      0.0000   2117.3013
          (    2313.0909    828.2697     -0.7305 ) (    2320.8489    827.1867     -0.7436 )
   19     1    2315.4811      0.0000   -368.7017        2319.3633      0.0000   -368.7017
          2       0.0000   2514.7610      0.0000           0.0000   2525.8820      0.0000
          3    -433.4260      0.0000   2109.0306        -433.4260      0.0000   2117.3013
          (    2313.0909    828.2697     -0.7305 ) (    2320.8489    827.1867     -0.7436 )
   20     1    2315.4811      0.0000   -368.7017        2319.3633      0.0000   -368.7017
          2       0.0000   2514.7610      0.0000           0.0000   2525.8820      0.0000
          3    -433.4260      0.0000   2109.0306        -433.4260      0.0000   2117.3013
          (    2313.0909    828.2697     -0.7305 ) (    2320.8489    827.1867     -0.7436 )
```

The susceptibility's mean is -209.3. For a cell of 555.3 Å³ that is -0.626×10⁻⁶ by volume, so the sample's own field adds −(8π/3) × (-0.626) = 5.24 ppm. Atom 1's tensor without that term has the diagonal 2254.32, 1892.38, 1887.51, whose mean is 2011.40. With the term, and averaged over like atoms, Se1 has 2016.64 ppm. Like atoms differ by at most 0.00 ppm before they are averaged.

| Site | σ₁₁ | σ₂₂ | σ₃₃ | Isotropic |
| --- | --- | --- | --- | --- |
| Se1 | 1865.2 | 1900.5 | 2284.2 | 2016.6 |
| Se2 | 1391.7 | 1394.2 | 1829.5 | 1538.5 |
| Se3 | 1469.9 | 1600.7 | 2425.5 | 1832.1 |
| Sb1 | 2291.2 | 2548.8 | 2617.2 | 2485.8 |
| Sb2 | 1802.4 | 2522.9 | 2629.7 | 2318.3 |

The coarser mesh makes the crystal repeat after at least 23.1 Å, with 24 k-points. On it r²SCAN-L's least direct gap is 1.42 eV. VASP's susceptibility, in 10⁻⁶ cm³ per mole of cells, and its tensors, in ppm, are:

```
Approximate magnetic susceptibility, vGv (10^-6 cm^3/mole)
     1        -48.702766          0.000000          0.000000
     2          0.000000       -475.979423         -0.000000
     3          0.000000         -0.000000       -334.162843

CSA tensor (J. Mason, Solid State Nucl. Magn. Reson. 2, 285 (1993))
  for chemical shielding  (including the isotropic core contribution)
  BDIR labels direction of applied magnetic field (i.e. B0)
  For BDIR==1, B0 along x-axis, etc.
  Induced field listed along cartesian directions for each BDIR
 ------------------------------------------------------------------------------------------
                 EXCLUDING G=0 CONTRIBUTION              INCLUDING G=0 CONTRIBUTION
 ------------------------------------------------------------------------------------------
  ion  BDIR            X           Y           Z                X           Y           Z
          (   iso_shield        span        skew ) (   iso_shield        span        skew )
 ------------------------------------------------------------------------------------------
    1     1    2896.4323     -0.0000   -408.0051        2899.1971     -0.0000   -408.0051
          2      -0.0000   1731.2625      0.0000          -0.0000   1746.4082      0.0000
          3    -245.9940      0.0000   1919.4169        -245.9940      0.0000   1930.4375
          (    2182.3706   1264.5129      0.8595 ) (    2192.0142   1252.8340      0.8659 )
    2     1    2896.4323     -0.0000   -408.0051        2899.1971     -0.0000   -408.0051
          2       0.0000   1731.2625      0.0000           0.0000   1746.4082      0.0000
          3    -245.9940      0.0000   1919.4169        -245.9940      0.0000   1930.4375
          (    2182.3706   1264.5129      0.8595 ) (    2192.0142   1252.8340      0.8659 )
    3     1    2896.4323      0.0000    408.0051        2899.1971      0.0000    408.0051
          2      -0.0000   1731.2625     -0.0000          -0.0000   1746.4082     -0.0000
          3     245.9940     -0.0000   1919.4169         245.9940     -0.0000   1930.4375
          (    2182.3706   1264.5129      0.8595 ) (    2192.0142   1252.8340      0.8659 )
    4     1    2896.4323      0.0000    408.0051        2899.1971      0.0000    408.0051
          2      -0.0000   1731.2625      0.0000          -0.0000   1746.4082      0.0000
          3     245.9940      0.0000   1919.4169         245.9940      0.0000   1930.4375
          (    2182.3706   1264.5129      0.8595 ) (    2192.0142   1252.8340      0.8659 )
    5     1    2558.8464      0.0000    -46.3200        2561.6112      0.0000    -46.3200
          2       0.0000   1506.9793      0.0000           0.0000   1522.1250     -0.0000
          3    -851.3781      0.0000   1848.5202        -851.3781     -0.0000   1859.5407
          (    1971.4486   1269.0730      0.8041 ) (    1981.0923   1258.2677      0.8114 )
    6     1    2558.8464      0.0000    -46.3200        2561.6112      0.0000    -46.3200
          2       0.0000   1506.9793      0.0000           0.0000   1522.1250     -0.0000
          3    -851.3781      0.0000   1848.5202        -851.3781     -0.0000   1859.5407
          (    1971.4486   1269.0730      0.8041 ) (    1981.0923   1258.2677      0.8114 )
    7     1    2558.8464      0.0000     46.3200        2561.6112      0.0000     46.3200
          2       0.0000   1506.9793      0.0000           0.0000   1522.1250      0.0000
          3     851.3781     -0.0000   1848.5202         851.3781     -0.0000   1859.5407
          (    1971.4486   1269.0730      0.8041 ) (    1981.0923   1258.2677      0.8114 )
    8     1    2558.8464      0.0000     46.3200        2561.6112      0.0000     46.3200
          2      -0.0000   1506.9793      0.0000          -0.0000   1522.1250      0.0000
          3     851.3781     -0.0000   1848.5202         851.3781     -0.0000   1859.5407
          (    1971.4486   1269.0730      0.8041 ) (    1981.0923   1258.2677      0.8114 )
    9     1    2101.8044     -0.0000    388.6097        2104.5691     -0.0000    388.6097
          2      -0.0000   1577.5403      0.0000          -0.0000   1592.6860     -0.0000
          3     119.0033      0.0000   1635.6209         119.0033      0.0000   1646.6415
          (    1771.6552    689.2009      0.8450 ) (    1781.2989    683.6437      0.8277 )
   10     1    2101.8044     -0.0000    388.6097        2104.5691     -0.0000    388.6097
          2      -0.0000   1577.5403      0.0000          -0.0000   1592.6860     -0.0000
          3     119.0033      0.0000   1635.6209         119.0033      0.0000   1646.6415
          (    1771.6552    689.2009      0.8450 ) (    1781.2989    683.6437      0.8277 )
   11     1    2101.8044      0.0000   -388.6097        2104.5691      0.0000   -388.6097
          2       0.0000   1577.5403      0.0000           0.0000   1592.6860      0.0000
          3    -119.0033      0.0000   1635.6209        -119.0033      0.0000   1646.6415
          (    1771.6552    689.2009      0.8450 ) (    1781.2989    683.6437      0.8277 )
   12     1    2101.8044      0.0000   -388.6097        2104.5691      0.0000   -388.6097
          2       0.0000   1577.5403      0.0000           0.0000   1592.6860      0.0000
          3    -119.0033     -0.0000   1635.6209        -119.0033     -0.0000   1646.6415
          (    1771.6552    689.2009      0.8450 ) (    1781.2989    683.6437      0.8277 )
   13     1    2274.6547      0.0000    -29.4598        2277.4195      0.0000    -29.4598
          2      -0.0000   2588.3745     -0.0000          -0.0000   2603.5202     -0.0000
          3     151.4929      0.0000   2569.4071         151.4929     -0.0000   2580.4277
          (    2477.4788    325.8515     -0.9580 ) (    2487.1225    337.9261     -0.9333 )
   14     1    2274.6547     -0.0000    -29.4598        2277.4195     -0.0000    -29.4598
          2      -0.0000   2588.3745     -0.0000          -0.0000   2603.5202     -0.0000
          3     151.4929      0.0000   2569.4071         151.4929     -0.0000   2580.4277
          (    2477.4788    325.8515     -0.9580 ) (    2487.1225    337.9261     -0.9333 )
   15     1    2274.6547      0.0000     29.4598        2277.4195      0.0000     29.4598
          2       0.0000   2588.3745     -0.0000           0.0000   2603.5202     -0.0000
          3    -151.4929      0.0000   2569.4071        -151.4929      0.0000   2580.4277
          (    2477.4788    325.8515     -0.9580 ) (    2487.1225    337.9261     -0.9333 )
   16     1    2274.6547      0.0000     29.4598        2277.4195      0.0000     29.4598
          2       0.0000   2588.3745      0.0000           0.0000   2603.5202      0.0000
          3    -151.4929      0.0000   2569.4071        -151.4929      0.0000   2580.4277
          (    2477.4788    325.8515     -0.9580 ) (    2487.1225    337.9261     -0.9333 )
   17     1    2150.3315      0.0000    467.0749        2153.0963      0.0000    467.0749
          2       0.0000   2498.9763      0.0000           0.0000   2514.1220     -0.0000
          3     489.8581     -0.0000   2051.2709         489.8581     -0.0000   2062.2915
          (    2233.5262    962.0466     -0.8278 ) (    2243.1699    961.2316     -0.8456 )
   18     1    2150.3315      0.0000    467.0749        2153.0963      0.0000    467.0749
          2       0.0000   2498.9763      0.0000           0.0000   2514.1220     -0.0000
          3     489.8581     -0.0000   2051.2709         489.8581     -0.0000   2062.2915
          (    2233.5262    962.0466     -0.8278 ) (    2243.1699    961.2316     -0.8456 )
   19     1    2150.3315      0.0000   -467.0749        2153.0963      0.0000   -467.0749
          2       0.0000   2498.9763     -0.0000           0.0000   2514.1220     -0.0000
          3    -489.8581      0.0000   2051.2709        -489.8581      0.0000   2062.2915
          (    2233.5262    962.0466     -0.8278 ) (    2243.1699    961.2316     -0.8456 )
   20     1    2150.3315     -0.0000   -467.0749        2153.0963     -0.0000   -467.0749
          2       0.0000   2498.9763     -0.0000           0.0000   2514.1220     -0.0000
          3    -489.8581      0.0000   2051.2709        -489.8581      0.0000   2062.2915
          (    2233.5262    962.0466     -0.8278 ) (    2243.1699    961.2316     -0.8456 )
```

The susceptibility's mean is -286.3. For a cell of 555.3 Å³ that is -0.856×10⁻⁶ by volume, so the sample's own field adds −(8π/3) × (-0.856) = 7.17 ppm. Atom 1's tensor without that term has the diagonal 2896.43, 1731.26, 1919.42, whose mean is 2182.37. With the term, and averaged over like atoms, Se1 has 2189.54 ppm. Like atoms differ by at most 0.00 ppm before they are averaged.

| Site | σ₁₁ | σ₂₂ | σ₃₃ | Isotropic |
| --- | --- | --- | --- | --- |
| Se1 | 1743.2 | 1827.8 | 2997.6 | 2189.5 |
| Se2 | 1518.9 | 1638.3 | 2778.6 | 1978.6 |
| Se3 | 1531.3 | 1589.5 | 2215.7 | 1778.8 |
| Sb1 | 2264.0 | 2589.6 | 2600.3 | 2484.7 |
| Sb2 | 1624.9 | 2510.9 | 2586.3 | 2240.7 |

| Site | Atoms | Isotropic shielding (ppm) | Span (ppm) | Skew |
| --- | --- | --- | --- | --- |
| Se1 | 4 | 2016.6 ± 172.9 | 419.0 ± 835.5 | +0.83 |
| Se2 | 4 | 1538.5 ± 440.2 | 437.8 ± 821.9 | +0.99 |
| Se3 | 4 | 1832.1 ± 53.2 | 955.6 ± 271.2 | +0.73 |
| Sb1 | 4 | 2485.8 ± 1.1 | 326.0 ± 10.3 | -0.58 |
| Sb2 | 4 | 2318.3 ± 77.6 | 827.4 ± 134.0 | -0.74 |

### ZnS, a competing phase

Within 0.02 Å its space group is F-43m, and its cell of 2 atoms has these vectors in Å, which fix x, y and z: a₁ = (0.0000, -2.6847, 2.6847); a₂ = (2.6847, -2.6847, 0.0000); a₃ = (2.6847, 0.0000, 2.6847). Each atom's number in VASP's tables for this cell (a supercell has its own), its site and its fractional coordinates are:

```
  1 S1    0.25000 0.25000 0.25000
  2 Zn1   0.50000 0.50000 0.50000
```

| Site | Atoms in the cell | Neighbours (within 1.2 times either atom's nearest, as they are or scaled by covalent radii, with no atom but hydrogen between; a cation among anions lists only those) |
| --- | --- | --- |
| S1 | 1 | 4 Zn at 2.33 Å |
| Zn1 | 1 | 4 S at 2.33 Å |

The main mesh makes the crystal repeat after at least 37.6 Å, with 1372 k-points. On it r²SCAN-L's least direct gap is 2.82 eV. VASP's susceptibility, in 10⁻⁶ cm³ per mole of cells, and its tensors, in ppm, are:

```
Approximate magnetic susceptibility, vGv (10^-6 cm^3/mole)
     1        -25.503298         -0.000000          0.000000
     2          0.000000        -25.503298          0.000000
     3          0.000000         -0.000000        -25.503298

CSA tensor (J. Mason, Solid State Nucl. Magn. Reson. 2, 285 (1993))
  for chemical shielding  (including the isotropic core contribution)
  BDIR labels direction of applied magnetic field (i.e. B0)
  For BDIR==1, B0 along x-axis, etc.
  Induced field listed along cartesian directions for each BDIR
 ------------------------------------------------------------------------------------------
                 EXCLUDING G=0 CONTRIBUTION              INCLUDING G=0 CONTRIBUTION
 ------------------------------------------------------------------------------------------
  ion  BDIR            X           Y           Z                X           Y           Z
          (   iso_shield        span        skew ) (   iso_shield        span        skew )
 ------------------------------------------------------------------------------------------
    1     1     669.5044      0.0000     -0.0000         681.5899      0.0000     -0.0000
          2       0.0000    669.5044     -0.0000           0.0000    681.5899     -0.0000
          3      -0.0000     -0.0000    669.5044          -0.0000     -0.0000    681.5899
          (     669.5044      0.0000      0.0000 ) (     681.5899      0.0000      0.0000 )
    2     1    1233.7851     -0.0000     -0.0000        1245.8705     -0.0000     -0.0000
          2      -0.0000   1233.7851      0.0000          -0.0000   1245.8705      0.0000
          3       0.0000      0.0000   1233.7851           0.0000      0.0000   1245.8705
          (    1233.7851      0.0000      0.0000 ) (    1245.8705      0.0000      0.0000 )
```

The susceptibility's mean is -25.5. For a cell of 38.7 Å³ that is -1.094×10⁻⁶ by volume, so the sample's own field adds −(8π/3) × (-1.094) = 9.17 ppm. Atom 1's tensor without that term has the diagonal 669.50, 669.50, 669.50, whose mean is 669.50. With the term, and averaged over like atoms, S1 has 678.67 ppm. Like atoms differ by at most 0.00 ppm before they are averaged.

| Site | σ₁₁ | σ₂₂ | σ₃₃ | Isotropic |
| --- | --- | --- | --- | --- |
| S1 | 678.7 | 678.7 | 678.7 | 678.7 |
| Zn1 | 1243.0 | 1243.0 | 1243.0 | 1243.0 |

The coarser mesh makes the crystal repeat after at least 26.8 Å, with 500 k-points. On it r²SCAN-L's least direct gap is 3.11 eV. VASP's susceptibility, in 10⁻⁶ cm³ per mole of cells, and its tensors, in ppm, are:

```
Approximate magnetic susceptibility, vGv (10^-6 cm^3/mole)
     1        -26.422076         -0.000000          0.000000
     2          0.000000        -26.422076          0.000000
     3         -0.000000         -0.000000        -26.422076

CSA tensor (J. Mason, Solid State Nucl. Magn. Reson. 2, 285 (1993))
  for chemical shielding  (including the isotropic core contribution)
  BDIR labels direction of applied magnetic field (i.e. B0)
  For BDIR==1, B0 along x-axis, etc.
  Induced field listed along cartesian directions for each BDIR
 ------------------------------------------------------------------------------------------
                 EXCLUDING G=0 CONTRIBUTION              INCLUDING G=0 CONTRIBUTION
 ------------------------------------------------------------------------------------------
  ion  BDIR            X           Y           Z                X           Y           Z
          (   iso_shield        span        skew ) (   iso_shield        span        skew )
 ------------------------------------------------------------------------------------------
    1     1     671.8214     -0.0000     -0.0000         684.2098     -0.0000     -0.0000
          2      -0.0000    671.8214      0.0000          -0.0000    684.2098     -0.0000
          3      -0.0000     -0.0000    671.8214          -0.0000     -0.0000    684.2098
          (     671.8214      0.0000      0.0000 ) (     684.2098      0.0000      0.0000 )
    2     1    1232.8449      0.0000     -0.0000        1245.2334      0.0000     -0.0000
          2      -0.0000   1232.8449     -0.0000          -0.0000   1245.2334     -0.0000
          3       0.0000      0.0000   1232.8449          -0.0000      0.0000   1245.2334
          (    1232.8449      0.0000      0.0000 ) (    1245.2334      0.0000      0.0000 )
```

The susceptibility's mean is -26.4. For a cell of 38.7 Å³ that is -1.134×10⁻⁶ by volume, so the sample's own field adds −(8π/3) × (-1.134) = 9.50 ppm. Atom 1's tensor without that term has the diagonal 671.82, 671.82, 671.82, whose mean is 671.82. With the term, and averaged over like atoms, S1 has 681.32 ppm. Like atoms differ by at most 0.00 ppm before they are averaged.

| Site | σ₁₁ | σ₂₂ | σ₃₃ | Isotropic |
| --- | --- | --- | --- | --- |
| S1 | 681.3 | 681.3 | 681.3 | 681.3 |
| Zn1 | 1242.3 | 1242.3 | 1242.3 | 1242.3 |

| Site | Atoms | Isotropic shielding (ppm) | Span (ppm) | Skew |
| --- | --- | --- | --- | --- |
| S1 | 1 | 678.7 ± 2.6 | 0.0 ± <0.1 | none |
| Zn1 | 1 | 1243.0 ± 0.6 | 0.0 ± <0.1 | none |

### Shifts

S's mean shielding in ZnS is 678.7 ppm, so S1 has a shift of 678.7 − (679.7) = -1.0 ppm. The others follow in the same way.

| Element | Reference | Its mean shielding (ppm) |
| --- | --- | --- |
| S | ZnS | 678.7 |
| Cl | ZnCl2 | 894.3 |
| Zn | ZnSe | 1313.2 |
| Se | ZnSe | 1980.3 |
| Sb | Sb2Se3 | 2402.0 |

| Phase | Site | Reference | Shift (ppm) |
| --- | --- | --- | --- |
| F3-1 | S1 | ZnS | -1.0 ± 9.5 |
| F3-2 | S1 | ZnS | -17.6 ± 175.5 |
| F3-2 | S2 | ZnS | -42.5 ± 214.4 |
| F3-1 | Cl1 | ZnCl2 | +63.0 ± 10.5 |
| F3-1 | Cl2 | ZnCl2 | +34.3 ± 24.1 |
| F3-1 | Cl3 | ZnCl2 | +28.1 ± 7.0 |
| F3-2 | Cl1 | ZnCl2 | +61.3 ± 63.0 |
| F3-2 | Cl2 | ZnCl2 | +3.0 ± 9.0 |
| F3-2 | Cl3 | ZnCl2 | +3.0 ± 22.2 |
| F3-2 | Cl4 | ZnCl2 | +58.8 ± 68.2 |
| F3-2 | Cl5 | ZnCl2 | +3.7 ± 29.7 |
| F3-2 | Cl6 | ZnCl2 | +0.7 ± 19.2 |
| F3-1 | Zn1 | ZnSe | -114.6 ± 2.0 |
| F3-1 | Zn2 | ZnSe | -46.8 ± 8.1 |
| F3-1 | Zn3 | ZnSe | +29.2 ± 8.9 |
| F3-1 | Zn4 | ZnSe | -36.6 ± 5.7 |
| F3-1 | Zn5 | ZnSe | -34.0 ± 10.3 |
| F3-2 | Zn1 | ZnSe | -104.3 ± 70.0 |
| F3-2 | Zn2 | ZnSe | -7.7 ± 206.5 |
| F3-2 | Zn3 | ZnSe | -45.8 ± 102.8 |
| F3-2 | Zn4 | ZnSe | -7.3 ± 3.4 |
| F3-2 | Zn5 | ZnSe | -46.1 ± 23.8 |
| F3-2 | Zn6 | ZnSe | -116.6 ± 72.4 |
| F3-2 | Zn7 | ZnSe | -16.0 ± 209.8 |
| F3-2 | Zn8 | ZnSe | -46.7 ± 105.0 |
| F3-2 | Zn9 | ZnSe | +16.1 ± 1.4 |
| F3-2 | Zn10 | ZnSe | -17.9 ± 25.8 |
| ZnCl2 | Zn1 | ZnSe | -107.2 ± 2.0 |
| ZnS | Zn1 | ZnSe | +70.2 ± 0.1 |
| F3-1 | Se1 | ZnSe | -109.4 ± 171.9 |
| F3-1 | Se2 | ZnSe | +370.7 ± 126.6 |
| F3-1 | Se3 | ZnSe | -123.8 ± 48.1 |
| F3-1 | Se4 | ZnSe | +342.9 ± 185.6 |
| F3-2 | Se1 | ZnSe | +217.4 ± 475.5 |
| F3-2 | Se2 | ZnSe | +292.8 ± 297.2 |
| F3-2 | Se3 | ZnSe | -253.9 ± 512.0 |
| F3-2 | Se4 | ZnSe | +667.4 ± 841.0 |
| F3-2 | Se5 | ZnSe | +210.1 ± 466.5 |
| F3-2 | Se6 | ZnSe | -181.6 ± 424.3 |
| F3-2 | Se7 | ZnSe | +263.5 ± 373.5 |
| F3-2 | Se8 | ZnSe | +666.8 ± 842.3 |
| Sb2Se3 | Se1 | ZnSe | -36.3 ± 163.0 |
| Sb2Se3 | Se2 | ZnSe | +441.8 ± 430.3 |
| Sb2Se3 | Se3 | ZnSe | +148.3 ± 63.1 |
| F3-1 | Sb1 | Sb2Se3 | +584.6 ± 53.3 |
| F3-2 | Sb1 | Sb2Se3 | +466.2 ± 225.1 |
| F3-2 | Sb2 | Sb2Se3 | +483.2 ± 215.5 |
| Sb2Se3 | Sb1 | Sb2Se3 | -83.7 ± 38.3 |
| Sb2Se3 | Sb2 | Sb2Se3 | +83.7 ± 38.3 |

### Pictures

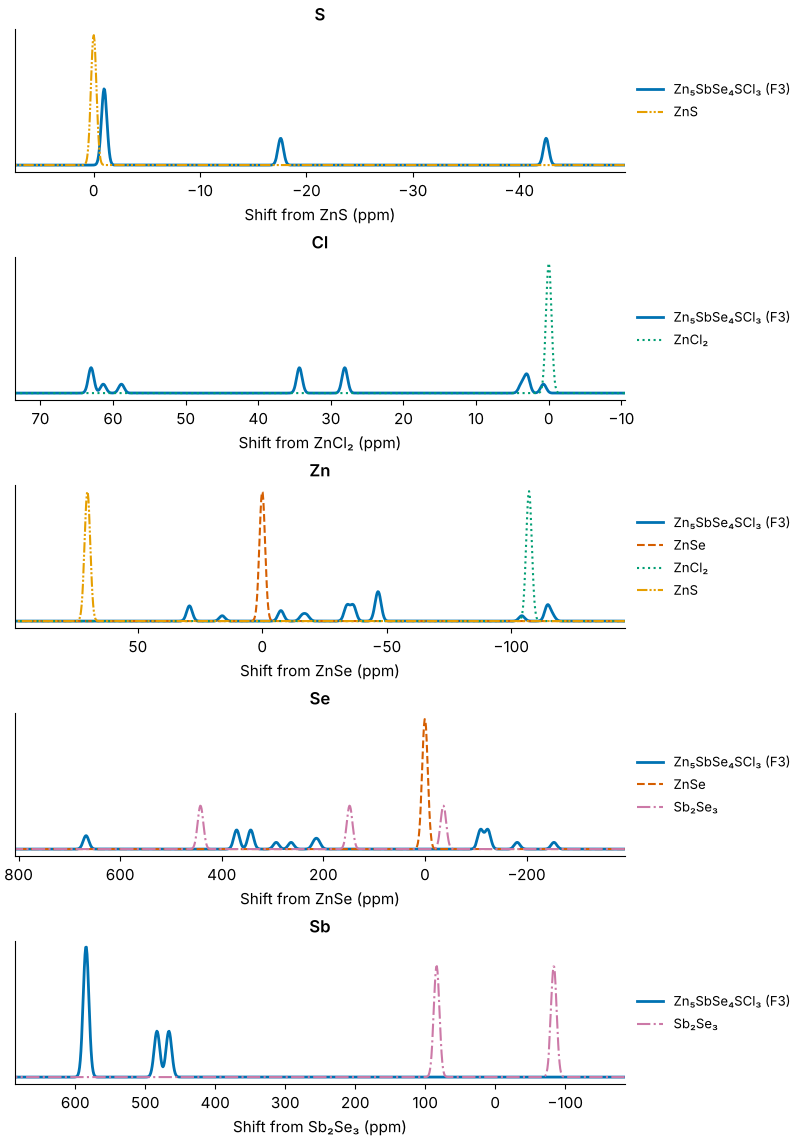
The isotropic NMR lines of Zn5SbSe4SCl3 (F3) and of its competing phases, as fast spinning would leave them, in r²SCAN-L. Areas follow the numbers of atoms. The widths are only for drawing, and quadrupolar shifts and broadening are left out.

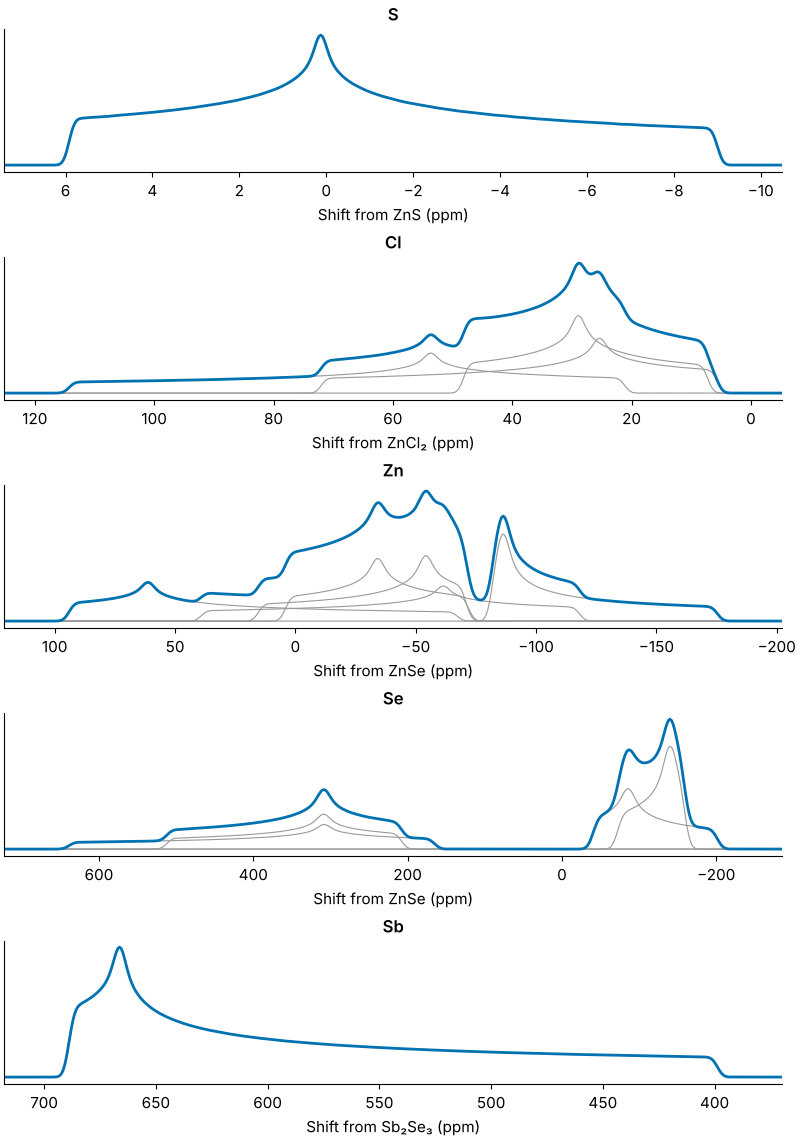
The lines of a powder of Zn5SbSe4SCl3 (F3-1) at rest, from the shieldings' anisotropy alone. Thick lines are the sums, and thin ones single sites. Quadrupolar and dipolar broadening are left out.

Each is the whole time from the start to the converged result. Like runs can differ several times over from one machine to another.

```
```

## Field gradients at the nuclei of Zn5SbSe4SCl3, polymorph F3

A nucleus with a spin above 1/2 isn't spherical, so its energy depends on its direction in the gradient of the electric field at its site. That gradient is a traceless tensor, zero at a cubic site, and comes mostly from the atom's own p and d electrons close to the nucleus. It is therefore a sensitive mark of how a site is bonded. Its principal values are ordered so that |Vxx| ≤ |Vyy| ≤ |Vzz|, and it is described by Vzz and the asymmetry η = |Vxx − Vyy|/|Vzz|. The sign of Vzz means little where η is near 1.

VASP finds the tensor from the all-electron density that the PAW method rebuilds inside each atom. The structures are held as they were relaxed in r²SCAN+rVV10, and the dispersion term, which hardly touches the density, is left out here. Each run is made in r²SCAN and again in LAK, a meta-GGA of another design, and the difference is the error bar. Each functional has its own zero of total energy, so the two energies can't be compared. The bar shows how far a value hangs on the functional, and leaves out the error of the structure, vibrations and spin–orbit coupling. Like atoms' values are averaged. A gradient under 0.005×10²¹ V/m² is within the numerical noise, and gets no η or coupling.

The coupling C_Q = eQVzz/h sets the levels of H = h C_Q [3Iz² − I(I + 1) + η(Ix² − Iy²)]/(4I(2I − 1)), whose transitions in no magnetic field are the lines of quadrupole resonance. Nuclear constants, which are inputs: ³³S, spin 3/2, Q = -69.4 mb; ³⁵Cl, spin 3/2, Q = -81.7 mb; ⁶⁷Zn, spin 5/2, Q = 122 mb; ¹²¹Sb, spin 5/2, Q = -543 mb. The usual NMR nuclei of Se have no quadrupole moment, so their gradients split no NMR line.

Orderings of polymorph F3: F3-1, Pm, 14 atoms, standing for orderings with 54% of the polymorph's weight at 300 K; F3-2, P1, 28 atoms, standing for orderings with 38% of the polymorph's weight at 300 K.

For reference, ZnSe, ZnCl2, Sb2Se3 and ZnS are relaxed in the same way and put through the same calculation. They made up the lowest mixture of competing phases at 0 K in the learned potential of the structure search. DFT may favour another mixture, so a sample that split could hold other phases, with other spectra.

### Zn5SbSe4SCl3, polymorph F3, ordering F3-1

Within 0.02 Å its space group is Pm, and its cell of 14 atoms has these vectors in Å, which fix x, y and z: a₁ = (3.9043, 0.0007, 0.0018); a₂ = (-0.0006, 6.3864, -0.0015); a₃ = (-0.0026, -0.8921, 13.7779). Each atom's number in VASP's tables for this cell (a supercell has its own), its site and its fractional coordinates are:

(This output is printed above, under “NMR shieldings of Zn5SbSe4SCl3, polymorph F3”.)

(This table is printed above, under “NMR shieldings of Zn5SbSe4SCl3, polymorph F3”.)

The main run is in r²SCAN, on a 6×4×2 mesh of k-points. Its settings, its last cycles and its gradients are:

```
ENCUT = 600
LASPH = True
EDIFF = 2.8e-06
ISMEAR = 0
SIGMA = 0.03
METAGGA = R2SCAN
LEFG = True

       N       E                     dE             d eps       ncg     rms          rms(c)
DAV:   9    -0.166252162934E+03   -0.10731E-04   -0.29005E-05  4540   0.161E-01    0.657E-03
DAV:  10    -0.166252169145E+03   -0.62113E-05   -0.83415E-06  3976   0.507E-02    0.202E-03
DAV:  11    -0.166252168178E+03    0.96673E-06   -0.32221E-06  3124   0.525E-02
   1 F= -.16625217E+03 E0= -.16625217E+03  d E =-.163735E-12

Electric field gradients (V/A^2)
---------------------------------------------------------------------
 ion       V_xx      V_yy      V_zz      V_xy      V_xz      V_yz
---------------------------------------------------------------------
   1       6.050     7.297   -13.346    -0.039    -0.072    -7.492
   2     121.418   -76.896   -44.522     0.026     0.070    52.087
   3    -105.440    55.840    49.600    -0.223    -0.424   -53.088
   4    -117.750    86.076    31.674     0.061     0.006    39.845
   5       5.640    -5.808     0.169    -0.041     0.023    25.055
   6     -22.018    29.213    -7.195     0.089     0.001     8.919
   7      -0.460     2.799    -2.339    -0.043     0.014   -13.921
   8     -13.156    -0.512    13.668    -0.116     0.066    -3.676
   9      -7.129    -5.072    12.200     0.116    -0.140     6.642
  10      35.071   -92.348    57.277    -0.002     0.052   -31.019
  11     -74.267    84.221    -9.953    -0.161    -0.107   205.445
  12     -16.090    18.903    -2.813     0.026     0.052    -0.742
  13     134.402   -60.596   -73.806     0.012     0.259  -137.238
  14     125.766    51.004  -176.771     0.154    -0.013  -112.707
```

For an error bar it is repeated in LAK, on a 6×4×2 mesh of k-points. Its settings, its last cycles and its gradients are:

```
ENCUT = 600
LASPH = True
EDIFF = 2.8e-06
ISMEAR = 0
SIGMA = 0.03
METAGGA = LAK
LEFG = True

       N       E                     dE             d eps       ncg     rms          rms(c)
DAV:  10     0.148424295515E+03    0.22134E-04   -0.20309E-05  5176   0.974E-02    0.544E-03
DAV:  11     0.148424290095E+03   -0.54198E-05   -0.11465E-05  4128   0.651E-02    0.223E-03
DAV:  12     0.148424290804E+03    0.70935E-06   -0.11538E-06  3112   0.358E-02
   1 F= 0.14842429E+03 E0= 0.14842429E+03  d E =-.863773E-21

Electric field gradients (V/A^2)
---------------------------------------------------------------------
 ion       V_xx      V_yy      V_zz      V_xy      V_xz      V_yz
---------------------------------------------------------------------
   1       5.640     6.107   -11.748    -0.030    -0.073    -7.119
   2     114.382   -70.331   -44.052     0.019     0.093    48.321
   3     -94.433    49.740    44.694    -0.215    -0.406   -49.832
   4    -108.275    80.904    27.371     0.060     0.015    37.556
   5       6.507    -5.430    -1.078    -0.034     0.013    25.465
   6     -24.578    32.882    -8.303     0.089     0.007     8.909
   7      -0.372     3.037    -2.666    -0.031     0.012   -14.315
   8     -13.057    -2.360    15.416    -0.124     0.068    -4.627
   9      -9.117    -4.593    13.710     0.109    -0.142     7.990
  10      31.701   -90.584    58.884    -0.005     0.031   -22.714
  11     -79.443    86.760    -7.317    -0.152    -0.139   210.564
  12     -16.652    18.477    -1.826     0.030     0.026    -2.002
  13     140.930   -66.177   -74.753     0.010     0.249  -141.134
  14     125.517    48.704  -174.220     0.160    -0.014  -108.674
```

At Sb1, atom 14 of the table, the tensor's principal values are 97.34, 125.77 and -223.11 V/Å². As 1 V/Å² is 10²⁰ V/m², Vzz = -22.311×10²¹ V/m², and η = |9.734 − (12.577)|/22.311 = 0.13. Its coupling is C_Q = eQVzz/h = 0.02418 × (-543) × (-22.311) = 292.939 MHz.

| Site | Atoms | Vzz (10²¹ V/m²) | η |
| --- | --- | --- | --- |
| S1 | 1 | -1.578 ± 0.154 | 0.23 ± 0.03 |
| Cl1 | 1 | +12.142 ± 0.704 | 0.90 ± 0.02 |
| Cl2 | 1 | +10.590 ± 0.879 | 0.99 ± 0.05 |
| Cl3 | 1 | -11.775 ± 0.947 | 0.82 ± 0.03 |
| Zn1 | 1 | -2.805 ± 0.076 | 0.60 ± 0.05 |
| Zn2 | 1 | +3.128 ± 0.345 | 0.41 ± 0.01 |
| Zn3 | 1 | +1.439 ± 0.040 | 0.94 ± 0.01 |
| Zn4 | 1 | +1.456 ± 0.198 | 0.81 ± 0.23 |
| Zn5 | 1 | +1.446 ± 0.225 | 0.03 ± 0.07 |
| Se1 | 1 | -9.852 ± 0.456 | 0.29 ± 0.04 |
| Se2 | 1 | +24.791 ± 0.757 | 0.40 ± 0.02 |
| Se3 | 1 | +1.893 ± 0.026 | 0.70 ± 0.08 |
| Se4 | 1 | -20.460 ± 0.707 | 0.31 ± 0.02 |
| Sb1 | 1 | -22.311 ± 0.468 | 0.13 ± 0.02 |

| Site | Nucleus | C_Q (MHz) | Lines with no applied or hyperfine field (MHz) |
| --- | --- | --- | --- |
| S1 | ³³S | +2.65 ± 0.26 | 1.34 |
| Cl1 | ³⁵Cl | -23.99 ± 1.39 | 13.51 |
| Cl2 | ³⁵Cl | -20.92 ± 1.74 | 12.05 |
| Cl3 | ³⁵Cl | +23.26 ± 1.87 | 12.87 |
| Zn1 | ⁶⁷Zn | -8.28 ± 0.22 | 1.65, 2.34 |
| Zn2 | ⁶⁷Zn | +9.23 ± 1.02 | 1.61, 2.69 |
| Zn3 | ⁶⁷Zn | +4.24 ± 0.12 | 1.08, 1.13 |
| Zn4 | ⁶⁷Zn | +4.30 ± 0.59 | 1.00, 1.17 |
| Zn5 | ⁶⁷Zn | +4.27 ± 0.66 | 0.64, 1.28 |
| Sb1 | ¹²¹Sb | +292.9 ± 6.1 | 44.7, 87.6 |

### Zn5SbSe4SCl3, polymorph F3, ordering F3-2

Within 0.02 Å its space group is P1, and its cell of 28 atoms has these vectors in Å, which fix x, y and z: a₁ = (7.4917, 0.0097, 0.0142); a₂ = (3.4288, 6.6644, 0.0149); a₃ = (0.7713, 0.4696, 13.8419). Each atom's number in VASP's tables for this cell (a supercell has its own), its site and its fractional coordinates are:

```
  1 S1    0.08314 0.66399 0.87368
  2 S2    0.58944 0.67100 0.79189
  3 Cl1   0.33400 0.41838 0.10522
  4 Cl2   0.34784 0.43879 0.64215
  5 Cl3   0.82497 0.41568 0.03017
  6 Cl4   0.83861 0.91768 0.10491
  7 Cl5   0.84912 0.92190 0.64322
  8 Cl6   0.32657 0.89874 0.02925
  9 Zn1   0.14412 0.72466 0.02652
 10 Zn2   0.17130 0.25229 0.62386
 11 Zn3   0.94676 0.53158 0.37384
 12 Zn4   0.39938 0.49480 0.79675
 13 Zn5   0.89183 0.48695 0.87117
 14 Zn6   0.65013 0.23298 0.03370
 15 Zn7   0.66276 0.74370 0.63104
 16 Zn8   0.45056 0.02827 0.37269
 17 Zn9   0.90795 0.97605 0.79622
 18 Zn10  0.40040 0.96855 0.87240
 19 Se1   0.86855 0.45152 0.53874
 20 Se2   0.12549 0.20737 0.29362
 21 Se3   0.09066 0.17267 0.78968
 22 Se4   0.13078 0.71447 0.31408
 23 Se5   0.37208 0.95124 0.53816
 24 Se6   0.58308 0.16613 0.87560
 25 Se7   0.62585 0.70666 0.29073
 26 Se8   0.63324 0.21267 0.31338
 27 Sb1   0.96592 0.04754 0.41615
 28 Sb2   0.46613 0.54749 0.41348
```

(This table is printed above, under “NMR shieldings of Zn5SbSe4SCl3, polymorph F3”.)

The main run is in r²SCAN, on a 4×4×2 mesh of k-points. Its settings, its last cycles and its gradients are:

```
ENCUT = 600
LASPH = True
EDIFF = 5.6e-06
ISMEAR = 0
SIGMA = 0.03
METAGGA = R2SCAN
LEFG = True

       N       E                     dE             d eps       ncg     rms          rms(c)
DAV:  11    -0.332477580773E+03    0.14364E-04   -0.19945E-04  8408   0.154E-01    0.101E-02
DAV:  12    -0.332477601172E+03   -0.20398E-04   -0.22851E-05  5872   0.115E-01    0.697E-03
DAV:  13    -0.332477595944E+03    0.52281E-05   -0.63816E-06  4376   0.647E-02
   1 F= -.33247760E+03 E0= -.33247760E+03  d E =-.177630E-16

Electric field gradients (V/A^2)
---------------------------------------------------------------------
 ion       V_xx      V_yy      V_zz      V_xy      V_xz      V_yz
---------------------------------------------------------------------
   1      12.165    -5.570    -6.595     4.644     4.559     2.757
   2       9.267    -5.612    -3.655     1.116     0.978     0.595
   3     -17.056    58.377   -41.321   -93.878   -39.582   -33.869
   4      11.916   -57.149    45.233    75.593    47.014    32.365
   5      23.721   -60.310    36.589    89.645   -37.870   -26.846
   6     -33.967    75.752   -41.785   -86.343   -47.171   -19.100
   7      18.774   -62.524    43.750    72.437    44.427    23.653
   8      29.115   -66.206    37.091    85.197   -34.422   -17.729
   9      -0.668     4.121    -3.453    -3.411   -19.732   -11.578
  10      14.889    -9.845    -5.044    23.392    -7.393    -4.960
  11       1.750     1.590    -3.340     1.049    11.445     7.780
  12     -10.642    -4.484    15.126     1.118     5.425     1.901
  13      -5.702    -5.167    10.869     6.713    -7.660    -3.161
  14      -4.224    -0.676     4.900    -4.750   -15.628    -9.964
  15      17.445    -4.549   -12.896    21.613    -4.299    -2.625
  16       2.276    -0.185    -2.090     1.282    11.439     6.294
  17      -2.661   -11.500    14.161     1.291     3.286     3.852
  18       2.403   -10.875     8.472     5.406    -4.396    -4.558
  19     -50.403   -10.270    60.674   -62.012    22.761    21.019
  20      40.889   -28.789   -12.100    68.346  -173.996  -106.638
  21      -3.090    21.597   -18.507     5.877    -5.540    -2.096
  22      -1.409    80.174   -78.765   -86.546   117.725    72.171
  23     -69.556     9.225    60.331   -52.541    30.012    11.608
  24       4.625    19.989   -24.614    13.860    16.755     9.400
  25      41.200   -31.640    -9.560    71.410  -169.985  -103.409
  26      -9.849    84.419   -74.570   -84.229   117.884    71.517
  27      70.029   102.590  -172.619   -35.097    98.118    56.246
  28      72.100   106.458  -178.558   -29.820    87.012    57.287
```

For an error bar it is repeated in LAK, on a 4×4×2 mesh of k-points. Its settings, its last cycles and its gradients are:

```
ENCUT = 600
LASPH = True
EDIFF = 5.6e-06
ISMEAR = 0
SIGMA = 0.03
METAGGA = LAK
LEFG = True

       N       E                     dE             d eps       ncg     rms          rms(c)
DAV:  13     0.296871704699E+03   -0.21807E-04   -0.13770E-04 10688   0.109E-01    0.128E-02
DAV:  14     0.296871711851E+03    0.71523E-05   -0.98795E-06  4752   0.635E-02    0.120E-02
DAV:  15     0.296871709818E+03   -0.20333E-05   -0.40858E-06  4296   0.698E-02
   1 F= 0.29687171E+03 E0= 0.29687171E+03  d E =-.129505E-17

Electric field gradients (V/A^2)
---------------------------------------------------------------------
 ion       V_xx      V_yy      V_zz      V_xy      V_xz      V_yz
---------------------------------------------------------------------
   1      11.393    -6.324    -5.069     4.441     4.213     2.645
   2       9.040    -6.063    -2.977     1.157     1.322     0.695
   3     -14.357    55.431   -41.074   -87.439   -36.324   -31.687
   4      10.695   -51.000    40.305    68.048    44.390    30.799
   5      22.461   -54.915    32.454    82.834   -35.815   -25.672
   6     -30.356    71.955   -41.599   -80.113   -43.933   -17.291
   7      17.231   -56.207    38.976    65.076    41.621    21.933
   8      27.692   -60.497    32.805    78.559   -32.298   -16.341
   9      -0.164     4.805    -4.641    -3.587   -20.077   -11.797
  10      16.807   -10.732    -6.075    26.262    -7.437    -4.987
  11       1.932     1.712    -3.644     1.118    11.828     7.972
  12     -10.618    -5.927    16.545     1.331     5.996     3.055
  13      -5.491    -6.697    12.188     7.181    -8.187    -4.317
  14      -3.307     0.537     2.770    -5.060   -16.588   -10.545
  15      19.036    -6.057   -12.979    24.491    -4.767    -2.900
  16       2.445    -0.102    -2.343     1.371    11.768     6.519
  17      -4.329   -11.816    16.145     1.135     4.746     3.951
  18       0.905   -11.261    10.356     5.464    -5.796    -4.590
  19     -49.944   -12.565    62.509   -59.685    15.459    16.652
  20      41.229   -32.069    -9.160    71.882  -177.920  -108.949
  21      -3.754    21.216   -17.462     5.932    -4.392    -1.048
  22      -3.815    83.079   -79.264   -91.671   120.857    74.351
  23     -69.432     7.257    62.176   -50.066    23.016     7.281
  24       2.387    18.608   -20.995    13.255    15.931     8.582
  25      41.583   -34.875    -6.707    74.889  -173.991  -105.969
  26     -12.191    87.332   -75.141   -89.430   121.300    73.353
  27      67.966   101.398  -169.365   -35.896    94.132    53.819
  28      70.074   105.255  -175.329   -30.672    83.273    54.961
```

At Sb1, atom 27 of the table, the tensor's principal values are 95.11, 125.22 and -220.33 V/Å². As 1 V/Å² is 10²⁰ V/m², Vzz = -22.033×10²¹ V/m², and η = |9.511 − (12.522)|/22.033 = 0.14. Its coupling is C_Q = eQVzz/h = 0.02418 × (-543) × (-22.033) = 289.287 MHz.

| Site | Atoms | Vzz (10²¹ V/m²) | η |
| --- | --- | --- | --- |
| S1 | 1 | +1.454 ± 0.090 | 0.23 ± 0.02 |
| S2 | 1 | +0.943 ± 0.015 | 0.24 ± 0.11 |
| Cl1 | 1 | +12.206 ± 0.714 | 0.91 ± 0.03 |
| Cl2 | 1 | +11.042 ± 0.852 | 0.92 ± 0.05 |
| Cl3 | 1 | -11.734 ± 0.964 | 0.87 ± 0.03 |
| Cl4 | 1 | +12.342 ± 0.733 | 0.88 ± 0.03 |
| Cl5 | 1 | -10.497 ± 1.016 | 0.97 ± 0.02 |
| Cl6 | 1 | -11.620 ± 0.967 | 0.76 ± 0.02 |
| Zn1 | 1 | -2.582 ± 0.083 | 0.55 ± 0.05 |
| Zn2 | 1 | +3.117 ± 0.349 | 0.54 ± <0.01 |
| Zn3 | 1 | -1.450 ± 0.051 | 0.91 ± 0.01 |
| Zn4 | 1 | +1.643 ± 0.182 | 0.44 ± 0.13 |
| Zn5 | 1 | +1.536 ± 0.195 | 0.66 ± 0.09 |
| Zn6 | 1 | -2.085 ± 0.139 | 0.75 ± 0.11 |
| Zn7 | 1 | +3.127 ± 0.339 | 0.14 ± 0.07 |
| Zn8 | 1 | +1.364 ± 0.042 | 0.90 ± 0.01 |
| Zn9 | 1 | +1.538 ± 0.238 | 0.58 ± 0.18 |
| Zn10 | 1 | -1.320 ± 0.156 | 0.92 ± 0.08 |
| Se1 | 1 | -10.136 ± 0.444 | 0.32 ± 0.04 |
| Se2 | 1 | +24.485 ± 0.711 | 0.42 ± 0.03 |
| Se3 | 1 | +2.319 ± 0.053 | 0.75 ± 0.09 |
| Se4 | 1 | -20.606 ± 0.663 | 0.31 ± 0.02 |
| Se5 | 1 | -10.215 ± 0.444 | 0.31 ± 0.04 |
| Se6 | 1 | +3.315 ± 0.236 | 0.96 ± 0.06 |
| Se7 | 1 | +24.219 ± 0.726 | 0.38 ± 0.02 |
| Se8 | 1 | -20.499 ± 0.681 | 0.31 ± 0.02 |
| Sb1 | 1 | -22.033 ± 0.572 | 0.14 ± 0.02 |
| Sb2 | 1 | -21.827 ± 0.542 | 0.14 ± 0.02 |

| Site | Nucleus | C_Q (MHz) | Lines with no applied or hyperfine field (MHz) |
| --- | --- | --- | --- |
| S1 | ³³S | -2.44 ± 0.15 | 1.23 |
| S2 | ³³S | -1.58 ± 0.02 | 0.80 |
| Cl1 | ³⁵Cl | -24.11 ± 1.41 | 13.61 |
| Cl2 | ³⁵Cl | -21.81 ± 1.68 | 12.34 |
| Cl3 | ³⁵Cl | +23.18 ± 1.90 | 12.98 |
| Cl4 | ³⁵Cl | -24.38 ± 1.45 | 13.67 |
| Cl5 | ³⁵Cl | +20.74 ± 2.01 | 11.89 |
| Cl6 | ³⁵Cl | +22.95 ± 1.91 | 12.53 |
| Zn1 | ⁶⁷Zn | -7.62 ± 0.25 | 1.46, 2.17 |
| Zn2 | ⁶⁷Zn | +9.19 ± 1.03 | 1.76, 2.63 |
| Zn3 | ⁶⁷Zn | -4.28 ± 0.15 | 1.06, 1.15 |
| Zn4 | ⁶⁷Zn | +4.85 ± 0.54 | 0.87, 1.40 |
| Zn5 | ⁶⁷Zn | +4.53 ± 0.58 | 0.94, 1.27 |
| Zn6 | ⁶⁷Zn | -6.15 ± 0.41 | 1.37, 1.70 |
| Zn7 | ⁶⁷Zn | +9.23 ± 1.00 | 1.41, 2.76 |
| Zn8 | ⁶⁷Zn | +4.02 ± 0.12 | 0.99, 1.08 |
| Zn9 | ⁶⁷Zn | +4.54 ± 0.70 | 0.89, 1.29 |
| Zn10 | ⁶⁷Zn | -3.89 ± 0.46 | 0.97, 1.04 |
| Sb1 | ¹²¹Sb | +289.3 ± 7.5 | 44.3, 86.5 |
| Sb2 | ¹²¹Sb | +286.6 ± 7.1 | 43.8, 85.7 |

### ZnSe, a competing phase

Within 0.02 Å its space group is F-43m, and its cell of 2 atoms has these vectors in Å, which fix x, y and z: a₁ = (0.0000, 2.8229, 2.8229); a₂ = (2.8229, 0.0000, 2.8229); a₃ = (2.8229, 2.8229, 0.0000). Each atom's number in VASP's tables for this cell (a supercell has its own), its site and its fractional coordinates are:

```
  1 Zn1   0.25000 0.25000 0.25000
  2 Se1   0.50000 0.50000 0.50000
```

| Site | Atoms in the cell | Neighbours (within 1.2 times either atom's nearest, as they are or scaled by covalent radii, with no atom but hydrogen between; a cation among anions lists only those) |
| --- | --- | --- |
| Zn1 | 1 | 4 Se at 2.44 Å |
| Se1 | 1 | 4 Zn at 2.44 Å |

The main run is in r²SCAN, on a 7×7×7 mesh of k-points. Its settings, its last cycles and its gradients are:

```
ENCUT = 600
LASPH = True
EDIFF = 4e-07
ISMEAR = 0
SIGMA = 0.03
METAGGA = R2SCAN
LEFG = True

       N       E                     dE             d eps       ncg     rms          rms(c)
DAV:   7    -0.249065216568E+02   -0.19227E-04   -0.43945E-06   896   0.578E-02    0.143E-03
DAV:   8    -0.249065250498E+02   -0.33931E-05   -0.10999E-07   880   0.385E-03    0.406E-04
DAV:   9    -0.249065248785E+02    0.17130E-06   -0.29220E-08   560   0.178E-03
   1 F= -.24906525E+02 E0= -.24906525E+02  d E =-.885265E-22

Electric field gradients (V/A^2)
---------------------------------------------------------------------
 ion       V_xx      V_yy      V_zz      V_xy      V_xz      V_yz
---------------------------------------------------------------------
   1       0.000     0.000    -0.000    -0.001    -0.001    -0.001
   2       0.000     0.000    -0.000     0.000     0.000     0.000
```

For an error bar it is repeated in LAK, on a 7×7×7 mesh of k-points. Its settings, its last cycles and its gradients are:

```
ENCUT = 600
LASPH = True
EDIFF = 4e-07
ISMEAR = 0
SIGMA = 0.03
METAGGA = LAK
LEFG = True

       N       E                     dE             d eps       ncg     rms          rms(c)
DAV:   7     0.278755049856E+02   -0.16768E-05   -0.70667E-06   784   0.287E-02    0.294E-03
DAV:   8     0.278755116160E+02    0.66304E-05   -0.20121E-06   816   0.202E-02    0.310E-04
DAV:   9     0.278755119625E+02    0.34645E-06   -0.80219E-08   560   0.240E-03
   1 F= 0.27875512E+02 E0= 0.27875512E+02  d E =-.254337E-16

Electric field gradients (V/A^2)
---------------------------------------------------------------------
 ion       V_xx      V_yy      V_zz      V_xy      V_xz      V_yz
---------------------------------------------------------------------
   1       0.000     0.000    -0.000    -0.001    -0.001    -0.001
   2       0.000     0.000    -0.000     0.000     0.000     0.000
```

Every gradient is under 0.005×10²¹ V/m², which is the numerical noise.

| Site | Atoms | Vzz (10²¹ V/m²) | η |
| --- | --- | --- | --- |
| Zn1 | 1 | +0.000 ± <0.001 | none |
| Se1 | 1 | +0.000 ± <0.001 | none |

### ZnCl2, a competing phase

Within 0.02 Å its space group is P42/nmc, and its cell of 6 atoms has these vectors in Å, which fix x, y and z: a₁ = (3.6576, 0.0000, 0.0000); a₂ = (0.0000, 3.6576, 0.0000); a₃ = (0.0000, 0.0000, 10.5688). Each atom's number in VASP's tables for this cell (a supercell has its own), its site and its fractional coordinates are:

```
  1 Cl1   0.50000 0.00000 0.12787
  2 Cl1   0.00000 0.50000 0.37214
  3 Cl1   0.00000 0.50000 0.87214
  4 Cl1   0.50000 0.00000 0.62787
  5 Zn1   0.00000 0.00000 0.00000
  6 Zn1   0.50000 0.50000 0.50000
```

| Site | Atoms in the cell | Neighbours (within 1.2 times either atom's nearest, as they are or scaled by covalent radii, with no atom but hydrogen between; a cation among anions lists only those) |
| --- | --- | --- |
| Cl1 | 4 | 2 Zn at 2.27 Å |
| Zn1 | 2 | 4 Cl at 2.27 Å |

The main run is in r²SCAN, on a 6×6×2 mesh of k-points. Its settings, its last cycles and its gradients are:

```
ENCUT = 600
LASPH = True
EDIFF = 1.2e-06
ISMEAR = 0
SIGMA = 0.03
METAGGA = R2SCAN
LEFG = True

       N       E                     dE             d eps       ncg     rms          rms(c)
DAV:   7    -0.501545779153E+02   -0.15919E-04   -0.23482E-06  1532   0.877E-02    0.135E-02
DAV:   8    -0.501545712009E+02    0.67144E-05   -0.24172E-06  1192   0.807E-02    0.212E-03
DAV:   9    -0.501545716204E+02   -0.41945E-06   -0.39053E-06  1356   0.177E-02
   1 F= -.50154572E+02 E0= -.50154572E+02  d E =-.618361E-12

Electric field gradients (V/A^2)
---------------------------------------------------------------------
 ion       V_xx      V_yy      V_zz      V_xy      V_xz      V_yz
---------------------------------------------------------------------
   1     105.125  -120.475    15.350     0.000     0.000    -0.000
   2     105.125  -120.475    15.350    -0.000    -0.000     0.000
   3    -120.475   105.125    15.350     0.000    -0.000    -0.000
   4    -120.475   105.125    15.350     0.000     0.000    -0.000
   5      -1.885    -1.885     3.770     0.000     0.000     0.000
   6      -1.885    -1.885     3.770     0.000    -0.000     0.000
```

For an error bar it is repeated in LAK, on a 6×6×2 mesh of k-points. Its settings, its last cycles and its gradients are:

```
ENCUT = 600
LASPH = True
EDIFF = 1.2e-06
ISMEAR = 0
SIGMA = 0.03
METAGGA = LAK
LEFG = True

       N       E                     dE             d eps       ncg     rms          rms(c)
DAV:   9     0.230557807633E+02   -0.50639E-05   -0.82362E-06  1888   0.384E-02    0.816E-03
DAV:  10     0.230557716646E+02   -0.90987E-05   -0.87776E-07   976   0.289E-02    0.463E-03
DAV:  11     0.230557718891E+02    0.22449E-06   -0.99941E-07   960   0.972E-03
   1 F= 0.23055772E+02 E0= 0.23055772E+02  d E =-.345865E-13

Electric field gradients (V/A^2)
---------------------------------------------------------------------
 ion       V_xx      V_yy      V_zz      V_xy      V_xz      V_yz
---------------------------------------------------------------------
   1      98.391  -111.961    13.570    -0.000     0.000    -0.000
   2      98.391  -111.961    13.570     0.000    -0.000     0.000
   3    -111.961    98.391    13.570     0.000    -0.000     0.000
   4    -111.961    98.391    13.570    -0.000     0.000     0.000
   5      -1.562    -1.562     3.124    -0.000     0.000    -0.000
   6      -1.562    -1.562     3.124     0.000    -0.000    -0.000
```

At Cl1, atom 1 of the table, the tensor's principal values are 15.35, 105.12 and -120.47 V/Å². As 1 V/Å² is 10²⁰ V/m², Vzz = -12.047×10²¹ V/m², and η = |1.535 − (10.512)|/12.047 = 0.75. Its coupling is C_Q = eQVzz/h = 0.02418 × (-81.7) × (-12.047) = 23.800 MHz.

| Site | Atoms | Vzz (10²¹ V/m²) | η |
| --- | --- | --- | --- |
| Cl1 | 4 | -12.047 ± 0.851 | 0.75 ± 0.01 |
| Zn1 | 2 | +0.377 ± 0.065 | 0.00 ± <0.01 |

| Site | Nucleus | C_Q (MHz) | Lines with no applied or hyperfine field (MHz) |
| --- | --- | --- | --- |
| Cl1 | ³⁵Cl | +23.80 ± 1.68 | 12.95 |
| Zn1 | ⁶⁷Zn | +1.11 ± 0.19 | 0.17, 0.33 |

### Sb2Se3, a competing phase

Within 0.02 Å its space group is Pnma, and its cell of 20 atoms has these vectors in Å, which fix x, y and z: a₁ = (0.0000, 4.0021, 0.0000); a₂ = (0.0000, 0.0000, 11.5477); a₃ = (12.0145, 0.0000, 0.0000). Each atom's number in VASP's tables for this cell (a supercell has its own), its site and its fractional coordinates are:

(This output is printed above, under “NMR shieldings of Zn5SbSe4SCl3, polymorph F3”.)

(This table is printed above, under “NMR shieldings of Zn5SbSe4SCl3, polymorph F3”.)

The main run is in r²SCAN, on a 6×2×2 mesh of k-points. Its settings, its last cycles and its gradients are:

```
ENCUT = 600
LASPH = True
EDIFF = 4e-06
ISMEAR = 0
SIGMA = 0.03
METAGGA = R2SCAN
LEFG = True

       N       E                     dE             d eps       ncg     rms          rms(c)
DAV:   8    -0.383256128983E+03    0.14308E-05   -0.44058E-05  4240   0.101E-01    0.861E-02
DAV:   9    -0.383256080373E+03    0.48610E-04   -0.18233E-04  5616   0.108E-01    0.278E-02
DAV:  10    -0.383256079154E+03    0.12194E-05   -0.33038E-05  3632   0.901E-02
   1 F= -.38325608E+03 E0= -.38325608E+03  d E =-.953284E-17

Electric field gradients (V/A^2)
---------------------------------------------------------------------
 ion       V_xx      V_yy      V_zz      V_xy      V_xz      V_yz
---------------------------------------------------------------------
   1     157.367  -154.525    -2.842     0.000   -55.314     0.000
   2     157.367  -154.525    -2.842    -0.000   -55.314     0.000
   3     157.367  -154.525    -2.842     0.000    55.314    -0.000
   4     157.367  -154.525    -2.842    -0.000    55.314     0.000
   5     -35.540    -9.614    45.155     0.000   -65.273    -0.000
   6     -35.540    -9.614    45.155    -0.000   -65.273     0.000
   7     -35.540    -9.614    45.155     0.000    65.273     0.000
   8     -35.540    -9.614    45.155     0.000    65.273    -0.000
   9    -126.796   183.272   -56.476    -0.000  -185.610     0.000
  10    -126.796   183.272   -56.476    -0.000  -185.610    -0.000
  11    -126.796   183.272   -56.476    -0.000   185.610    -0.000
  12    -126.796   183.272   -56.476     0.000   185.610    -0.000
  13     -69.395    82.751   -13.356    -0.000   128.640    -0.000
  14     -69.395    82.751   -13.356     0.000   128.640     0.000
  15     -69.395    82.751   -13.356     0.000  -128.640    -0.000
  16     -69.395    82.751   -13.356    -0.000  -128.640     0.000
  17    -130.127    41.475    88.653    -0.000   -34.024     0.000
  18    -130.127    41.475    88.653     0.000   -34.024     0.000
  19    -130.127    41.475    88.653     0.000    34.024     0.000
  20    -130.127    41.475    88.653     0.000    34.024    -0.000
```

For an error bar it is repeated in LAK, on a 6×2×2 mesh of k-points. Its settings, its last cycles and its gradients are:

```
ENCUT = 600
LASPH = True
EDIFF = 4e-06
ISMEAR = 0
SIGMA = 0.03
METAGGA = LAK
LEFG = True

       N       E                     dE             d eps       ncg     rms          rms(c)
DAV:  12     0.405248180659E+03    0.63078E-04   -0.30503E-06  2688   0.488E-02    0.757E-04
DAV:  13     0.405248188480E+03    0.78213E-05   -0.26980E-06  2688   0.309E-02    0.916E-04
DAV:  14     0.405248191622E+03    0.31416E-05   -0.23608E-06  2688   0.443E-02
   1 F= 0.40524819E+03 E0= 0.40524819E+03  d E =-.337326E-22

Electric field gradients (V/A^2)
---------------------------------------------------------------------
 ion       V_xx      V_yy      V_zz      V_xy      V_xz      V_yz
---------------------------------------------------------------------
   1     164.399  -157.612    -6.787     0.000   -58.714     0.000
   2     164.399  -157.612    -6.787    -0.000   -58.714     0.000
   3     164.399  -157.612    -6.787    -0.000    58.714    -0.000
   4     164.399  -157.612    -6.787    -0.000    58.714     0.000
   5     -40.337    -6.482    46.819     0.000   -68.340    -0.000
   6     -40.337    -6.482    46.819    -0.000   -68.340     0.000
   7     -40.337    -6.482    46.819     0.000    68.340     0.000
   8     -40.337    -6.482    46.819     0.000    68.340    -0.000
   9    -133.321   192.320   -59.000    -0.000  -190.418     0.000
  10    -133.321   192.320   -59.000    -0.000  -190.418    -0.000
  11    -133.321   192.320   -59.000    -0.000   190.418    -0.000
  12    -133.321   192.320   -59.000     0.000   190.418    -0.000
  13     -67.097    76.324    -9.226    -0.000   121.997    -0.000
  14     -67.097    76.324    -9.226     0.000   121.997     0.000
  15     -67.097    76.324    -9.226     0.000  -121.997    -0.000
  16     -67.097    76.324    -9.226     0.000  -121.997    -0.000
  17    -113.147    34.087    79.061    -0.000   -32.291     0.000
  18    -113.147    34.087    79.061     0.000   -32.291     0.000
  19    -113.147    34.087    79.061     0.000    32.291    -0.000
  20    -113.147    34.087    79.061    -0.000    32.291    -0.000
```

At Sb1, atom 13 of the table, the tensor's principal values are 82.75, 90.28 and -173.03 V/Å². As 1 V/Å² is 10²⁰ V/m², Vzz = -17.303×10²¹ V/m², and η = |8.275 − (9.028)|/17.303 = 0.04. Its coupling is C_Q = eQVzz/h = 0.02418 × (-543) × (-17.303) = 227.185 MHz.

| Site | Atoms | Vzz (10²¹ V/m²) | η |
| --- | --- | --- | --- |
| Se1 | 4 | +17.461 ± 0.799 | 0.77 ± 0.04 |
| Se2 | 4 | +8.154 ± 0.275 | 0.76 ± 0.08 |
| Se3 | 4 | -28.055 ± 0.962 | 0.31 ± 0.02 |
| Sb1 | 4 | -17.303 ± 0.949 | 0.04 ± 0.02 |
| Sb2 | 4 | -13.530 ± 1.687 | 0.39 ± 0.04 |

| Site | Nucleus | C_Q (MHz) | Lines with no applied or hyperfine field (MHz) |
| --- | --- | --- | --- |
| Sb1 | ¹²¹Sb | +227.2 ± 12.5 | 34.1, 68.1 |
| Sb2 | ¹²¹Sb | +177.6 ± 22.1 | 30.7, 51.8 |

### ZnS, a competing phase

Within 0.02 Å its space group is F-43m, and its cell of 2 atoms has these vectors in Å, which fix x, y and z: a₁ = (0.0000, 2.6847, 2.6847); a₂ = (2.6847, 0.0000, 2.6847); a₃ = (2.6847, 2.6847, 0.0000). Each atom's number in VASP's tables for this cell (a supercell has its own), its site and its fractional coordinates are:

```
  1 S1    0.25000 0.25000 0.25000
  2 Zn1   0.50000 0.50000 0.50000
```

| Site | Atoms in the cell | Neighbours (within 1.2 times either atom's nearest, as they are or scaled by covalent radii, with no atom but hydrogen between; a cation among anions lists only those) |
| --- | --- | --- |
| S1 | 1 | 4 Zn at 2.33 Å |
| Zn1 | 1 | 4 S at 2.33 Å |

The main run is in r²SCAN, on a 7×7×7 mesh of k-points. Its settings, its last cycles and its gradients are:

```
ENCUT = 600
LASPH = True
EDIFF = 4e-07
ISMEAR = 0
SIGMA = 0.03
METAGGA = R2SCAN
LEFG = True

       N       E                     dE             d eps       ncg     rms          rms(c)
DAV:   6    -0.188598114226E+02   -0.60726E-05   -0.30799E-06   800   0.157E-02    0.241E-03
DAV:   7    -0.188598084314E+02    0.29912E-05   -0.24681E-07   928   0.619E-03    0.678E-04
DAV:   8    -0.188598082446E+02    0.18681E-06   -0.33794E-08   464   0.220E-03
   1 F= -.18859808E+02 E0= -.18859808E+02  d E =-.813292E-14

Electric field gradients (V/A^2)
---------------------------------------------------------------------
 ion       V_xx      V_yy      V_zz      V_xy      V_xz      V_yz
---------------------------------------------------------------------
   1      -0.000    -0.000     0.000    -0.000    -0.000    -0.000
   2       0.000     0.000    -0.000    -0.000    -0.000    -0.000
```

For an error bar it is repeated in LAK, on a 7×7×7 mesh of k-points. Its settings, its last cycles and its gradients are:

```
ENCUT = 600
LASPH = True
EDIFF = 4e-07
ISMEAR = 0
SIGMA = 0.03
METAGGA = LAK
LEFG = True

       N       E                     dE             d eps       ncg     rms          rms(c)
DAV:   9     0.104482195060E+02    0.71877E-06   -0.53788E-08   672   0.463E-03    0.297E-04
DAV:  10     0.104482203196E+02    0.81356E-06   -0.58274E-09   400   0.106E-03    0.134E-04
DAV:  11     0.104482203845E+02    0.64940E-07   -0.27365E-09   336   0.172E-03
   1 F= 0.10448220E+02 E0= 0.10448220E+02  d E =-.211775E-12

Electric field gradients (V/A^2)
---------------------------------------------------------------------
 ion       V_xx      V_yy      V_zz      V_xy      V_xz      V_yz
---------------------------------------------------------------------
   1       0.000     0.000    -0.000    -0.000    -0.000    -0.000
   2       0.000     0.000    -0.000    -0.000    -0.000    -0.000
```

Every gradient is under 0.005×10²¹ V/m², which is the numerical noise.

| Site | Atoms | Vzz (10²¹ V/m²) | η |
| --- | --- | --- | --- |
| S1 | 1 | +0.000 ± <0.001 | none |
| Zn1 | 1 | +0.000 ± <0.001 | none |

### Mössbauer parameters from our DFT code

A Mössbauer spectrum senses three things at a nucleus. The electrons' density there moves the centre of the lines, which is the isomer shift. An electric field gradient splits them through the nucleus's quadrupole moment, and a magnetic field splits them through its magnetic moment.

The VASP runs don't give the electrons' total density at a nucleus, so a second plane-wave program, our DFT code, was given the same cell and atomic positions for F3-1, F3-2, ZnSe, ZnCl2, Sb2Se3 and ZnS. It was set to use r²SCAN and HSE06, a cutoff of 500 eV, Gaussian smearing and no spin–orbit coupling, with the atoms held still. Its PAW datasets are its own defaults, not VASP's. It was given no Hubbard U.

Our DFT code returns values at every nucleus. Those at Zn and Sb, which this study treats as Mössbauer elements, are listed below, rounded and with the atoms numbered as in VASP's tables. The column 'density' is the electrons' density at the nucleus in e/Å³. The last six columns are the Cartesian components of the electric field gradient in 10²¹ V/m².

```
F3-1, r²SCAN, 5×3×2 k-points, smearing of 0.03 eV
warnings on these values: gradients_without_spin_orbit
atom site       density       xx       yy       zz       xy       xz       yz
   5 Zn1     166441.159    0.530   -0.588    0.058   -0.004    0.002    2.627
   6 Zn2     166449.033   -2.336    3.032   -0.696    0.009    0.000    0.898
   7 Zn3     166451.756   -0.194    0.445   -0.250   -0.004    0.001   -1.305
   8 Zn4     166446.442   -1.447   -0.042    1.490   -0.012    0.007   -0.379
   9 Zn5     166447.357   -0.743   -0.550    1.293    0.012   -0.014    0.678
  14 Sb1    1349321.767   12.614    5.186  -17.799    0.016   -0.001  -11.574

F3-1, HSE06, 5×3×2 k-points, smearing of 0.03 eV
warnings on these values: gradients_without_spin_orbit
atom site       density       xx       yy       zz       xy       xz       yz
   5 Zn1     166400.437    0.562   -0.603    0.041   -0.005    0.003    2.689
   6 Zn2     166407.837   -2.371    3.105   -0.734    0.009    0.000    0.933
   7 Zn3     166410.232   -0.117    0.440   -0.323   -0.004    0.001   -1.431
   8 Zn4     166405.394   -1.471   -0.042    1.513   -0.012    0.007   -0.399
   9 Zn5     166406.284   -0.722   -0.598    1.319    0.012   -0.014    0.685
  14 Sb1    1348069.634   14.534    5.612  -20.146    0.020   -0.003  -13.184
```

```
F3-2, r²SCAN, 3×3×2 k-points, smearing of 0.03 eV
warnings on these values: gradients_without_spin_orbit
atom site       density       xx       yy       zz       xy       xz       yz
   9 Zn1     166441.187   -0.076    0.386   -0.310   -0.327   -2.082   -1.212
  10 Zn2     166449.211    1.530   -1.046   -0.484    2.441   -0.756   -0.501
  11 Zn3     166451.684    0.241    0.111   -0.352    0.220    1.048    0.715
  12 Zn4     166446.501   -1.184   -0.458    1.642    0.103    0.577    0.173
  13 Zn5     166446.031   -0.647   -0.523    1.170    0.698   -0.809   -0.297
  14 Zn6     166441.682   -0.459   -0.124    0.584   -0.452   -1.619   -1.042
  15 Zn7     166448.276    1.810   -0.480   -1.331    2.248   -0.416   -0.259
  16 Zn8     166451.696    0.296   -0.074   -0.222    0.243    1.042    0.572
  17 Zn9     166447.783   -0.256   -1.238    1.494    0.140    0.328    0.424
  18 Zn10    166447.315    0.289   -1.169    0.881    0.587   -0.442   -0.504
  27 Sb1    1349323.318    7.033   10.392  -17.424   -3.625   10.040    5.757
  28 Sb2    1349321.984    7.232   10.780  -18.011   -3.076    8.924    5.872

F3-2, HSE06, 3×3×2 k-points, smearing of 0.03 eV
warnings on these values: gradients_without_spin_orbit
atom site       density       xx       yy       zz       xy       xz       yz
   9 Zn1     166400.468   -0.061    0.415   -0.354   -0.332   -2.125   -1.241
  10 Zn2     166408.017    1.566   -1.066   -0.501    2.488   -0.784   -0.524
  11 Zn3     166410.154    0.259    0.168   -0.428    0.185    1.160    0.787
  12 Zn4     166405.443   -1.229   -0.449    1.678    0.083    0.594    0.171
  13 Zn5     166404.956   -0.675   -0.521    1.196    0.701   -0.841   -0.305
  14 Zn6     166400.941   -0.463   -0.120    0.583   -0.468   -1.649   -1.058
  15 Zn7     166407.077    1.866   -0.470   -1.396    2.298   -0.427   -0.263
  16 Zn8     166410.170    0.318   -0.022   -0.295    0.210    1.153    0.636
  17 Zn9     166406.732   -0.261   -1.262    1.523    0.124    0.327    0.440
  18 Zn10    166406.254    0.296   -1.194    0.898    0.584   -0.455   -0.526
  27 Sb1    1348071.231    7.856   11.902  -19.758   -4.321   11.424    6.576
  28 Sb2    1348069.718    8.071   12.284  -20.355   -3.688   10.192    6.679
```

```
ZnSe, r²SCAN, 6×6×6 k-points, smearing of 0.03 eV
warnings on these values: none
atom site       density       xx       yy       zz       xy       xz       yz
   1 Zn1     166450.607    0.000    0.000    0.000    0.000    0.000    0.000

ZnSe, HSE06, 6×6×6 k-points, smearing of 0.03 eV
warnings on these values: none
atom site       density       xx       yy       zz       xy       xz       yz
   1 Zn1     166409.327    0.000    0.000    0.000    0.000    0.000    0.000
```

```
ZnCl2, r²SCAN, 5×5×2 k-points, smearing of 0.03 eV
warnings on these values: none
atom site       density       xx       yy       zz       xy       xz       yz
   5 Zn1     166439.237   -0.239   -0.239    0.477    0.000    0.000    0.000
   6 Zn1     166439.237   -0.239   -0.239    0.477    0.000    0.000    0.000

ZnCl2, HSE06, 5×5×2 k-points, smearing of 0.03 eV
warnings on these values: none
atom site       density       xx       yy       zz       xy       xz       yz
   5 Zn1     166398.804   -0.203   -0.203    0.405    0.000    0.000    0.000
   6 Zn1     166398.804   -0.203   -0.203    0.405    0.000    0.000    0.000
```

```
Sb2Se3, r²SCAN, 5×2×2 k-points, smearing of 0.03 eV
warnings on these values: gradients_without_spin_orbit
atom site       density       xx       yy       zz       xy       xz       yz
  13 Sb1    1349333.571   -6.859    8.240   -1.380    0.000   12.922    0.000
  14 Sb1    1349333.571   -6.859    8.240   -1.380    0.000   12.922    0.000
  15 Sb1    1349333.571   -6.859    8.240   -1.380    0.000  -12.922    0.000
  16 Sb1    1349333.571   -6.859    8.240   -1.380    0.000  -12.922    0.000
  17 Sb2    1349331.558  -13.046    4.127    8.919    0.000   -3.354    0.000
  18 Sb2    1349331.558  -13.046    4.127    8.919    0.000   -3.354    0.000
  19 Sb2    1349331.558  -13.046    4.127    8.919    0.000    3.354    0.000
  20 Sb2    1349331.558  -13.046    4.127    8.919    0.000    3.354    0.000

Sb2Se3, HSE06, 5×2×2 k-points, smearing of 0.03 eV
warnings on these values: gradients_without_spin_orbit
atom site       density       xx       yy       zz       xy       xz       yz
  13 Sb1    1348083.267   -8.872   10.095   -1.223    0.000   15.023    0.000
  14 Sb1    1348083.267   -8.872   10.095   -1.223    0.000   15.023    0.000
  15 Sb1    1348083.267   -8.872   10.095   -1.223    0.000  -15.023    0.000
  16 Sb1    1348083.267   -8.872   10.095   -1.223    0.000  -15.023    0.000
  17 Sb2    1348080.880  -14.491    4.566    9.925    0.000   -4.119    0.000
  18 Sb2    1348080.880  -14.491    4.566    9.925    0.000   -4.119    0.000
  19 Sb2    1348080.880  -14.491    4.566    9.925    0.000    4.119    0.000
  20 Sb2    1348080.880  -14.491    4.566    9.925    0.000    4.119    0.000
```

```
ZnS, r²SCAN, 6×6×6 k-points, smearing of 0.03 eV
warnings on these values: none
atom site       density       xx       yy       zz       xy       xz       yz
   2 Zn1     166448.442    0.000    0.000    0.000    0.000    0.000    0.000

ZnS, HSE06, 6×6×6 k-points, smearing of 0.03 eV
warnings on these values: none
atom site       density       xx       yy       zz       xy       xz       yz
   2 Zn1     166407.282    0.000    0.000    0.000    0.000    0.000    0.000
```

The warning gradients_without_spin_orbit means that spin–orbit coupling, which was left out, can change the field gradients at and near heavy atoms.

Where a site has several atoms, its value is their mean. Where r²SCAN gives a and HSE06 gives b, the result is (a + b)/2 ± |a − b|/2. That ± shows how much the choice of functional matters. It leaves out any error that both runs share, such as from the structure or from the atoms' vibrations.

The isomer shift between two sites of one isotope is δ = α Δρ, where Δρ is the difference between the electrons' densities at their nuclei. The factor α depends on how the nucleus's size changes when it is excited, and can have either sign. These runs don't give α, so no shift is stated in mm/s, and whether a spectrometer would resolve two sites is left open. The ratios between one element's differences in density are still those between its differences in isomer shift. A measured line also moves with the atoms' vibrations (the second-order Doppler shift), which isn't included.

Nearly all of the density at a nucleus comes from the innermost shells, which bonding hardly changes, and its total depends on the functional. So a difference is only taken within one functional, from a calculated site that serves as the element's zero. The zero for Zn is Zn1 of ZnSe. There r²SCAN's total minus HSE06's is 166450.607 − 166409.327 = +41.280 e/Å³. The zero for Sb is Sb1 of Sb2Se3. There r²SCAN's total minus HSE06's is 1349333.571 − 1348083.267 = +1250.304 e/Å³.

| Phase | Site | Atoms | r²SCAN | HSE06 | Density difference Δρ (e/Å³) |
| --- | --- | --- | --- | --- | --- |
| F3-1 | Zn1 | 1 | 166441.159 − 166450.607 = -9.448 | 166400.437 − 166409.327 = -8.890 | -9.17 ± 0.28 |
| F3-1 | Zn2 | 1 | 166449.033 − 166450.607 = -1.574 | 166407.837 − 166409.327 = -1.490 | -1.53 ± 0.04 |
| F3-1 | Zn3 | 1 | 166451.756 − 166450.607 = +1.149 | 166410.232 − 166409.327 = +0.905 | +1.03 ± 0.12 |
| F3-1 | Zn4 | 1 | 166446.442 − 166450.607 = -4.165 | 166405.394 − 166409.327 = -3.933 | -4.05 ± 0.12 |
| F3-1 | Zn5 | 1 | 166447.357 − 166450.607 = -3.250 | 166406.284 − 166409.327 = -3.043 | -3.15 ± 0.10 |
| F3-2 | Zn1 | 1 | 166441.187 − 166450.607 = -9.420 | 166400.468 − 166409.327 = -8.859 | -9.14 ± 0.28 |
| F3-2 | Zn2 | 1 | 166449.211 − 166450.607 = -1.396 | 166408.017 − 166409.327 = -1.310 | -1.35 ± 0.04 |
| F3-2 | Zn3 | 1 | 166451.684 − 166450.607 = +1.077 | 166410.154 − 166409.327 = +0.827 | +0.95 ± 0.12 |
| F3-2 | Zn4 | 1 | 166446.501 − 166450.607 = -4.106 | 166405.443 − 166409.327 = -3.884 | -4.00 ± 0.11 |
| F3-2 | Zn5 | 1 | 166446.031 − 166450.607 = -4.576 | 166404.956 − 166409.327 = -4.371 | -4.47 ± 0.10 |
| F3-2 | Zn6 | 1 | 166441.682 − 166450.607 = -8.925 | 166400.941 − 166409.327 = -8.386 | -8.66 ± 0.27 |
| F3-2 | Zn7 | 1 | 166448.276 − 166450.607 = -2.331 | 166407.077 − 166409.327 = -2.250 | -2.29 ± 0.04 |
| F3-2 | Zn8 | 1 | 166451.696 − 166450.607 = +1.089 | 166410.170 − 166409.327 = +0.843 | +0.97 ± 0.12 |
| F3-2 | Zn9 | 1 | 166447.783 − 166450.607 = -2.824 | 166406.732 − 166409.327 = -2.595 | -2.71 ± 0.11 |
| F3-2 | Zn10 | 1 | 166447.315 − 166450.607 = -3.292 | 166406.254 − 166409.327 = -3.073 | -3.18 ± 0.11 |
| ZnSe | Zn1 | 1 | 166450.607 − 166450.607 = +0.000 | 166409.327 − 166409.327 = +0.000 | 0 (by definition) |
| ZnCl2 | Zn1 | 2 | 166439.237 − 166450.607 = -11.370 | 166398.804 − 166409.327 = -10.523 | -10.95 ± 0.42 |
| ZnS | Zn1 | 1 | 166448.442 − 166450.607 = -2.165 | 166407.282 − 166409.327 = -2.045 | -2.10 ± 0.06 |
| F3-1 | Sb1 | 1 | 1349321.767 − 1349333.571 = -11.804 | 1348069.634 − 1348083.267 = -13.633 | -12.72 ± 0.91 |
| F3-2 | Sb1 | 1 | 1349323.318 − 1349333.571 = -10.253 | 1348071.231 − 1348083.267 = -12.036 | -11.14 ± 0.89 |
| F3-2 | Sb2 | 1 | 1349321.984 − 1349333.571 = -11.587 | 1348069.718 − 1348083.267 = -13.549 | -12.57 ± 0.98 |
| Sb2Se3 | Sb1 | 4 | 1349333.571 − 1349333.571 = +0.000 | 1348083.267 − 1348083.267 = +0.000 | 0 (by definition) |
| Sb2Se3 | Sb2 | 4 | 1349331.558 − 1349333.571 = -2.013 | 1348080.880 − 1348083.267 = -2.387 | -2.20 ± 0.19 |

Among the sites of Zn in F3-1, Zn1 and Zn3 lie farthest apart in density, and so in isomer shift. Their difference is 166441.159 − 166451.756 = -10.597 e/Å³ in r²SCAN and 166400.437 − 166410.232 = -9.795 e/Å³ in HSE06, or -10.20 ± 0.40 e/Å³. Between F3-1 and a competing phase, the two sites of Zn in the table that an isomer shift would separate least are Zn2 of F3-1 and Zn1 of ZnS. Their difference is 166449.033 − 166448.442 = +0.591 e/Å³ in r²SCAN and 166407.837 − 166407.282 = +0.555 e/Å³ in HSE06, or +0.57 ± 0.02 e/Å³. Among the sites of Zn in F3-2, Zn1 and Zn8 lie farthest apart in density, and so in isomer shift. Their difference is 166441.187 − 166451.696 = -10.509 e/Å³ in r²SCAN and 166400.468 − 166410.170 = -9.702 e/Å³ in HSE06, or -10.11 ± 0.40 e/Å³. Between F3-2 and a competing phase, the two sites of Zn in the table that an isomer shift would separate least are Zn7 of F3-2 and Zn1 of ZnS. Their difference is 166448.276 − 166448.442 = -0.166 e/Å³ in r²SCAN and 166407.077 − 166407.282 = -0.205 e/Å³ in HSE06, or -0.19 ± 0.02 e/Å³.

Between F3-1 and a competing phase, the two sites of Sb in the table that an isomer shift would separate least are Sb1 of F3-1 and Sb2 of Sb2Se3. Their difference is 1349321.767 − 1349331.558 = -9.791 e/Å³ in r²SCAN and 1348069.634 − 1348080.880 = -11.246 e/Å³ in HSE06, or -10.52 ± 0.73 e/Å³. Between F3-2 and a competing phase, the two sites of Sb in the table that an isomer shift would separate least are Sb1 of F3-2 and Sb2 of Sb2Se3. Their difference is 1349323.318 − 1349331.558 = -8.240 e/Å³ in r²SCAN and 1348071.231 − 1348080.880 = -9.649 e/Å³ in HSE06, or -8.94 ± 0.70 e/Å³.

The field gradient sets the quadrupole splitting, and our DFT code's is a second program's value to set beside VASP's. Each atom's tensor above is diagonalised by itself, and the site's eigenvalues are named so that |Vzz| ≥ |Vyy| ≥ |Vxx|. The asymmetry is η = (Vxx − Vyy)/Vzz. It is left out where |Vzz| is under 0.05 × 10²¹ V/m², since it is then a ratio of two nearly vanishing numbers. The eigenvalues are in 10²¹ V/m².

| Phase | Site | Functional | Vxx | Vyy | Vzz | η |
| --- | --- | --- | --- | --- | --- | --- |
| F3-1 | Zn1 | r²SCAN | +0.530 | +2.382 | -2.912 | (0.530 − 2.382)/(-2.912) = 0.636 |
| F3-1 | Zn1 | HSE06 | +0.562 | +2.427 | -2.989 | (0.562 − 2.427)/(-2.989) = 0.624 |
| F3-1 | Zn2 | r²SCAN | -0.901 | -2.336 | +3.237 | (-0.901 − (-2.336))/3.237 = 0.443 |
| F3-1 | Zn2 | HSE06 | -0.949 | -2.371 | +3.320 | (-0.949 − (-2.371))/3.320 = 0.428 |
| F3-1 | Zn3 | r²SCAN | -0.194 | -1.253 | +1.448 | (-0.194 − (-1.253))/1.448 = 0.731 |
| F3-1 | Zn3 | HSE06 | -0.117 | -1.422 | +1.539 | (-0.117 − (-1.422))/1.539 = 0.848 |
| F3-1 | Zn4 | r²SCAN | -0.131 | -1.447 | +1.579 | (-0.131 − (-1.447))/1.579 = 0.833 |
| F3-1 | Zn4 | HSE06 | -0.138 | -1.471 | +1.609 | (-0.138 − (-1.471))/1.609 = 0.828 |
| F3-1 | Zn5 | r²SCAN | -0.736 | -0.779 | +1.516 | (-0.736 − (-0.779))/1.516 = 0.028 |
| F3-1 | Zn5 | HSE06 | -0.720 | -0.820 | +1.539 | (-0.720 − (-0.820))/1.539 = 0.065 |
| F3-2 | Zn1 | r²SCAN | +0.553 | +2.133 | -2.686 | (0.553 − 2.133)/(-2.686) = 0.588 |
| F3-2 | Zn1 | HSE06 | +0.583 | +2.171 | -2.753 | (0.583 − 2.171)/(-2.753) = 0.577 |
| F3-2 | Zn2 | r²SCAN | -0.705 | -2.519 | +3.223 | (-0.705 − (-2.519))/3.223 = 0.563 |
| F3-2 | Zn2 | HSE06 | -0.734 | -2.566 | +3.298 | (-0.734 − (-2.566))/3.298 = 0.555 |
| F3-2 | Zn3 | r²SCAN | -0.053 | -1.298 | +1.350 | (-0.053 − (-1.298))/1.350 = 0.922 |
| F3-2 | Zn3 | HSE06 | +0.025 | +1.449 | -1.475 | (0.025 − 1.449)/(-1.475) = 0.965 |
| F3-2 | Zn4 | r²SCAN | -0.469 | -1.303 | +1.771 | (-0.469 − (-1.303))/1.771 = 0.471 |
| F3-2 | Zn4 | HSE06 | -0.461 | -1.348 | +1.810 | (-0.461 − (-1.348))/1.810 = 0.490 |
| F3-2 | Zn5 | r²SCAN | -0.255 | -1.359 | +1.615 | (-0.255 − (-1.359))/1.615 = 0.684 |
| F3-2 | Zn5 | HSE06 | -0.272 | -1.386 | +1.657 | (-0.272 − (-1.386))/1.657 = 0.672 |
| F3-2 | Zn6 | r²SCAN | +0.189 | +1.947 | -2.136 | (0.189 − 1.947)/(-2.136) = 0.823 |
| F3-2 | Zn6 | HSE06 | +0.206 | +1.973 | -2.179 | (0.206 − 1.973)/(-2.179) = 0.811 |
| F3-2 | Zn7 | r²SCAN | -1.384 | -1.858 | +3.240 | (-1.384 − (-1.858))/3.240 = 0.146 |
| F3-2 | Zn7 | HSE06 | -1.449 | -1.880 | +3.329 | (-1.449 − (-1.880))/3.329 = 0.129 |
| F3-2 | Zn8 | r²SCAN | -0.193 | -1.134 | +1.328 | (-0.193 − (-1.134))/1.328 = 0.709 |
| F3-2 | Zn8 | HSE06 | -0.120 | -1.304 | +1.425 | (-0.120 − (-1.304))/1.425 = 0.831 |
| F3-2 | Zn9 | r²SCAN | -0.312 | -1.310 | +1.622 | (-0.312 − (-1.310))/1.622 = 0.615 |
| F3-2 | Zn9 | HSE06 | -0.317 | -1.335 | +1.652 | (-0.317 − (-1.335))/1.652 = 0.616 |
| F3-2 | Zn10 | r²SCAN | +0.097 | +1.330 | -1.427 | (0.097 − 1.330)/(-1.427) = 0.864 |
| F3-2 | Zn10 | HSE06 | +0.090 | +1.361 | -1.452 | (0.090 − 1.361)/(-1.452) = 0.875 |
| ZnSe | Zn1 | r²SCAN | +0.000 | +0.000 | +0.000 | none |
| ZnSe | Zn1 | HSE06 | +0.000 | +0.000 | +0.000 | none |
| ZnCl2 | Zn1 | r²SCAN | -0.239 | -0.239 | +0.477 | (-0.239 − (-0.239))/0.477 = 0.000 |
| ZnCl2 | Zn1 | HSE06 | -0.203 | -0.203 | +0.405 | (-0.203 − (-0.203))/0.405 = 0.000 |
| ZnS | Zn1 | r²SCAN | +0.000 | +0.000 | +0.000 | none |
| ZnS | Zn1 | HSE06 | +0.000 | +0.000 | +0.000 | none |
| F3-1 | Sb1 | r²SCAN | +10.004 | +12.614 | -22.617 | (10.004 − 12.614)/(-22.617) = 0.115 |
| F3-1 | Sb1 | HSE06 | +11.163 | +14.534 | -25.698 | (11.163 − 14.534)/(-25.698) = 0.131 |
| F3-2 | Sb1 | r²SCAN | +9.638 | +12.730 | -22.367 | (9.638 − 12.730)/(-22.367) = 0.138 |
| F3-2 | Sb1 | HSE06 | +10.772 | +14.671 | -25.443 | (10.772 − 14.671)/(-25.443) = 0.153 |
| F3-2 | Sb2 | r²SCAN | +9.561 | +12.583 | -22.143 | (9.561 − 12.583)/(-22.143) = 0.136 |
| F3-2 | Sb2 | HSE06 | +10.683 | +14.450 | -25.132 | (10.683 − 14.450)/(-25.132) = 0.150 |
| Sb2Se3 | Sb1 | r²SCAN | +8.240 | +9.090 | -17.329 | (8.240 − 9.090)/(-17.329) = 0.049 |
| Sb2Se3 | Sb1 | HSE06 | +10.095 | +10.455 | -20.550 | (10.095 − 10.455)/(-20.550) = 0.018 |
| Sb2Se3 | Sb2 | r²SCAN | +4.127 | +9.420 | -13.547 | (4.127 − 9.420)/(-13.547) = 0.391 |
| Sb2Se3 | Sb2 | HSE06 | +4.566 | +10.601 | -15.167 | (4.566 − 10.601)/(-15.167) = 0.398 |

At Zn3 of F3-2 the two runs give Vzz opposite signs, so both values are kept in place of a mean. Taken together, the runs give these gradients.

| Phase | Site | Atoms | Vzz (10²¹ V/m²) | η |
| --- | --- | --- | --- | --- |
| F3-1 | Zn1 | 1 | -2.95 ± 0.04 | 0.63 ± 0.01 |
| F3-1 | Zn2 | 1 | +3.28 ± 0.04 | 0.44 ± 0.01 |
| F3-1 | Zn3 | 1 | +1.49 ± 0.05 | 0.79 ± 0.06 |
| F3-1 | Zn4 | 1 | +1.59 ± 0.02 | 0.83 ± <0.01 |
| F3-1 | Zn5 | 1 | +1.53 ± 0.01 | 0.05 ± 0.02 |
| F3-2 | Zn1 | 1 | -2.72 ± 0.03 | 0.58 ± 0.01 |
| F3-2 | Zn2 | 1 | +3.26 ± 0.04 | 0.56 ± <0.01 |
| F3-2 | Zn3 | 1 | +1.35 (r²SCAN), -1.48 (HSE06) | 0.92 (r²SCAN), 0.96 (HSE06) |
| F3-2 | Zn4 | 1 | +1.79 ± 0.02 | 0.48 ± 0.01 |
| F3-2 | Zn5 | 1 | +1.64 ± 0.02 | 0.68 ± 0.01 |
| F3-2 | Zn6 | 1 | -2.16 ± 0.02 | 0.82 ± 0.01 |
| F3-2 | Zn7 | 1 | +3.28 ± 0.04 | 0.14 ± 0.01 |
| F3-2 | Zn8 | 1 | +1.38 ± 0.05 | 0.77 ± 0.06 |
| F3-2 | Zn9 | 1 | +1.64 ± 0.01 | 0.62 ± <0.01 |
| F3-2 | Zn10 | 1 | -1.44 ± 0.01 | 0.87 ± 0.01 |
| ZnSe | Zn1 | 1 | +0.00 ± <0.01 | none |
| ZnCl2 | Zn1 | 2 | +0.44 ± 0.04 | 0.00 ± <0.01 |
| ZnS | Zn1 | 1 | +0.00 ± <0.01 | none |
| F3-1 | Sb1 | 1 | -24.16 ± 1.54 | 0.12 ± 0.01 |
| F3-2 | Sb1 | 1 | -23.91 ± 1.54 | 0.15 ± 0.01 |
| F3-2 | Sb2 | 1 | -23.64 ± 1.49 | 0.14 ± 0.01 |
| Sb2Se3 | Sb1 | 4 | -18.94 ± 1.61 | 0.03 ± 0.02 |
| Sb2Se3 | Sb2 | 4 | -14.36 ± 0.81 | 0.39 ± <0.01 |

The DFT code runs printed above had no spin, so they give no magnetic field at a nucleus.

### Pictures

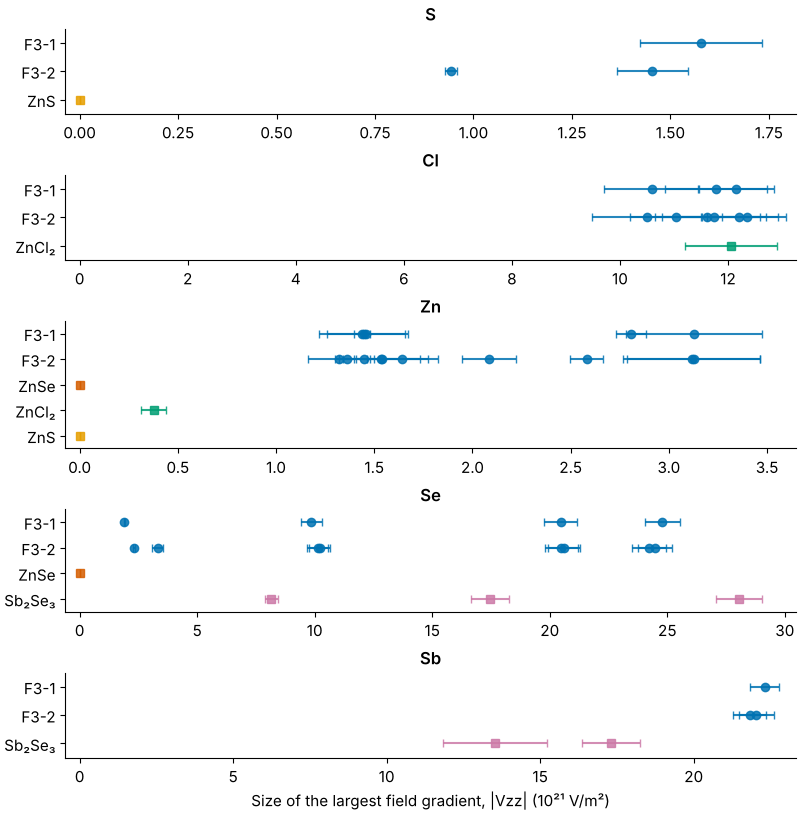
The size of the largest principal field gradient, |Vzz|, at each site of Zn5SbSe4SCl3 (F3), as circles, and of its competing phases, as squares, in VASP's r²SCAN. A bar is the change to LAK. Each element has its own scale.

Each is the whole time from the start to the converged result. Like runs can differ several times over from one machine to another.

```
Our DFT code, r²SCAN, densities at the nuclei, Zn5SbSe4SCl3 (F3-1), 14 atoms, 500 eV, 5×3×2 k-points: 0.33 min on 16 virtual CPU cores (Intel(R) Xeon(R) Processor @ 2.50GHz)
Our DFT code, HSE06, densities at the nuclei, Zn5SbSe4SCl3 (F3-1), 14 atoms, 500 eV, 5×3×2 k-points: 1.6 min on 16 virtual CPU cores (Intel(R) Xeon(R) Processor)
Our DFT code, r²SCAN, densities at the nuclei, Zn5SbSe4SCl3 (F3-2), 28 atoms, 500 eV, 3×3×2 k-points: 0.53 min on 16 virtual CPU cores (Intel(R) Xeon(R) Processor)
Our DFT code, HSE06, densities at the nuclei, Zn5SbSe4SCl3 (F3-2), 28 atoms, 500 eV, 3×3×2 k-points: 11.8 min on 16 virtual CPU cores (Intel(R) Xeon(R) Processor @ 2.50GHz)
Our DFT code, r²SCAN, densities at the nuclei, ZnSe, 2 atoms, 500 eV, 6×6×6 k-points: 0.03 min on 16 virtual CPU cores (Intel(R) Xeon(R) Processor @ 2.70GHz)
Our DFT code, HSE06, densities at the nuclei, ZnSe, 2 atoms, 500 eV, 6×6×6 k-points: 0.23 min on 16 virtual CPU cores (Intel(R) Xeon(R) Processor @ 2.50GHz)
Our DFT code, r²SCAN, densities at the nuclei, ZnCl2, 6 atoms, 500 eV, 5×5×2 k-points: 0.05 min on 16 virtual CPU cores (Intel(R) Xeon(R) Processor @ 2.50GHz)
Our DFT code, HSE06, densities at the nuclei, ZnCl2, 6 atoms, 500 eV, 5×5×2 k-points: 0.28 min on 16 virtual CPU cores (Intel(R) Xeon(R) Processor @ 2.50GHz)
Our DFT code, r²SCAN, densities at the nuclei, Sb2Se3, 20 atoms, 500 eV, 5×2×2 k-points: 0.28 min on 16 virtual CPU cores (Intel(R) Xeon(R) Processor @ 2.50GHz)
Our DFT code, HSE06, densities at the nuclei, Sb2Se3, 20 atoms, 500 eV, 5×2×2 k-points: 5.4 min on 16 virtual CPU cores (Intel(R) Xeon(R) Processor @ 2.50GHz)
Our DFT code, r²SCAN, densities at the nuclei, ZnS, 2 atoms, 500 eV, 6×6×6 k-points: 0.12 min on 16 virtual CPU cores (Intel(R) Xeon(R) Processor @ 2.50GHz)
Our DFT code, HSE06, densities at the nuclei, ZnS, 2 atoms, 500 eV, 6×6×6 k-points: 0.07 min on 16 virtual CPU cores (Intel(R) Xeon(R) Processor)
```

Further known sources of error: the PAW files or their frozen cores.

## Core-level photoemission of Zn5SbSe4SCl3, polymorph F3

A core electron's binding energy is the cost of taking it out, and has two parts. The first is the depth of its level in the ground state, which follows the electrostatic potential at the atom. The second is the energy that the other electrons gain as they screen the hole. The second's change between crystals can outweigh the first's, so both are calculated. What the hole adds to the depth is E(hole) − E(ground) + the level in that supercell + the images' correction, or in a metal less the Fermi level in place of that correction. Softer PAW files move the zero of all levels, so a supercell's level differs from that in the crystal's own cell.

The depths come from the crystal's own cell, in r²SCAN at a cutoff of 500 eV, on the structure that r²SCAN+rVV10 relaxed. They are repeated in LAK, a meta-GGA of another design, for an error bar. A level includes exchange and correlation, and feels the potential over its own shell, so its shifts differ from shell to shell, and from those of the electrostatic potential at the core. The holes are made one at a time in supercells, in the same functional at 450 eV with the atoms held, and with softer PAW files for the atoms that only screen. They are made on sites that are picked to differ in depth and in neighbours, and each other site takes the screening of the one that is most like it in both.

Every energy with a hole holds a constant of that atom's PAW file, so the sums below aren't binding energies, and only their differences between crystals or sites have meaning. Each crystal's energies are counted from its own valence top, or from its Fermi level if it has no gap. A spectrometer counts from the Fermi level, whose place in a gap depends on the sample, so a measurement would shift all of one insulator's lines together, and their spacings are the safer test. Spin–orbit partners, multiplets and satellites aren't calculated.

Orderings of polymorph F3: F3-1, Pm, 14 atoms, standing for orderings with 54% of the polymorph's weight at 300 K; F3-2, P1, 28 atoms, standing for orderings with 38% of the polymorph's weight at 300 K.

For reference, ZnSe, ZnCl2, Sb2Se3 and ZnS are relaxed in the same way and put through the same calculation. They made up the lowest mixture of competing phases at 0 K in the learned potential of the structure search. DFT may favour another mixture, so a sample that split could hold other phases, with other spectra.

### Zn5SbSe4SCl3, polymorph F3, ordering F3-1

Within 0.02 Å its space group is Pm, and its cell of 14 atoms has these vectors in Å, which fix x, y and z: a₁ = (3.9043, 0.0007, 0.0018); a₂ = (-0.0006, 6.3864, -0.0015); a₃ = (-0.0026, -0.8921, 13.7779). Each atom's number in VASP's tables for this cell (a supercell has its own), its site and its fractional coordinates are:

(This output is printed above, under “NMR shieldings of Zn5SbSe4SCl3, polymorph F3”.)

(This table is printed above, under “NMR shieldings of Zn5SbSe4SCl3, polymorph F3”.)

The ground state in r²SCAN, on a 6×4×2 mesh, where the highest filled level is at 2.0075 and the lowest empty one at 3.9437 eV. Its core levels, by atom, are:

```
       N       E                     dE             d eps       ncg     rms          rms(c)
DAV:  12    -0.166224752349E+03   -0.16982E-06   -0.19766E-06  3072   0.280E-02
   1 F= -.16622475E+03 E0= -.16622475E+03  d E =-.202312E-19

the core state eigenenergies are
   1-  1s  -2428.4438  2s   -212.5776  2p   -157.1856
   2-  1s  -2776.1453  2s   -254.1573  2p   -193.0487
   3-  1s  -2775.9631  2s   -253.9874  2p   -192.8777
   4-  1s  -2776.0889  2s   -254.0950  2p   -192.9869
   5-  1s  -9582.8634  2s  -1172.9668  2p  -1019.8828  3s   -131.8637  3p    -85.2622
   6-  1s  -9582.5881  2s  -1172.7192  2p  -1019.6353  3s   -131.5116  3p    -84.9049
   7-  1s  -9582.4962  2s  -1172.6443  2p  -1019.5601  3s   -131.3815  3p    -84.7713
   8-  1s  -9582.8599  2s  -1172.9884  2p  -1019.9042  3s   -131.8000  3p    -85.1935
   9-  1s  -9582.8165  2s  -1172.9466  2p  -1019.8625  3s   -131.7517  3p    -85.1452
  10-  1s -12569.5447  2s  -1623.5768  2p  -1431.4741  3s   -215.5930  3p   -154.2819
       3d    -52.5377
  11-  1s -12569.6937  2s  -1623.7215  2p  -1431.6196  3s   -215.7366  3p   -154.4261
       3d    -52.6819
  12-  1s -12570.0016  2s  -1624.0392  2p  -1431.9357  3s   -216.0675  3p   -154.7567
       3d    -53.0135
  13-  1s -12570.2689  2s  -1624.2925  2p  -1432.1912  3s   -216.2997  3p   -154.9890
       3d    -53.2439
  14-  1s -30413.2084  2s  -4648.6439  2p  -4178.9658  3s   -917.5413  3p   -763.2308
       3d   -527.8831  4s   -150.5497  4p   -102.7954
```

The ground state in LAK, on a 6×4×2 mesh, where the highest filled level is at 2.1778 and the lowest empty one at 4.3663 eV. Its core levels, by atom, are:

```
       N       E                     dE             d eps       ncg     rms          rms(c)
DAV:  12     0.148433285640E+03    0.61994E-06   -0.19615E-06  3112   0.386E-02
   1 F= 0.14843329E+03 E0= 0.14843329E+03  d E =-.196232E-19

the core state eigenenergies are
   1-  1s  -2432.4820  2s   -214.9260  2p   -159.3064
   2-  1s  -2780.8845  2s   -256.7424  2p   -195.4834
   3-  1s  -2780.7084  2s   -256.5827  2p   -195.3224
   4-  1s  -2780.8385  2s   -256.6900  2p   -195.4315
   5-  1s  -9594.5170  2s  -1178.4342  2p  -1026.0684  3s   -134.4108  3p    -87.4419
   6-  1s  -9594.1924  2s  -1178.1385  2p  -1025.7735  3s   -134.0254  3p    -87.0523
   7-  1s  -9594.0763  2s  -1178.0388  2p  -1025.6738  3s   -133.8867  3p    -86.9109
   8-  1s  -9594.4826  2s  -1178.4245  2p  -1026.0589  3s   -134.3351  3p    -87.3622
   9-  1s  -9594.4333  2s  -1178.3779  2p  -1026.0124  3s   -134.2819  3p    -87.3091
  10-  1s -12583.6716  2s  -1630.6818  2p  -1439.3999  3s   -218.9047  3p   -157.2936
       3d    -54.7859
  11-  1s -12583.8328  2s  -1630.8387  2p  -1439.5572  3s   -219.0619  3p   -157.4522
       3d    -54.9455
  12-  1s -12584.1833  2s  -1631.1968  2p  -1439.9143  3s   -219.4280  3p   -157.8166
       3d    -55.3084
  13-  1s -12584.4547  2s  -1631.4580  2p  -1440.1769  3s   -219.6767  3p   -158.0672
       3d    -55.5601
  14-  1s -30435.7601  2s  -4660.9992  2p  -4192.4496  3s   -922.2148  3p   -768.0260
       3d   -533.2158  4s   -152.6160  4p   -104.7673
```

A level's depth is the highest filled level less its own energy:

| Site | Shell | Depth in r²SCAN (eV) | Depth in LAK (eV) |
| --- | --- | --- | --- |
| S1 | 2p | 159.193 | 161.484 |
| Cl1 | 2p | 195.056 | 197.661 |
| Cl2 | 2p | 194.885 | 197.500 |
| Cl3 | 2p | 194.994 | 197.609 |
| Zn1 | 2p | 1021.890 | 1028.246 |
| Zn2 | 2p | 1021.643 | 1027.951 |
| Zn3 | 2p | 1021.568 | 1027.852 |
| Zn4 | 2p | 1021.912 | 1028.237 |
| Zn5 | 2p | 1021.870 | 1028.190 |
| Se1 | 3d | 54.545 | 56.964 |
| Se2 | 3d | 54.689 | 57.123 |
| Se3 | 3d | 55.021 | 57.486 |
| Se4 | 3d | 55.251 | 57.738 |
| Sb1 | 3d | 529.891 | 535.394 |

Its holes are made in a supercell of 56 atoms, in which a hole's images lie at least 10.1 Å away. The electron leaves the cell, whose charge a uniform background cancels.

The charge's images are screened by the electrons' permittivity, which r²SCAN gives, for independent particles and at zero frequency, as:

```
  frequency dependent      REAL DIELECTRIC FUNCTION (independent particle, no local field effects) density-density
     E(ev)        X           Y           Z
  ------------------------------------------------
    0.000000    6.389140    5.812332    5.424116
```

Only the diagonal is shown and used.

With it, Ewald's sum for a point charge in this supercell gives 0.297 eV, which the images have taken off the hole's energy and is added back.

A hole in S1's 2p shell, on a 2×2×2 mesh. The settings with the hole are below, and then the last cycles without it and with it.

```
ENCUT = 450
LREAL = Auto
NBANDS = 241
ISMEAR = 0
SIGMA = 0.03
METAGGA = R2SCAN
ICORELEVEL = 2
CLNT = 1
CLN = 2
CLL = 1
CLZ = 1
NELECT = 464.0

       N       E                     dE             d eps       ncg     rms          rms(c)
DAV:   8    -0.664749784742E+03   -0.75266E-04   -0.29985E-04  3272   0.671E-02    0.384E-02
DAV:   9    -0.664749813362E+03   -0.28620E-04   -0.60681E-05  2200   0.701E-02
   1 F= -.66474981E+03 E0= -.66474981E+03  d E =-.957280E-13
the core state eigenenergies are
   1-  1s  -2428.9250  2s   -213.0607  2p   -157.6687

       N       E                     dE             d eps       ncg     rms          rms(c)
DAV:  17    -0.725767656878E+03    0.12159E-03   -0.30042E-04  3496   0.111E-01    0.740E-02
DAV:  18    -0.725767613810E+03    0.43067E-04   -0.30541E-04  3464   0.787E-02
   1 F= -.72576761E+03 E0= -.72576761E+03  d E =-.175785E-11
```

VASP's list of core levels for the supercell without the hole has it at -157.6687 eV. So the hole adds (-725.768) − (-664.750) + (-157.669) + 0.297 = -218.389 eV to the level's depth.

A hole in Cl1's 2p shell, on a 2×2×2 mesh. The settings with the hole are below, and then the last cycles without it and with it.

```
ENCUT = 450
LREAL = Auto
NBANDS = 241
ISMEAR = 0
SIGMA = 0.03
METAGGA = R2SCAN
ICORELEVEL = 2
CLNT = 2
CLN = 2
CLL = 1
CLZ = 1
NELECT = 464.0

       N       E                     dE             d eps       ncg     rms          rms(c)
DAV:   8    -0.664744177955E+03   -0.74005E-04   -0.29957E-04  3280   0.668E-02    0.381E-02
DAV:   9    -0.664744205140E+03   -0.27185E-04   -0.58335E-05  2208   0.685E-02
   1 F= -.66474421E+03 E0= -.66474421E+03  d E =-.274524E-13
the core state eigenenergies are
   5-  1s  -2776.6356  2s   -254.6487  2p   -193.5400

       N       E                     dE             d eps       ncg     rms          rms(c)
DAV:  13    -0.751867333755E+03   -0.11460E-03   -0.21282E-03  4184   0.219E-01    0.132E-01
DAV:  14    -0.751867358397E+03   -0.24642E-04   -0.10261E-04  2592   0.777E-02
   1 F= -.75186736E+03 E0= -.75186736E+03  d E =-.223591E-24
```

VASP's list of core levels for the supercell without the hole has it at -193.5400 eV. So the hole adds (-751.867) − (-664.744) + (-193.540) + 0.297 = -280.366 eV to the level's depth.

A hole in Cl2's 2p shell, on a 2×2×2 mesh. The settings with the hole are below, and then the last cycles without it and with it.

```
ENCUT = 450
LREAL = Auto
NBANDS = 241
ISMEAR = 0
SIGMA = 0.03
METAGGA = R2SCAN
ICORELEVEL = 2
CLNT = 2
CLN = 2
CLL = 1
CLZ = 1
NELECT = 464.0

       N       E                     dE             d eps       ncg     rms          rms(c)
DAV:   8    -0.664744588088E+03   -0.75735E-04   -0.27880E-04  3240   0.656E-02    0.361E-02
DAV:   9    -0.664744618877E+03   -0.30789E-04   -0.57321E-05  2208   0.666E-02
   1 F= -.66474462E+03 E0= -.66474462E+03  d E =-.373919E-13
the core state eigenenergies are
   5-  1s  -2776.4555  2s   -254.4799  2p   -193.3702

       N       E                     dE             d eps       ncg     rms          rms(c)
DAV:  16    -0.752136060275E+03   -0.99337E-04   -0.10513E-03  4160   0.131E-01    0.979E-02
DAV:  17    -0.752136055648E+03    0.46277E-05   -0.17585E-05  2208   0.613E-02
   1 F= -.75213606E+03 E0= -.75213606E+03  d E =-.844586E-11
```

VASP's list of core levels for the supercell without the hole has it at -193.3702 eV. So the hole adds (-752.136) − (-664.745) + (-193.370) + 0.297 = -280.464 eV to the level's depth.

A hole in Zn1's 2p shell, on a 2×2×2 mesh. The settings with the hole are below, and then the last cycles without it and with it.

```
ENCUT = 450
LREAL = Auto
NBANDS = 241
ISMEAR = 0
SIGMA = 0.03
METAGGA = R2SCAN
ICORELEVEL = 2
CLNT = 3
CLN = 2
CLL = 1
CLZ = 1
NELECT = 464.0

       N       E                     dE             d eps       ncg     rms          rms(c)
DAV:   7    -0.664754496706E+03   -0.17980E-03   -0.12002E-03  5360   0.261E-01    0.441E-02
DAV:   8    -0.664754538898E+03   -0.42192E-04   -0.20001E-04  3064   0.820E-02
   1 F= -.66475454E+03 E0= -.66475454E+03  d E =-.185770E-17
the core state eigenenergies are
  17-  1s  -9583.3574  2s  -1173.4528  2p  -1020.3708  3s   -132.3106  3p    -85.7081

       N       E                     dE             d eps       ncg     rms          rms(c)
DAV:  12    -0.978134757321E+03   -0.11765E-04   -0.28684E-03  4848   0.228E-01    0.171E-01
DAV:  13    -0.978134705841E+03    0.51479E-04   -0.32872E-04  3808   0.147E-01
   1 F= -.97813471E+03 E0= -.97813471E+03  d E =-.356140E-11
```

VASP's list of core levels for the supercell without the hole has it at -1020.3708 eV. So the hole adds (-978.135) − (-664.755) + (-1020.371) + 0.297 = -1333.453 eV to the level's depth.

A hole in Zn2's 2p shell, on a 2×2×2 mesh. The settings with the hole are below, and then the last cycles without it and with it.

```
ENCUT = 450
LREAL = Auto
NBANDS = 241
ISMEAR = 0
SIGMA = 0.03
METAGGA = R2SCAN
ICORELEVEL = 2
CLNT = 3
CLN = 2
CLL = 1
CLZ = 1
NELECT = 464.0

       N       E                     dE             d eps       ncg     rms          rms(c)
DAV:   7    -0.664750354854E+03   -0.19392E-03   -0.12354E-03  5192   0.250E-01    0.432E-02
DAV:   8    -0.664750409292E+03   -0.54438E-04   -0.20307E-04  3040   0.927E-02
   1 F= -.66475041E+03 E0= -.66475041E+03  d E =-.110261E-17
the core state eigenenergies are
  17-  1s  -9583.0881  2s  -1173.2108  2p  -1020.1290  3s   -131.9629  3p    -85.3552

       N       E                     dE             d eps       ncg     rms          rms(c)
DAV:  16    -0.978798497201E+03    0.11831E-04   -0.60391E-04  4648   0.243E-01    0.363E-02
DAV:  17    -0.978798509895E+03   -0.12694E-04   -0.27238E-04  3160   0.174E-01
   1 F= -.97879851E+03 E0= -.97879851E+03  d E =-.352342E-11
```

VASP's list of core levels for the supercell without the hole has it at -1020.1290 eV. So the hole adds (-978.799) − (-664.750) + (-1020.129) + 0.297 = -1333.880 eV to the level's depth.

A hole in Zn3's 2p shell, on a 2×2×2 mesh. The settings with the hole are below, and then the last cycles without it and with it.

```
ENCUT = 450
LREAL = Auto
NBANDS = 241
ISMEAR = 0
SIGMA = 0.03
METAGGA = R2SCAN
ICORELEVEL = 2
CLNT = 3
CLN = 2
CLL = 1
CLZ = 1
NELECT = 464.0

       N       E                     dE             d eps       ncg     rms          rms(c)
DAV:   8    -0.664748967366E+03   -0.64123E-04   -0.24497E-04  3128   0.103E-01    0.311E-02
DAV:   9    -0.664748980131E+03   -0.12764E-04   -0.99096E-05  2436   0.824E-02
   1 F= -.66474898E+03 E0= -.66474898E+03  d E =-.485787E-16
the core state eigenenergies are
  17-  1s  -9583.0043  2s  -1173.1441  2p  -1020.0620  3s   -131.8419  3p    -85.2307

       N       E                     dE             d eps       ncg     rms          rms(c)
DAV:  19    -0.978947843608E+03    0.52200E-05   -0.78347E-04  4120   0.913E-02    0.122E-01
DAV:  20    -0.978947806880E+03    0.36728E-04   -0.33174E-05  2136   0.624E-02
   1 F= -.97894781E+03 E0= -.97894781E+03  d E =-.723960E-16
```

VASP's list of core levels for the supercell without the hole has it at -1020.0620 eV. So the hole adds (-978.948) − (-664.749) + (-1020.062) + 0.297 = -1333.963 eV to the level's depth.

A hole in Zn4's 2p shell, on a 2×2×2 mesh. The settings with the hole are below, and then the last cycles without it and with it.

```
ENCUT = 450
LREAL = Auto
NBANDS = 241
ISMEAR = 0
SIGMA = 0.03
METAGGA = R2SCAN
ICORELEVEL = 2
CLNT = 3
CLN = 2
CLL = 1
CLZ = 1
NELECT = 464.0

       N       E                     dE             d eps       ncg     rms          rms(c)
DAV:   7    -0.664751265741E+03   -0.19594E-03   -0.11857E-03  5556   0.258E-01    0.455E-02
DAV:   8    -0.664751307111E+03   -0.41369E-04   -0.17646E-04  2928   0.835E-02
   1 F= -.66475131E+03 E0= -.66475131E+03  d E =-.250869E-16
the core state eigenenergies are
  17-  1s  -9583.3577  2s  -1173.4778  2p  -1020.3957  3s   -132.2487  3p    -85.6411

       N       E                     dE             d eps       ncg     rms          rms(c)
DAV:  16    -0.978400292248E+03   -0.10728E-04   -0.70079E-04  4120   0.246E-01    0.554E-02
DAV:  17    -0.978400295697E+03   -0.34489E-05   -0.16211E-04  2656   0.161E-01
   1 F= -.97840030E+03 E0= -.97840030E+03  d E =-.287471E-20
```

VASP's list of core levels for the supercell without the hole has it at -1020.3957 eV. So the hole adds (-978.400) − (-664.751) + (-1020.396) + 0.297 = -1333.747 eV to the level's depth.

A hole in Zn5's 2p shell, on a 2×2×2 mesh. The settings with the hole are below, and then the last cycles without it and with it.

```
ENCUT = 450
LREAL = Auto
NBANDS = 241
ISMEAR = 0
SIGMA = 0.03
METAGGA = R2SCAN
ICORELEVEL = 2
CLNT = 3
CLN = 2
CLL = 1
CLZ = 1
NELECT = 464.0

       N       E                     dE             d eps       ncg     rms          rms(c)
DAV:   7    -0.664750579546E+03   -0.21152E-03   -0.12915E-03  5232   0.220E-01    0.443E-02
DAV:   8    -0.664750615915E+03   -0.36368E-04   -0.21093E-04  3136   0.103E-01
   1 F= -.66475062E+03 E0= -.66475062E+03  d E =-.966721E-17
the core state eigenenergies are
  17-  1s  -9583.3149  2s  -1173.4367  2p  -1020.3546  3s   -132.2009  3p    -85.5933

       N       E                     dE             d eps       ncg     rms          rms(c)
DAV:  15    -0.978444629428E+03    0.17233E-04   -0.86093E-04  4792   0.124E-01    0.672E-02
DAV:  16    -0.978444619603E+03    0.98252E-05   -0.24783E-04  3368   0.877E-02
   1 F= -.97844462E+03 E0= -.97844462E+03  d E =-.181305E-14
```

VASP's list of core levels for the supercell without the hole has it at -1020.3546 eV. So the hole adds (-978.445) − (-664.751) + (-1020.355) + 0.297 = -1333.751 eV to the level's depth.

A hole in Se1's 3d shell, on a 2×2×2 mesh. The settings with the hole are below, and then the last cycles without it and with it.

```
ENCUT = 450
LREAL = Auto
NBANDS = 241
ISMEAR = 0
SIGMA = 0.03
METAGGA = R2SCAN
ICORELEVEL = 2
CLNT = 4
CLN = 3
CLL = 2
CLZ = 1
NELECT = 464.0

       N       E                     dE             d eps       ncg     rms          rms(c)
DAV:   8    -0.664755367546E+03   -0.73648E-04   -0.30547E-04  3280   0.680E-02    0.384E-02
DAV:   9    -0.664755395559E+03   -0.28013E-04   -0.56968E-05  2176   0.703E-02
   1 F= -.66475540E+03 E0= -.66475540E+03  d E =-.287116E-13
the core state eigenenergies are
  37-  1s -12570.0380  2s  -1624.0692  2p  -1431.9667  3s   -216.0840  3p   -154.7729
       3d    -53.0284

       N       E                     dE             d eps       ncg     rms          rms(c)
DAV:  17    -0.712805263366E+03   -0.65405E-04   -0.79531E-04  3880   0.880E-02    0.889E-02
DAV:  18    -0.712805231103E+03    0.32264E-04   -0.10627E-04  2392   0.992E-02
   1 F= -.71280523E+03 E0= -.71280523E+03  d E =-.282093E-16
```

VASP's list of core levels for the supercell without the hole has it at -53.0284 eV. So the hole adds (-712.805) − (-664.755) + (-53.028) + 0.297 = -100.781 eV to the level's depth.

A hole in Se2's 3d shell, on a 2×2×2 mesh. The settings with the hole are below, and then the last cycles without it and with it.

```
ENCUT = 450
LREAL = Auto
NBANDS = 241
ISMEAR = 0
SIGMA = 0.03
METAGGA = R2SCAN
ICORELEVEL = 2
CLNT = 4
CLN = 3
CLL = 2
CLZ = 1
NELECT = 464.0

       N       E                     dE             d eps       ncg     rms          rms(c)
DAV:   8    -0.664755885288E+03   -0.72590E-04   -0.30038E-04  3280   0.680E-02    0.381E-02
DAV:   9    -0.664755913684E+03   -0.28396E-04   -0.57180E-05  2184   0.698E-02
   1 F= -.66475591E+03 E0= -.66475591E+03  d E =-.369026E-13
the core state eigenenergies are
  37-  1s -12570.1850  2s  -1624.2128  2p  -1432.1108  3s   -216.2277  3p   -154.9171
       3d    -53.1730

       N       E                     dE             d eps       ncg     rms          rms(c)
DAV:  17    -0.712660065811E+03   -0.15478E-03   -0.17158E-03  4112   0.125E-01    0.673E-02
DAV:  18    -0.712660027723E+03    0.38088E-04   -0.12145E-04  2672   0.606E-02
   1 F= -.71266003E+03 E0= -.71266003E+03  d E =-.248470E-18
```

VASP's list of core levels for the supercell without the hole has it at -53.1730 eV. So the hole adds (-712.660) − (-664.756) + (-53.173) + 0.297 = -100.780 eV to the level's depth.

A hole in Se3's 3d shell, on a 2×2×2 mesh. The settings with the hole are below, and then the last cycles without it and with it.

```
ENCUT = 450
LREAL = Auto
NBANDS = 241
ISMEAR = 0
SIGMA = 0.03
METAGGA = R2SCAN
ICORELEVEL = 2
CLNT = 4
CLN = 3
CLL = 2
CLZ = 1
NELECT = 464.0

       N       E                     dE             d eps       ncg     rms          rms(c)
DAV:   8    -0.664755349651E+03   -0.72351E-04   -0.27823E-04  3240   0.666E-02    0.372E-02
DAV:   9    -0.664755378485E+03   -0.28834E-04   -0.55769E-05  2208   0.681E-02
   1 F= -.66475538E+03 E0= -.66475538E+03  d E =-.369706E-13
the core state eigenenergies are
  37-  1s -12570.4883  2s  -1624.5253  2p  -1432.4218  3s   -216.5526  3p   -155.2417
       3d    -53.4984

       N       E                     dE             d eps       ncg     rms          rms(c)
DAV:  16    -0.712145069803E+03    0.74369E-04   -0.28572E-04  3752   0.975E-02    0.569E-02
DAV:  17    -0.712145074552E+03   -0.47486E-05   -0.46807E-04  4416   0.763E-02
   1 F= -.71214507E+03 E0= -.71214507E+03  d E =-.795460E-12
```

VASP's list of core levels for the supercell without the hole has it at -53.4984 eV. So the hole adds (-712.145) − (-664.755) + (-53.498) + 0.297 = -100.591 eV to the level's depth.

A hole in Se4's 3d shell, on a 2×2×2 mesh. The settings with the hole are below, and then the last cycles without it and with it.

```
ENCUT = 450
LREAL = Auto
NBANDS = 241
ISMEAR = 0
SIGMA = 0.03
METAGGA = R2SCAN
ICORELEVEL = 2
CLNT = 4
CLN = 3
CLL = 2
CLZ = 1
NELECT = 464.0

       N       E                     dE             d eps       ncg     rms          rms(c)
DAV:   8    -0.664755730900E+03   -0.72817E-04   -0.29938E-04  3272   0.681E-02    0.383E-02
DAV:   9    -0.664755759688E+03   -0.28788E-04   -0.58063E-05  2184   0.703E-02
   1 F= -.66475576E+03 E0= -.66475576E+03  d E =-.437559E-13
the core state eigenenergies are
  37-  1s -12570.7566  2s  -1624.7803  2p  -1432.6790  3s   -216.7874  3p   -155.4768
       3d    -53.7316

       N       E                     dE             d eps       ncg     rms          rms(c)
DAV:  17    -0.712318887189E+03   -0.36453E-04   -0.60247E-04  3896   0.108E-01    0.555E-02
DAV:  18    -0.712318874728E+03    0.12460E-04   -0.49980E-05  2080   0.351E-02
   1 F= -.71231887E+03 E0= -.71231887E+03  d E =-.318482E-11
```

VASP's list of core levels for the supercell without the hole has it at -53.7316 eV. So the hole adds (-712.319) − (-664.756) + (-53.732) + 0.297 = -100.997 eV to the level's depth.

A hole in Sb1's 3d shell, on a 2×2×2 mesh. The settings with the hole are below, and then the last cycles without it and with it.

```
ENCUT = 450
LREAL = Auto
NBANDS = 246
ISMEAR = 0
SIGMA = 0.03
NELECT = 474.0
METAGGA = R2SCAN
ICORELEVEL = 2
CLNT = 5
CLN = 3
CLL = 2
CLZ = 1

       N       E                     dE             d eps       ncg     rms          rms(c)
DAV:   8    -0.664779144809E+03   -0.64115E-04   -0.45584E-04  4096   0.816E-02    0.448E-02
DAV:   9    -0.664779133816E+03    0.10994E-04   -0.71978E-05  2512   0.782E-02
   1 F= -.66477913E+03 E0= -.66477913E+03  d E =-.166170E-12
the core state eigenenergies are
  53-  1s -30413.7376  2s  -4649.1735  2p  -4179.4953  3s   -918.0721  3p   -763.7616
       3d   -528.4137  4s   -151.0823  4p   -103.3282

       N       E                     dE             d eps       ncg     rms          rms(c)
DAV:  16    -0.943876185446E+03   -0.36718E-04   -0.80996E-04  4280   0.134E-01    0.106E-01
DAV:  17    -0.943876175935E+03    0.95107E-05   -0.64665E-05  2120   0.619E-02
   1 F= -.94387618E+03 E0= -.94387618E+03  d E =-.242980E-29
```

VASP's list of core levels for the supercell without the hole has it at -528.4137 eV. So the hole adds (-943.876) − (-664.779) + (-528.414) + 0.297 = -807.213 eV to the level's depth.

| Site | Depth (eV) | Hole taken from | What it adds (eV) | Sum (eV) |
| --- | --- | --- | --- | --- |
| S1 | 159.193 | S1 | -218.389 | -59.196 |
| Cl1 | 195.056 | Cl1 | -280.366 | -85.309 |
| Cl2 | 194.885 | Cl2 | -280.464 | -85.579 |
| Cl3 | 194.994 | Cl1 | -280.366 | -85.371 |
| Zn1 | 1021.890 | Zn1 | -1333.453 | -311.563 |
| Zn2 | 1021.643 | Zn2 | -1333.880 | -312.237 |
| Zn3 | 1021.568 | Zn3 | -1333.963 | -312.396 |
| Zn4 | 1021.912 | Zn4 | -1333.747 | -311.836 |
| Zn5 | 1021.870 | Zn5 | -1333.751 | -311.881 |
| Se1 | 54.545 | Se1 | -100.781 | -46.236 |
| Se2 | 54.689 | Se2 | -100.780 | -46.090 |
| Se3 | 55.021 | Se3 | -100.591 | -45.570 |
| Se4 | 55.251 | Se4 | -100.997 | -45.746 |
| Sb1 | 529.891 | Sb1 | -807.213 | -277.323 |

### Zn5SbSe4SCl3, polymorph F3, ordering F3-2

Within 0.02 Å its space group is P1, and its cell of 28 atoms has these vectors in Å, which fix x, y and z: a₁ = (7.4917, 0.0097, 0.0142); a₂ = (3.4288, 6.6644, 0.0149); a₃ = (0.7713, 0.4696, 13.8419). Each atom's number in VASP's tables for this cell (a supercell has its own), its site and its fractional coordinates are:

(This output is printed above, under “Field gradients at the nuclei of Zn5SbSe4SCl3, polymorph F3”.)

(This table is printed above, under “NMR shieldings of Zn5SbSe4SCl3, polymorph F3”.)

The ground state in r²SCAN, on a 4×4×2 mesh, where the highest filled level is at 1.9645 and the lowest empty one at 3.9115 eV. Its core levels, by atom, are:

```
       N       E                     dE             d eps       ncg     rms          rms(c)
DAV:  12    -0.332424894487E+03   -0.20054E-05   -0.43451E-06  4400   0.468E-02
   1 F= -.33242489E+03 E0= -.33242489E+03  d E =-.470164E-16

the core state eigenenergies are
   1-  1s  -2428.4971  2s   -212.6275  2p   -157.2358
   2-  1s  -2428.4842  2s   -212.6005  2p   -157.2100
   3-  1s  -2776.1695  2s   -254.1801  2p   -193.0716
   4-  1s  -2776.0246  2s   -254.0482  2p   -192.9385
   5-  1s  -2776.1368  2s   -254.1419  2p   -193.0338
   6-  1s  -2776.1838  2s   -254.1950  2p   -193.0864
   7-  1s  -2775.9922  2s   -254.0183  2p   -192.9084
   8-  1s  -2776.0997  2s   -254.1085  2p   -193.0001
   9-  1s  -9582.8892  2s  -1172.9928  2p  -1019.9088  3s   -131.8891  3p    -85.2875
  10-  1s  -9582.6295  2s  -1172.7623  2p  -1019.6783  3s   -131.5541  3p    -84.9473
  11-  1s  -9582.5377  2s  -1172.6846  2p  -1019.6005  3s   -131.4232  3p    -84.8131
  12-  1s  -9582.9071  2s  -1173.0354  2p  -1019.9512  3s   -131.8472  3p    -85.2407
  13-  1s  -9582.9215  2s  -1173.0420  2p  -1019.9583  3s   -131.8588  3p    -85.2526
  14-  1s  -9582.8861  2s  -1172.9879  2p  -1019.9042  3s   -131.8819  3p    -85.2806
  15-  1s  -9582.6497  2s  -1172.7781  2p  -1019.6942  3s   -131.5770  3p    -84.9703
  16-  1s  -9582.5425  2s  -1172.6898  2p  -1019.6057  3s   -131.4280  3p    -84.8179
  17-  1s  -9582.8473  2s  -1172.9847  2p  -1019.9000  3s   -131.7854  3p    -85.1786
  18-  1s  -9582.8633  2s  -1172.9940  2p  -1019.9097  3s   -131.7999  3p    -85.1935
  19-  1s -12569.5790  2s  -1623.6110  2p  -1431.5084  3s   -215.6271  3p   -154.3161
       3d    -52.5718
  20-  1s -12569.7284  2s  -1623.7558  2p  -1431.6539  3s   -215.7696  3p   -154.4590
       3d    -52.7148
  21-  1s -12570.0560  2s  -1624.0937  2p  -1431.9901  3s   -216.1226  3p   -154.8118
       3d    -53.0686
  22-  1s -12570.3032  2s  -1624.3265  2p  -1432.2253  3s   -216.3334  3p   -155.0227
       3d    -53.2774
  23-  1s -12569.5911  2s  -1623.6227  2p  -1431.5201  3s   -215.6379  3p   -154.3268
       3d    -52.5825
  24-  1s -12570.0615  2s  -1624.1047  2p  -1432.0003  3s   -216.1439  3p   -154.8335
       3d    -53.0915
  25-  1s -12569.7428  2s  -1623.7700  2p  -1431.6681  3s   -215.7837  3p   -154.4731
       3d    -52.7289
  26-  1s -12570.3160  2s  -1624.3393  2p  -1432.2380  3s   -216.3456  3p   -155.0349
       3d    -53.2896
  27-  1s -30413.2430  2s  -4648.6784  2p  -4179.0003  3s   -917.5756  3p   -763.2651
       3d   -527.9174  4s   -150.5839  4p   -102.8297
  28-  1s -30413.2391  2s  -4648.6753  2p  -4178.9972  3s   -917.5732  3p   -763.2626
       3d   -527.9149  4s   -150.5823  4p   -102.8281
```

The ground state in LAK, on a 4×4×2 mesh, where the highest filled level is at 2.1382 and the lowest empty one at 4.3340 eV. Its core levels, by atom, are:

```
       N       E                     dE             d eps       ncg     rms          rms(c)
DAV:  12     0.296892981323E+03   -0.28457E-05   -0.66063E-06  4488   0.552E-02
   1 F= 0.29689298E+03 E0= 0.29689298E+03  d E =-.166241E-17

the core state eigenenergies are
   1-  1s  -2432.5363  2s   -214.9770  2p   -159.3577
   2-  1s  -2432.5112  2s   -214.9391  2p   -159.3206
   3-  1s  -2780.9070  2s   -256.7634  2p   -195.5046
   4-  1s  -2780.7709  2s   -256.6450  2p   -195.3848
   5-  1s  -2780.8886  2s   -256.7387  2p   -195.4803
   6-  1s  -2780.9218  2s   -256.7789  2p   -195.5199
   7-  1s  -2780.7367  2s   -256.6135  2p   -195.3530
   8-  1s  -2780.8482  2s   -256.7026  2p   -195.4438
   9-  1s  -9594.5396  2s  -1178.4571  2p  -1026.0913  3s   -134.4338  3p    -87.4649
  10-  1s  -9594.2327  2s  -1178.1808  2p  -1025.8156  3s   -134.0699  3p    -87.0969
  11-  1s  -9594.1198  2s  -1178.0814  2p  -1025.7164  3s   -133.9313  3p    -86.9556
  12-  1s  -9594.5298  2s  -1178.4718  2p  -1026.1062  3s   -134.3838  3p    -87.4110
  13-  1s  -9594.5485  2s  -1178.4826  2p  -1026.1176  3s   -134.3922  3p    -87.4194
  14-  1s  -9594.5437  2s  -1178.4602  2p  -1026.0947  3s   -134.4303  3p    -87.4615
  15-  1s  -9594.2542  2s  -1178.1970  2p  -1025.8320  3s   -134.0912  3p    -87.1182
  16-  1s  -9594.1237  2s  -1178.0858  2p  -1025.7207  3s   -133.9355  3p    -86.9598
  17-  1s  -9594.4639  2s  -1178.4157  2p  -1026.0497  3s   -134.3213  3p    -87.3484
  18-  1s  -9594.4811  2s  -1178.4262  2p  -1026.0607  3s   -134.3314  3p    -87.3586
  19-  1s -12583.7082  2s  -1630.7183  2p  -1439.4364  3s   -218.9410  3p   -157.3299
       3d    -54.8223
  20-  1s -12583.8696  2s  -1630.8751  2p  -1439.5937  3s   -219.0972  3p   -157.4874
       3d    -54.9806
  21-  1s -12584.2396  2s  -1631.2533  2p  -1439.9707  3s   -219.4851  3p   -157.8738
       3d    -55.3656
  22-  1s -12584.4899  2s  -1631.4930  2p  -1440.2120  3s   -219.7116  3p   -158.1022
       3d    -55.5950
  23-  1s -12583.7213  2s  -1630.7310  2p  -1439.4491  3s   -218.9528  3p   -157.3417
       3d    -54.8339
  24-  1s -12584.2576  2s  -1631.2760  2p  -1439.9928  3s   -219.5171  3p   -157.9060
       3d    -55.3988
  25-  1s -12583.8844  2s  -1630.8896  2p  -1439.6082  3s   -219.1114  3p   -157.5016
       3d    -54.9949
  26-  1s -12584.5031  2s  -1631.5061  2p  -1440.2250  3s   -219.7240  3p   -158.1146
       3d    -55.6073
  27-  1s -30435.7977  2s  -4661.0366  2p  -4192.4871  3s   -922.2519  3p   -768.0631
       3d   -533.2529  4s   -152.6524  4p   -104.8038
  28-  1s -30435.7910  2s  -4661.0310  2p  -4192.4814  3s   -922.2473  3p   -768.0585
       3d   -533.2483  4s   -152.6497  4p   -104.8011
```

A level's depth is the highest filled level less its own energy:

| Site | Shell | Depth in r²SCAN (eV) | Depth in LAK (eV) |
| --- | --- | --- | --- |
| S1 | 2p | 159.200 | 161.496 |
| S2 | 2p | 159.174 | 161.459 |
| Cl1 | 2p | 195.036 | 197.643 |
| Cl2 | 2p | 194.903 | 197.523 |
| Cl3 | 2p | 194.998 | 197.619 |
| Cl4 | 2p | 195.051 | 197.658 |
| Cl5 | 2p | 194.873 | 197.491 |
| Cl6 | 2p | 194.965 | 197.582 |
| Zn1 | 2p | 1021.873 | 1028.230 |
| Zn2 | 2p | 1021.643 | 1027.954 |
| Zn3 | 2p | 1021.565 | 1027.855 |
| Zn4 | 2p | 1021.916 | 1028.244 |
| Zn5 | 2p | 1021.923 | 1028.256 |
| Zn6 | 2p | 1021.869 | 1028.233 |
| Zn7 | 2p | 1021.659 | 1027.970 |
| Zn8 | 2p | 1021.570 | 1027.859 |
| Zn9 | 2p | 1021.865 | 1028.188 |
| Zn10 | 2p | 1021.874 | 1028.199 |
| Se1 | 3d | 54.536 | 56.960 |
| Se2 | 3d | 54.679 | 57.119 |
| Se3 | 3d | 55.033 | 57.504 |
| Se4 | 3d | 55.242 | 57.733 |
| Se5 | 3d | 54.547 | 56.972 |
| Se6 | 3d | 55.056 | 57.537 |
| Se7 | 3d | 54.693 | 57.133 |
| Se8 | 3d | 55.254 | 57.745 |
| Sb1 | 3d | 529.882 | 535.391 |
| Sb2 | 3d | 529.879 | 535.386 |

Its holes are made in a supercell of 84 atoms, in which a hole's images lie at least 12.8 Å away. The electron leaves the cell, whose charge a uniform background cancels.

The charge's images are screened by the electrons' permittivity, which r²SCAN gives, for independent particles and at zero frequency, as:

```
  frequency dependent      REAL DIELECTRIC FUNCTION (independent particle, no local field effects) density-density
     E(ev)        X           Y           Z
  ------------------------------------------------
    0.000000    5.944419    6.172263    5.393196
```

Only the diagonal is shown and used.

With it, Ewald's sum for a point charge in this supercell gives 0.275 eV, which the images have taken off the hole's energy and is added back.

A hole in S2's 2p shell, on a 2×2×2 mesh. The settings with the hole are below, and then the last cycles without it and with it.

```
ENCUT = 450
LREAL = Auto
NBANDS = 361
ISMEAR = 0
SIGMA = 0.03
METAGGA = R2SCAN
ICORELEVEL = 2
CLNT = 1
CLN = 2
CLL = 1
CLZ = 1
NELECT = 696.0

       N       E                     dE             d eps       ncg     rms          rms(c)
DAV:   8    -0.997030288145E+03   -0.97096E-04   -0.37903E-04  4592   0.986E-02    0.396E-02
DAV:   9    -0.997030353662E+03   -0.65517E-04   -0.13457E-04  3192   0.639E-02
   1 F= -.99703035E+03 E0= -.99703035E+03  d E =-.384252E-17
the core state eigenenergies are
   1-  1s  -2428.9675  2s   -213.0854  2p   -157.6948

       N       E                     dE             d eps       ncg     rms          rms(c)
DAV:  15    -0.105806218467E+04    0.89886E-04   -0.14417E-04  3744   0.424E-02    0.104E-01
DAV:  16    -0.105806212589E+04    0.58781E-04   -0.49571E-04  5760   0.830E-02
   1 F= -.10580621E+04 E0= -.10580621E+04  d E =-.735133E-15
```

VASP's list of core levels for the supercell without the hole has it at -157.6948 eV. So the hole adds (-1058.062) − (-997.030) + (-157.695) + 0.275 = -218.452 eV to the level's depth.

A hole in Cl4's 2p shell, on a 2×2×2 mesh. The settings with the hole are below, and then the last cycles without it and with it.

```
ENCUT = 450
LREAL = Auto
NBANDS = 361
ISMEAR = 0
SIGMA = 0.03
METAGGA = R2SCAN
ICORELEVEL = 2
CLNT = 2
CLN = 2
CLL = 1
CLZ = 1
NELECT = 696.0

       N       E                     dE             d eps       ncg     rms          rms(c)
DAV:   8    -0.997023549111E+03   -0.10319E-03   -0.38706E-04  4584   0.968E-02    0.396E-02
DAV:   9    -0.997023616672E+03   -0.67562E-04   -0.14299E-04  3240   0.652E-02
   1 F= -.99702362E+03 E0= -.99702362E+03  d E =-.610965E-17
the core state eigenenergies are
   7-  1s  -2776.6712  2s   -254.6833  2p   -193.5747

       N       E                     dE             d eps       ncg     rms          rms(c)
DAV:  13    -0.108407038868E+04   -0.45152E-03   -0.40486E-03  6096   0.190E-01    0.129E-01
DAV:  14    -0.108407043672E+04   -0.48036E-04   -0.17479E-04  3800   0.622E-02
   1 F= -.10840704E+04 E0= -.10840704E+04  d E =-.153745E-21
```

VASP's list of core levels for the supercell without the hole has it at -193.5747 eV. So the hole adds (-1084.070) − (-997.024) + (-193.575) + 0.275 = -280.347 eV to the level's depth.

A hole in Cl5's 2p shell, on a 2×2×2 mesh. The settings with the hole are below, and then the last cycles without it and with it.

```
ENCUT = 450
LREAL = Auto
NBANDS = 361
ISMEAR = 0
SIGMA = 0.03
METAGGA = R2SCAN
ICORELEVEL = 2
CLNT = 2
CLN = 2
CLL = 1
CLZ = 1
NELECT = 696.0

       N       E                     dE             d eps       ncg     rms          rms(c)
DAV:   8    -0.997023980409E+03   -0.10585E-03   -0.39004E-04  4616   0.918E-02    0.397E-02
DAV:   9    -0.997024047173E+03   -0.66764E-04   -0.13570E-04  3176   0.688E-02
   1 F= -.99702405E+03 E0= -.99702405E+03  d E =-.575260E-17
the core state eigenenergies are
   7-  1s  -2776.4794  2s   -254.5058  2p   -193.3959

       N       E                     dE             d eps       ncg     rms          rms(c)
DAV:  13    -0.108435138740E+04   -0.10625E-02   -0.10497E-02  6208   0.210E-01    0.204E-01
DAV:  14    -0.108435131910E+04    0.68302E-04   -0.54854E-04  5496   0.107E-01
   1 F= -.10843513E+04 E0= -.10843513E+04  d E =-.362106E-13
```

VASP's list of core levels for the supercell without the hole has it at -193.3959 eV. So the hole adds (-1084.351) − (-997.024) + (-193.396) + 0.275 = -280.449 eV to the level's depth.

A hole in Zn1's 2p shell, on a 2×2×2 mesh. The settings with the hole are below, and then the last cycles without it and with it.

```
ENCUT = 450
LREAL = Auto
NBANDS = 361
ISMEAR = 0
SIGMA = 0.03
METAGGA = R2SCAN
ICORELEVEL = 2
CLNT = 3
CLN = 2
CLL = 1
CLZ = 1
NELECT = 696.0

       N       E                     dE             d eps       ncg     rms          rms(c)
DAV:   8    -0.997034198275E+03   -0.94481E-04   -0.60915E-04  5792   0.956E-02    0.408E-02
DAV:   9    -0.997034201406E+03   -0.31309E-05   -0.12607E-04  3256   0.915E-02
   1 F= -.99703420E+03 E0= -.99703420E+03  d E =-.279518E-14
the core state eigenenergies are
  25-  1s  -9583.3937  2s  -1173.4894  2p  -1020.4074  3s   -132.3468  3p    -85.7442

       N       E                     dE             d eps       ncg     rms          rms(c)
DAV:  12    -0.131033490105E+04   -0.47630E-05   -0.68869E-03  6760   0.346E-01    0.255E-01
DAV:  13    -0.131033493801E+04   -0.36958E-04   -0.70613E-04  5880   0.781E-02
   1 F= -.13103349E+04 E0= -.13103349E+04  d E =-.490519E-12
```

VASP's list of core levels for the supercell without the hole has it at -1020.4074 eV. So the hole adds (-1310.335) − (-997.034) + (-1020.407) + 0.275 = -1333.434 eV to the level's depth.

A hole in Zn2's 2p shell, on a 2×2×2 mesh. The settings with the hole are below, and then the last cycles without it and with it.

```
ENCUT = 450
LREAL = Auto
NBANDS = 361
ISMEAR = 0
SIGMA = 0.03
METAGGA = R2SCAN
ICORELEVEL = 2
CLNT = 3
CLN = 2
CLL = 1
CLZ = 1
NELECT = 696.0

       N       E                     dE             d eps       ncg     rms          rms(c)
DAV:   8    -0.997029846340E+03   -0.10050E-03   -0.59900E-04  5984   0.116E-01    0.430E-02
DAV:   9    -0.997029849461E+03   -0.31206E-05   -0.18624E-04  3576   0.939E-02
   1 F= -.99702985E+03 E0= -.99702985E+03  d E =-.171525E-15
the core state eigenenergies are
  25-  1s  -9583.1387  2s  -1173.2631  2p  -1020.1811  3s   -132.0149  3p    -85.4071

       N       E                     dE             d eps       ncg     rms          rms(c)
DAV:  22    -0.131099301546E+04    0.91012E-04   -0.11035E-04  3344   0.117E-01    0.164E-01
DAV:  23    -0.131099296562E+04    0.49837E-04   -0.75990E-05  3232   0.866E-02
   1 F= -.13109930E+04 E0= -.13109930E+04  d E =-.882237E-16
```

VASP's list of core levels for the supercell without the hole has it at -1020.1811 eV. So the hole adds (-1310.993) − (-997.030) + (-1020.181) + 0.275 = -1333.870 eV to the level's depth.

A hole in Zn3's 2p shell, on a 2×2×2 mesh. The settings with the hole are below, and then the last cycles without it and with it.

```
ENCUT = 450
LREAL = Auto
NBANDS = 361
ISMEAR = 0
SIGMA = 0.03
METAGGA = R2SCAN
ICORELEVEL = 2
CLNT = 3
CLN = 2
CLL = 1
CLZ = 1
NELECT = 696.0

       N       E                     dE             d eps       ncg     rms          rms(c)
DAV:   8    -0.997028799493E+03   -0.12024E-03   -0.74255E-04  5344   0.120E-01    0.405E-02
DAV:   9    -0.997028788952E+03    0.10541E-04   -0.23510E-04  3896   0.914E-02
   1 F= -.99702879E+03 E0= -.99702879E+03  d E =-.866327E-13
the core state eigenenergies are
  25-  1s  -9583.0536  2s  -1173.1923  2p  -1020.1102  3s   -131.8923  3p    -85.2812

       N       E                     dE             d eps       ncg     rms          rms(c)
DAV:  11    -0.131117537502E+04    0.38734E-04   -0.20901E-03  7336   0.138E-01    0.481E-01
DAV:  12    -0.131117538004E+04   -0.50200E-05   -0.16098E-04  3920   0.538E-02
   1 F= -.13111754E+04 E0= -.13111754E+04  d E =-.322511E-15
```

VASP's list of core levels for the supercell without the hole has it at -1020.1102 eV. So the hole adds (-1311.175) − (-997.029) + (-1020.110) + 0.275 = -1333.982 eV to the level's depth.

A hole in Zn5's 2p shell, on a 2×2×2 mesh. The settings with the hole are below, and then the last cycles without it and with it.

```
ENCUT = 450
LREAL = Auto
NBANDS = 361
ISMEAR = 0
SIGMA = 0.03
METAGGA = R2SCAN
ICORELEVEL = 2
CLNT = 3
CLN = 2
CLL = 1
CLZ = 1
NELECT = 696.0

       N       E                     dE             d eps       ncg     rms          rms(c)
DAV:   8    -0.997030792230E+03   -0.10206E-03   -0.63803E-04  5432   0.891E-02    0.392E-02
DAV:   9    -0.997030792190E+03    0.39596E-07   -0.11879E-04  3288   0.934E-02
   1 F= -.99703079E+03 E0= -.99703079E+03  d E =-.171187E-19
the core state eigenenergies are
  25-  1s  -9583.4269  2s  -1173.5394  2p  -1020.4577  3s   -132.3178  3p    -85.7107

       N       E                     dE             d eps       ncg     rms          rms(c)
DAV:  15    -0.131055204088E+04    0.23379E-04   -0.12018E-03  7124   0.176E-01    0.558E-02
DAV:  16    -0.131055204265E+04   -0.17708E-05   -0.57181E-04  5248   0.188E-01
   1 F= -.13105520E+04 E0= -.13105520E+04  d E =-.488290E-18
```

VASP's list of core levels for the supercell without the hole has it at -1020.4577 eV. So the hole adds (-1310.552) − (-997.031) + (-1020.458) + 0.275 = -1333.704 eV to the level's depth.

A hole in Zn6's 2p shell, on a 2×2×2 mesh. The settings with the hole are below, and then the last cycles without it and with it.

```
ENCUT = 450
LREAL = Auto
NBANDS = 361
ISMEAR = 0
SIGMA = 0.03
METAGGA = R2SCAN
ICORELEVEL = 2
CLNT = 3
CLN = 2
CLL = 1
CLZ = 1
NELECT = 696.0

       N       E                     dE             d eps       ncg     rms          rms(c)
DAV:   8    -0.997033531280E+03   -0.12877E-03   -0.61754E-04  5872   0.112E-01    0.427E-02
DAV:   9    -0.997033552248E+03   -0.20967E-04   -0.17298E-04  3492   0.101E-01
   1 F= -.99703355E+03 E0= -.99703355E+03  d E =-.256162E-19
the core state eigenenergies are
  25-  1s  -9583.3911  2s  -1173.4850  2p  -1020.4033  3s   -132.3394  3p    -85.7370

       N       E                     dE             d eps       ncg     rms          rms(c)
DAV:  12    -0.131034800579E+04   -0.13026E-04   -0.49233E-03  7192   0.294E-01    0.241E-01
DAV:  13    -0.131034805317E+04   -0.47388E-04   -0.49379E-04  5016   0.734E-02
   1 F= -.13103481E+04 E0= -.13103481E+04  d E =-.602557E-16
```

VASP's list of core levels for the supercell without the hole has it at -1020.4033 eV. So the hole adds (-1310.348) − (-997.034) + (-1020.403) + 0.275 = -1333.443 eV to the level's depth.

A hole in Zn7's 2p shell, on a 2×2×2 mesh. The settings with the hole are below, and then the last cycles without it and with it.

```
ENCUT = 450
LREAL = Auto
NBANDS = 361
ISMEAR = 0
SIGMA = 0.03
METAGGA = R2SCAN
ICORELEVEL = 2
CLNT = 3
CLN = 2
CLL = 1
CLZ = 1
NELECT = 696.0

       N       E                     dE             d eps       ncg     rms          rms(c)
DAV:   8    -0.997030402429E+03   -0.10073E-03   -0.55060E-04  5632   0.108E-01    0.402E-02
DAV:   9    -0.997030410340E+03   -0.79109E-05   -0.17034E-04  3364   0.955E-02
   1 F= -.99703041E+03 E0= -.99703041E+03  d E =-.194345E-12
the core state eigenenergies are
  25-  1s  -9583.1588  2s  -1173.2790  2p  -1020.1972  3s   -132.0382  3p    -85.4304

       N       E                     dE             d eps       ncg     rms          rms(c)
DAV:  20    -0.131095669284E+04    0.13388E-04   -0.89130E-04  7512   0.260E-01    0.115E-01
DAV:  21    -0.131095668657E+04    0.62716E-05   -0.77991E-04  7248   0.159E-01
   1 F= -.13109567E+04 E0= -.13109567E+04  d E =-.154217E-11
```

VASP's list of core levels for the supercell without the hole has it at -1020.1972 eV. So the hole adds (-1310.957) − (-997.030) + (-1020.197) + 0.275 = -1333.849 eV to the level's depth.

A hole in Se1's 3d shell, on a 2×2×2 mesh. The settings with the hole are below, and then the last cycles without it and with it.

```
ENCUT = 450
LREAL = Auto
NBANDS = 361
ISMEAR = 0
SIGMA = 0.03
METAGGA = R2SCAN
ICORELEVEL = 2
CLNT = 4
CLN = 3
CLL = 2
CLZ = 1
NELECT = 696.0

       N       E                     dE             d eps       ncg     rms          rms(c)
DAV:   8    -0.997035297541E+03   -0.98210E-04   -0.39002E-04  4616   0.101E-01    0.396E-02
DAV:   9    -0.997035364043E+03   -0.66502E-04   -0.14013E-04  3192   0.642E-02
   1 F= -.99703536E+03 E0= -.99703536E+03  d E =-.533999E-17
the core state eigenenergies are
  55-  1s -12570.0681  2s  -1624.0992  2p  -1431.9967  3s   -216.1137  3p   -154.8027
       3d    -53.0582

       N       E                     dE             d eps       ncg     rms          rms(c)
DAV:  14    -0.104502724679E+04    0.17427E-03   -0.39337E-03  6384   0.207E-01    0.300E-01
DAV:  15    -0.104502727886E+04   -0.32070E-04   -0.71254E-04  5192   0.863E-02
   1 F= -.10450273E+04 E0= -.10450273E+04  d E =-.134279E-18
```

VASP's list of core levels for the supercell without the hole has it at -53.0582 eV. So the hole adds (-1045.027) − (-997.035) + (-53.058) + 0.275 = -100.776 eV to the level's depth.

A hole in Se3's 3d shell, on a 2×2×2 mesh. The settings with the hole are below, and then the last cycles without it and with it.

```
ENCUT = 450
LREAL = Auto
NBANDS = 361
ISMEAR = 0
SIGMA = 0.03
METAGGA = R2SCAN
ICORELEVEL = 2
CLNT = 4
CLN = 3
CLL = 2
CLZ = 1
NELECT = 696.0

       N       E                     dE             d eps       ncg     rms          rms(c)
DAV:   8    -0.997035159701E+03   -0.98811E-04   -0.35795E-04  4568   0.975E-02    0.394E-02
DAV:   9    -0.997035224342E+03   -0.64641E-04   -0.13706E-04  3208   0.616E-02
   1 F= -.99703522E+03 E0= -.99703522E+03  d E =-.602773E-17
the core state eigenenergies are
  55-  1s -12570.5387  2s  -1624.5759  2p  -1432.4723  3s   -216.6038  3p   -155.2929
       3d    -53.5496

       N       E                     dE             d eps       ncg     rms          rms(c)
DAV:  16    -0.104434326178E+04   -0.26496E-04   -0.10870E-03  5960   0.785E-02    0.763E-02
DAV:  17    -0.104434324201E+04    0.19771E-04   -0.20882E-04  4040   0.872E-02
   1 F= -.10443432E+04 E0= -.10443432E+04  d E =-.924451E-11
```

VASP's list of core levels for the supercell without the hole has it at -53.5496 eV. So the hole adds (-1044.343) − (-997.035) + (-53.550) + 0.275 = -100.583 eV to the level's depth.

A hole in Se7's 3d shell, on a 2×2×2 mesh. The settings with the hole are below, and then the last cycles without it and with it.

```
ENCUT = 450
LREAL = Auto
NBANDS = 361
ISMEAR = 0
SIGMA = 0.03
METAGGA = R2SCAN
ICORELEVEL = 2
CLNT = 4
CLN = 3
CLL = 2
CLZ = 1
NELECT = 696.0

       N       E                     dE             d eps       ncg     rms          rms(c)
DAV:   8    -0.997035152433E+03   -0.10047E-03   -0.39057E-04  4624   0.992E-02    0.398E-02
DAV:   9    -0.997035216586E+03   -0.64153E-04   -0.13375E-04  3176   0.656E-02
   1 F= -.99703522E+03 E0= -.99703522E+03  d E =-.378890E-18
the core state eigenenergies are
  55-  1s -12570.2352  2s  -1624.2622  2p  -1432.1604  3s   -216.2756  3p   -154.9650
       3d    -53.2207

       N       E                     dE             d eps       ncg     rms          rms(c)
DAV:  17    -0.104489125011E+04   -0.23338E-03   -0.32199E-03  6112   0.119E-01    0.820E-02
DAV:  18    -0.104489119152E+04    0.58594E-04   -0.11744E-04  3456   0.697E-02
   1 F= -.10448912E+04 E0= -.10448912E+04  d E =-.895065E-19
```

VASP's list of core levels for the supercell without the hole has it at -53.2207 eV. So the hole adds (-1044.891) − (-997.035) + (-53.221) + 0.275 = -100.802 eV to the level's depth.

A hole in Se8's 3d shell, on a 2×2×2 mesh. The settings with the hole are below, and then the last cycles without it and with it.

```
ENCUT = 450
LREAL = Auto
NBANDS = 361
ISMEAR = 0
SIGMA = 0.03
METAGGA = R2SCAN
ICORELEVEL = 2
CLNT = 4
CLN = 3
CLL = 2
CLZ = 1
NELECT = 696.0

       N       E                     dE             d eps       ncg     rms          rms(c)
DAV:   8    -0.997035451810E+03   -0.95914E-04   -0.38654E-04  4592   0.103E-01    0.396E-02
DAV:   9    -0.997035519350E+03   -0.67539E-04   -0.14040E-04  3192   0.635E-02
   1 F= -.99703552E+03 E0= -.99703552E+03  d E =-.450252E-17
the core state eigenenergies are
  55-  1s -12570.8024  2s  -1624.8256  2p  -1432.7244  3s   -216.8318  3p   -155.5211
       3d    -53.7758

       N       E                     dE             d eps       ncg     rms          rms(c)
DAV:  14    -0.104455905258E+04    0.12471E-03   -0.14249E-03  6688   0.952E-02    0.155E-01
DAV:  15    -0.104455897284E+04    0.79739E-04   -0.17977E-04  3856   0.167E-01
   1 F= -.10445590E+04 E0= -.10445590E+04  d E =-.338420E-13
```

VASP's list of core levels for the supercell without the hole has it at -53.7758 eV. So the hole adds (-1044.559) − (-997.036) + (-53.776) + 0.275 = -101.025 eV to the level's depth.

A hole in Sb2's 3d shell, on a 2×2×2 mesh. The settings with the hole are below, and then the last cycles without it and with it.

```
ENCUT = 450
LREAL = Auto
NBANDS = 366
ISMEAR = 0
SIGMA = 0.03
NELECT = 706.0
METAGGA = R2SCAN
ICORELEVEL = 2
CLNT = 5
CLN = 3
CLL = 2
CLZ = 1

       N       E                     dE             d eps       ncg     rms          rms(c)
DAV:   8    -0.997059292554E+03   -0.67269E-04   -0.84834E-04  6000   0.158E-01    0.553E-02
DAV:   9    -0.997059241322E+03    0.51232E-04   -0.21590E-04  3864   0.977E-02
   1 F= -.99705924E+03 E0= -.99705924E+03  d E =-.550324E-13
the core state eigenenergies are
  79-  1s -30413.7511  2s  -4649.1878  2p  -4179.5095  3s   -918.0868  3p   -763.7763
       3d   -528.4285  4s   -151.0979  4p   -103.3439

       N       E                     dE             d eps       ncg     rms          rms(c)
DAV:  16    -0.127613435630E+04   -0.20187E-03   -0.24848E-03  7592   0.195E-01    0.111E-01
DAV:  17    -0.127613428033E+04    0.75966E-04   -0.10709E-04  3536   0.152E-01
   1 F= -.12761343E+04 E0= -.12761343E+04  d E =-.350217E-29
```

VASP's list of core levels for the supercell without the hole has it at -528.4285 eV. So the hole adds (-1276.134) − (-997.059) + (-528.428) + 0.275 = -807.229 eV to the level's depth.

| Site | Depth (eV) | Hole taken from | What it adds (eV) | Sum (eV) |
| --- | --- | --- | --- | --- |
| S1 | 159.200 | S2 | -218.452 | -59.252 |
| S2 | 159.174 | S2 | -218.452 | -59.278 |
| Cl1 | 195.036 | Cl4 | -280.347 | -85.311 |
| Cl2 | 194.903 | Cl5 | -280.449 | -85.546 |
| Cl3 | 194.998 | Cl4 | -280.347 | -85.349 |
| Cl4 | 195.051 | Cl4 | -280.347 | -85.296 |
| Cl5 | 194.873 | Cl5 | -280.449 | -85.576 |
| Cl6 | 194.965 | Cl4 | -280.347 | -85.382 |
| Zn1 | 1021.873 | Zn1 | -1333.434 | -311.560 |
| Zn2 | 1021.643 | Zn2 | -1333.870 | -312.227 |
| Zn3 | 1021.565 | Zn3 | -1333.982 | -312.417 |
| Zn4 | 1021.916 | Zn5 | -1333.704 | -311.789 |
| Zn5 | 1021.923 | Zn5 | -1333.704 | -311.782 |
| Zn6 | 1021.869 | Zn6 | -1333.443 | -311.575 |
| Zn7 | 1021.659 | Zn7 | -1333.849 | -312.190 |
| Zn8 | 1021.570 | Zn3 | -1333.982 | -312.412 |
| Zn9 | 1021.865 | Zn7 | -1333.849 | -311.984 |
| Zn10 | 1021.874 | Zn7 | -1333.849 | -311.975 |
| Se1 | 54.536 | Se1 | -100.776 | -46.239 |
| Se2 | 54.679 | Se7 | -100.802 | -46.123 |
| Se3 | 55.033 | Se3 | -100.583 | -45.550 |
| Se4 | 55.242 | Se8 | -101.025 | -45.783 |
| Se5 | 54.547 | Se1 | -100.776 | -46.229 |
| Se6 | 55.056 | Se3 | -100.583 | -45.527 |
| Se7 | 54.693 | Se7 | -100.802 | -46.109 |
| Se8 | 55.254 | Se8 | -101.025 | -45.771 |
| Sb1 | 529.882 | Sb2 | -807.229 | -277.347 |
| Sb2 | 529.879 | Sb2 | -807.229 | -277.350 |

### ZnSe, a competing phase

Within 0.02 Å its space group is F-43m, and its cell of 2 atoms has these vectors in Å, which fix x, y and z: a₁ = (0.0000, 2.8229, 2.8229); a₂ = (2.8229, 0.0000, 2.8229); a₃ = (2.8229, 2.8229, 0.0000). Each atom's number in VASP's tables for this cell (a supercell has its own), its site and its fractional coordinates are:

```
  1 Zn1   0.25000 0.25000 0.25000
  2 Se1   0.50000 0.50000 0.50000
```

| Site | Atoms in the cell | Neighbours (within 1.2 times either atom's nearest, as they are or scaled by covalent radii, with no atom but hydrogen between; a cation among anions lists only those) |
| --- | --- | --- |
| Zn1 | 1 | 4 Se at 2.44 Å |
| Se1 | 1 | 4 Zn at 2.44 Å |

The ground state in r²SCAN, on a 7×7×7 mesh, where the highest filled level is at 2.4454 and the lowest empty one at 4.3421 eV. Its core levels, by atom, are:

```
       N       E                     dE             d eps       ncg     rms          rms(c)
DAV:  10    -0.249069399856E+02    0.79850E-07   -0.37711E-09   400   0.531E-04
   1 F= -.24906940E+02 E0= -.24906940E+02  d E =-.521088E-22

the core state eigenenergies are
   1-  1s  -9582.2283  2s  -1172.3674  2p  -1019.2836  3s   -131.1208  3p    -84.5117
   2-  1s -12569.4214  2s  -1623.4556  2p  -1431.3525  3s   -215.4790  3p   -154.1681
       3d    -52.4241
```

The ground state in LAK, on a 7×7×7 mesh, where the highest filled level is at 2.6392 and the lowest empty one at 5.0183 eV. Its core levels, by atom, are:

```
       N       E                     dE             d eps       ncg     rms          rms(c)
DAV:  11     0.278773886318E+02    0.14523E-06   -0.18316E-09   384   0.111E-03
   1 F= 0.27877389E+02 E0= 0.27877389E+02  d E =-.159173E-16

the core state eigenenergies are
   1-  1s  -9593.7538  2s  -1177.7086  2p  -1025.3439  3s   -133.5650  3p    -86.5898
   2-  1s -12583.5042  2s  -1630.5159  2p  -1439.2336  3s   -218.7449  3p   -157.1335
       3d    -54.6250
```

A level's depth is the highest filled level less its own energy:

| Site | Shell | Depth in r²SCAN (eV) | Depth in LAK (eV) |
| --- | --- | --- | --- |
| Zn1 | 2p | 1021.729 | 1027.983 |
| Se1 | 3d | 54.870 | 57.264 |

Its holes are made in a supercell of 26 atoms, in which a hole's images lie at least 8.9 Å away. The electron leaves the cell, whose charge a uniform background cancels.

The charge's images are screened by the electrons' permittivity, which r²SCAN gives, for independent particles and at zero frequency, as:

```
  frequency dependent      REAL DIELECTRIC FUNCTION (independent particle, no local field effects) density-density
     E(ev)        X           Y           Z
  ------------------------------------------------
    0.000000    6.647558    6.647558    6.647558
```

Only the diagonal is shown and used.

With it, Ewald's sum for a point charge in this supercell gives 0.374 eV, which the images have taken off the hole's energy and is added back.

A hole in Zn1's 2p shell, on a 3×3×3 mesh. The settings with the hole are below, and then the last cycles without it and with it.

```
ENCUT = 450
LREAL = Auto
NBANDS = 125
ISMEAR = 0
SIGMA = 0.03
METAGGA = R2SCAN
ICORELEVEL = 2
CLNT = 1
CLN = 2
CLL = 1
CLZ = 1
NELECT = 234.0

       N       E                     dE             d eps       ncg     rms          rms(c)
DAV:   8    -0.323770684480E+03    0.82438E-05   -0.80129E-04  2288   0.280E-01    0.211E-02
DAV:   9    -0.323770698870E+03   -0.14389E-04   -0.96523E-05  1251   0.595E-02
   1 F= -.32377070E+03 E0= -.32377070E+03  d E =-.450992E-14
the core state eigenenergies are
   1-  1s  -9583.2382  2s  -1173.3693  2p  -1020.2876  3s   -132.0843  3p    -85.4742

       N       E                     dE             d eps       ncg     rms          rms(c)
DAV:  13    -0.637850449172E+03    0.10827E-03   -0.26077E-04  1520   0.141E-01    0.130E-02
DAV:  14    -0.637850458915E+03   -0.97435E-05   -0.16528E-04  1360   0.346E-02
   1 F= -.63785046E+03 E0= -.63785046E+03  d E =-.158752E-16
```

VASP's list of core levels for the supercell without the hole has it at -1020.2876 eV. So the hole adds (-637.850) − (-323.771) + (-1020.288) + 0.374 = -1333.994 eV to the level's depth.

A hole in Se1's 3d shell, on a 3×3×3 mesh. The settings with the hole are below, and then the last cycles without it and with it.

```
ENCUT = 450
LREAL = Auto
NBANDS = 125
ISMEAR = 0
SIGMA = 0.03
METAGGA = R2SCAN
ICORELEVEL = 2
CLNT = 2
CLN = 3
CLL = 2
CLZ = 1
NELECT = 234.0

       N       E                     dE             d eps       ncg     rms          rms(c)
DAV:   9    -0.323777677657E+03    0.27442E-04   -0.59086E-05   896   0.104E-01    0.124E-02
DAV:  10    -0.323777690400E+03   -0.12743E-04   -0.30094E-05   888   0.508E-02
   1 F= -.32377769E+03 E0= -.32377769E+03  d E =-.102434E-11
the core state eigenenergies are
  14-  1s -12570.4705  2s  -1624.5041  2p  -1432.4010  3s   -216.5265  3p   -155.2155
       3d    -53.4714

       N       E                     dE             d eps       ncg     rms          rms(c)
DAV:  12    -0.371410403032E+03    0.13173E-04   -0.35115E-04  1864   0.202E-01    0.257E-02
DAV:  13    -0.371410428536E+03   -0.25504E-04   -0.23576E-04  1496   0.104E-01
   1 F= -.37141043E+03 E0= -.37141043E+03  d E =-.159836E-15
```

VASP's list of core levels for the supercell without the hole has it at -53.4714 eV. So the hole adds (-371.410) − (-323.778) + (-53.471) + 0.374 = -100.731 eV to the level's depth.

| Site | Depth (eV) | Hole taken from | What it adds (eV) | Sum (eV) |
| --- | --- | --- | --- | --- |
| Zn1 | 1021.729 | Zn1 | -1333.994 | -312.265 |
| Se1 | 54.870 | Se1 | -100.731 | -45.861 |

### ZnCl2, a competing phase

Within 0.02 Å its space group is P42/nmc, and its cell of 6 atoms has these vectors in Å, which fix x, y and z: a₁ = (3.6576, 0.0000, 0.0000); a₂ = (0.0000, 3.6576, 0.0000); a₃ = (0.0000, 0.0000, 10.5688). Each atom's number in VASP's tables for this cell (a supercell has its own), its site and its fractional coordinates are:

```
  1 Cl1   0.50000 0.00000 0.12787
  2 Cl1   0.00000 0.50000 0.37214
  3 Cl1   0.00000 0.50000 0.87214
  4 Cl1   0.50000 0.00000 0.62787
  5 Zn1   0.00000 0.00000 0.00000
  6 Zn1   0.50000 0.50000 0.50000
```

| Site | Atoms in the cell | Neighbours (within 1.2 times either atom's nearest, as they are or scaled by covalent radii, with no atom but hydrogen between; a cation among anions lists only those) |
| --- | --- | --- |
| Cl1 | 4 | 2 Zn at 2.27 Å |
| Zn1 | 2 | 4 Cl at 2.27 Å |

The ground state in r²SCAN, on a 6×6×2 mesh, where the highest filled level is at -0.2976 and the lowest empty one at 4.1859 eV. Its core levels, by atom, are:

```
       N       E                     dE             d eps       ncg     rms          rms(c)
DAV:  10    -0.501169399343E+02    0.31497E-06   -0.47085E-08  1776   0.384E-03
   1 F= -.50116940E+02 E0= -.50116940E+02  d E =-.283211E-11

the core state eigenenergies are
   1-  1s  -2776.7091  2s   -254.7270  2p   -193.6178
   2-  1s  -2776.7091  2s   -254.7270  2p   -193.6178
   3-  1s  -2776.7091  2s   -254.7270  2p   -193.6178
   4-  1s  -2776.7091  2s   -254.7270  2p   -193.6178
   5-  1s  -9583.3220  2s  -1173.4284  2p  -1020.3433  3s   -132.3629  3p    -85.7638
   6-  1s  -9583.3220  2s  -1173.4284  2p  -1020.3433  3s   -132.3629  3p    -85.7638
```

The ground state in LAK, on a 6×6×2 mesh, where the highest filled level is at -0.3193 and the lowest empty one at 4.4053 eV. Its core levels, by atom, are:

```
       N       E                     dE             d eps       ncg     rms          rms(c)
DAV:  11     0.230590223554E+02   -0.33794E-06   -0.96794E-08  1648   0.674E-03
   1 F= 0.23059022E+02 E0= 0.23059022E+02  d E =-.997506E-17

the core state eigenenergies are
   1-  1s  -2781.5347  2s   -257.3964  2p   -196.1371
   2-  1s  -2781.5347  2s   -257.3964  2p   -196.1371
   3-  1s  -2781.5347  2s   -257.3964  2p   -196.1371
   4-  1s  -2781.5347  2s   -257.3964  2p   -196.1371
   5-  1s  -9595.0470  2s  -1178.9679  2p  -1026.6006  3s   -134.9862  3p    -88.0198
   6-  1s  -9595.0470  2s  -1178.9679  2p  -1026.6006  3s   -134.9862  3p    -88.0198
```

A level's depth is the highest filled level less its own energy:

| Site | Shell | Depth in r²SCAN (eV) | Depth in LAK (eV) |
| --- | --- | --- | --- |
| Cl1 | 2p | 193.320 | 195.818 |
| Zn1 | 2p | 1020.046 | 1026.281 |

Its holes are made in a supercell of 48 atoms, in which a hole's images lie at least 10.3 Å away. The electron leaves the cell, whose charge a uniform background cancels.

The charge's images are screened by the electrons' permittivity, which r²SCAN gives, for independent particles and at zero frequency, as:

```
  frequency dependent      REAL DIELECTRIC FUNCTION (independent particle, no local field effects) density-density
     E(ev)        X           Y           Z          XY          YZ          ZX
  --------------------------------------------------------------------------------------------------------------
    0.000000    3.294190    3.294190    3.288510   -0.000000   -0.000000   -0.000000
```

With it, Ewald's sum for a point charge in this supercell gives 0.601 eV, which the images have taken off the hole's energy and is added back.

A hole in Cl1's 2p shell, on a 2×2×2 mesh. The settings with the hole are below, and then the last cycles without it and with it.

```
ENCUT = 450
LREAL = Auto
NBANDS = 216
ISMEAR = 0
SIGMA = 0.03
METAGGA = R2SCAN
ICORELEVEL = 2
CLNT = 1
CLN = 2
CLL = 1
CLZ = 1
NELECT = 416.0

       N       E                     dE             d eps       ncg     rms          rms(c)
DAV:   7    -0.401013336230E+03   -0.23191E-03   -0.84102E-04  3976   0.220E-01    0.468E-02
DAV:   8    -0.401013328407E+03    0.78235E-05   -0.14443E-04  2208   0.147E-01
   1 F= -.40101333E+03 E0= -.40101333E+03  d E =-.103331E-10
the core state eigenenergies are
   1-  1s  -2777.1808  2s   -255.1986  2p   -194.0894

       N       E                     dE             d eps       ncg     rms          rms(c)
DAV:  13    -0.487472907060E+03   -0.21926E-03   -0.33272E-03  4312   0.247E-01    0.124E-01
DAV:  14    -0.487472911955E+03   -0.48944E-05   -0.24419E-04  3096   0.976E-02
   1 F= -.48747291E+03 E0= -.48747291E+03  d E =-.272294E-16
```

VASP's list of core levels for the supercell without the hole has it at -194.0894 eV. So the hole adds (-487.473) − (-401.013) + (-194.089) + 0.601 = -279.948 eV to the level's depth.

A hole in Zn1's 2p shell, on a 2×2×2 mesh. The settings with the hole are below, and then the last cycles without it and with it.

```
ENCUT = 450
LREAL = Auto
NBANDS = 216
ISMEAR = 0
SIGMA = 0.03
METAGGA = R2SCAN
ICORELEVEL = 2
CLNT = 2
CLN = 2
CLL = 1
CLZ = 1
NELECT = 416.0

       N       E                     dE             d eps       ncg     rms          rms(c)
DAV:   8    -0.401027526157E+03   -0.76528E-04   -0.16481E-04  2344   0.735E-02    0.215E-02
DAV:   9    -0.401027529040E+03   -0.28827E-05   -0.63651E-05  1904   0.980E-02
   1 F= -.40102753E+03 E0= -.40102753E+03  d E =-.596860E-14
the core state eigenenergies are
  33-  1s  -9583.7884  2s  -1173.8865  2p  -1020.8035  3s   -132.7795  3p    -86.1792

       N       E                     dE             d eps       ncg     rms          rms(c)
DAV:  19    -0.713846115796E+03   -0.69128E-04   -0.97163E-04  3528   0.845E-02    0.166E-01
DAV:  20    -0.713846091210E+03    0.24586E-04   -0.31122E-05  1920   0.363E-02
   1 F= -.71384609E+03 E0= -.71384609E+03  d E =-.469133E-12
```

VASP's list of core levels for the supercell without the hole has it at -1020.8035 eV. So the hole adds (-713.846) − (-401.028) + (-1020.803) + 0.601 = -1333.021 eV to the level's depth.

| Site | Depth (eV) | Hole taken from | What it adds (eV) | Sum (eV) |
| --- | --- | --- | --- | --- |
| Cl1 | 193.320 | Cl1 | -279.948 | -86.627 |
| Zn1 | 1020.046 | Zn1 | -1333.021 | -312.975 |

### Sb2Se3, a competing phase

Within 0.02 Å its space group is Pnma, and its cell of 20 atoms has these vectors in Å, which fix x, y and z: a₁ = (0.0000, 4.0021, 0.0000); a₂ = (0.0000, 0.0000, 11.5477); a₃ = (12.0145, 0.0000, 0.0000). Each atom's number in VASP's tables for this cell (a supercell has its own), its site and its fractional coordinates are:

(This output is printed above, under “NMR shieldings of Zn5SbSe4SCl3, polymorph F3”.)

(This table is printed above, under “NMR shieldings of Zn5SbSe4SCl3, polymorph F3”.)

The ground state in r²SCAN, on a 6×2×2 mesh, where the highest filled level is at 3.3662 and the lowest empty one at 4.5139 eV. Its core levels, by atom, are:

```
       N       E                     dE             d eps       ncg     rms          rms(c)
DAV:  10    -0.383224289735E+03   -0.18303E-05   -0.23411E-05  3456   0.788E-02
   1 F= -.38322429E+03 E0= -.38322429E+03  d E =-.450413E-13

the core state eigenenergies are
   1-  1s -12568.9551  2s  -1622.9719  2p  -1430.8717  3s   -214.9626  3p   -153.6514
       3d    -51.9046
   2-  1s -12568.9551  2s  -1622.9719  2p  -1430.8717  3s   -214.9626  3p   -153.6514
       3d    -51.9046
   3-  1s -12568.9551  2s  -1622.9719  2p  -1430.8717  3s   -214.9626  3p   -153.6514
       3d    -51.9046
   4-  1s -12568.9551  2s  -1622.9719  2p  -1430.8717  3s   -214.9626  3p   -153.6514
       3d    -51.9046
   5-  1s -12569.0687  2s  -1623.0839  2p  -1430.9839  3s   -215.0723  3p   -153.7611
       3d    -52.0140
   6-  1s -12569.0687  2s  -1623.0839  2p  -1430.9839  3s   -215.0723  3p   -153.7611
       3d    -52.0140
   7-  1s -12569.0687  2s  -1623.0839  2p  -1430.9839  3s   -215.0723  3p   -153.7611
       3d    -52.0140
   8-  1s -12569.0687  2s  -1623.0839  2p  -1430.9839  3s   -215.0723  3p   -153.7611
       3d    -52.0140
   9-  1s -12568.9462  2s  -1622.9643  2p  -1430.8641  3s   -214.9536  3p   -153.6423
       3d    -51.8956
  10-  1s -12568.9462  2s  -1622.9643  2p  -1430.8641  3s   -214.9536  3p   -153.6423
       3d    -51.8956
  11-  1s -12568.9462  2s  -1622.9643  2p  -1430.8641  3s   -214.9536  3p   -153.6423
       3d    -51.8956
  12-  1s -12568.9462  2s  -1622.9643  2p  -1430.8641  3s   -214.9536  3p   -153.6423
       3d    -51.8956
  13-  1s -30412.0871  2s  -4647.5137  2p  -4177.8363  3s   -916.4088  3p   -762.0983
       3d   -526.7502  4s   -149.4172  4p   -101.6630
  14-  1s -30412.0871  2s  -4647.5137  2p  -4177.8363  3s   -916.4088  3p   -762.0983
       3d   -526.7502  4s   -149.4172  4p   -101.6630
  15-  1s -30412.0871  2s  -4647.5137  2p  -4177.8363  3s   -916.4088  3p   -762.0983
       3d   -526.7502  4s   -149.4172  4p   -101.6630
  16-  1s -30412.0871  2s  -4647.5137  2p  -4177.8363  3s   -916.4088  3p   -762.0983
       3d   -526.7502  4s   -149.4172  4p   -101.6630
  17-  1s -30412.1293  2s  -4647.5560  2p  -4177.8786  3s   -916.4500  3p   -762.1395
       3d   -526.7917  4s   -149.4561  4p   -101.7016
  18-  1s -30412.1293  2s  -4647.5560  2p  -4177.8786  3s   -916.4500  3p   -762.1395
       3d   -526.7917  4s   -149.4561  4p   -101.7016
  19-  1s -30412.1293  2s  -4647.5560  2p  -4177.8786  3s   -916.4500  3p   -762.1395
       3d   -526.7917  4s   -149.4561  4p   -101.7016
  20-  1s -30412.1293  2s  -4647.5560  2p  -4177.8786  3s   -916.4500  3p   -762.1395
       3d   -526.7917  4s   -149.4561  4p   -101.7016
```

The ground state in LAK, on a 6×2×2 mesh, where the highest filled level is at 3.6901 and the lowest empty one at 4.9631 eV. Its core levels, by atom, are:

```
       N       E                     dE             d eps       ncg     rms          rms(c)
DAV:  16     0.405337506656E+03    0.23519E-05   -0.16864E-06  2688   0.313E-02
   1 F= 0.40533751E+03 E0= 0.40533751E+03  d E =-.565547E-18

the core state eigenenergies are
   1-  1s -12582.9815  2s  -1629.9841  2p  -1438.7033  3s   -218.1965  3p   -156.5871
       3d    -54.0809
   2-  1s -12582.9815  2s  -1629.9841  2p  -1438.7033  3s   -218.1965  3p   -156.5871
       3d    -54.0809
   3-  1s -12582.9815  2s  -1629.9841  2p  -1438.7033  3s   -218.1965  3p   -156.5871
       3d    -54.0809
   4-  1s -12582.9815  2s  -1629.9841  2p  -1438.7033  3s   -218.1965  3p   -156.5871
       3d    -54.0809
   5-  1s -12583.1641  2s  -1630.1624  2p  -1438.8821  3s   -218.3684  3p   -156.7590
       3d    -54.2517
   6-  1s -12583.1641  2s  -1630.1624  2p  -1438.8821  3s   -218.3684  3p   -156.7590
       3d    -54.2517
   7-  1s -12583.1641  2s  -1630.1624  2p  -1438.8821  3s   -218.3684  3p   -156.7590
       3d    -54.2517
   8-  1s -12583.1641  2s  -1630.1624  2p  -1438.8821  3s   -218.3684  3p   -156.7590
       3d    -54.2517
   9-  1s -12582.9992  2s  -1630.0021  2p  -1438.7215  3s   -218.2117  3p   -156.6022
       3d    -54.0957
  10-  1s -12582.9992  2s  -1630.0021  2p  -1438.7215  3s   -218.2117  3p   -156.6022
       3d    -54.0957
  11-  1s -12582.9992  2s  -1630.0021  2p  -1438.7215  3s   -218.2117  3p   -156.6022
       3d    -54.0957
  12-  1s -12582.9992  2s  -1630.0021  2p  -1438.7215  3s   -218.2117  3p   -156.6022
       3d    -54.0957
  13-  1s -30434.5720  2s  -4659.8026  2p  -4191.2537  3s   -921.0143  3p   -766.8254
       3d   -532.0151  4s   -151.4096  4p   -103.5590
  14-  1s -30434.5720  2s  -4659.8026  2p  -4191.2537  3s   -921.0143  3p   -766.8254
       3d   -532.0151  4s   -151.4096  4p   -103.5590
  15-  1s -30434.5720  2s  -4659.8026  2p  -4191.2537  3s   -921.0143  3p   -766.8254
       3d   -532.0151  4s   -151.4096  4p   -103.5590
  16-  1s -30434.5720  2s  -4659.8026  2p  -4191.2537  3s   -921.0143  3p   -766.8254
       3d   -532.0151  4s   -151.4096  4p   -103.5590
  17-  1s -30434.6274  2s  -4659.8582  2p  -4191.3094  3s   -921.0681  3p   -766.8793
       3d   -532.0692  4s   -151.4601  4p   -103.6097
  18-  1s -30434.6274  2s  -4659.8582  2p  -4191.3094  3s   -921.0681  3p   -766.8793
       3d   -532.0692  4s   -151.4601  4p   -103.6097
  19-  1s -30434.6274  2s  -4659.8582  2p  -4191.3094  3s   -921.0681  3p   -766.8793
       3d   -532.0692  4s   -151.4601  4p   -103.6097
  20-  1s -30434.6274  2s  -4659.8582  2p  -4191.3094  3s   -921.0681  3p   -766.8793
       3d   -532.0692  4s   -151.4601  4p   -103.6097
```

A level's depth is the highest filled level less its own energy:

| Site | Shell | Depth in r²SCAN (eV) | Depth in LAK (eV) |
| --- | --- | --- | --- |
| Se1 | 3d | 55.271 | 57.771 |
| Se2 | 3d | 55.380 | 57.942 |
| Se3 | 3d | 55.262 | 57.786 |
| Sb1 | 3d | 530.116 | 535.705 |
| Sb2 | 3d | 530.158 | 535.759 |

Its holes are made in a supercell of 60 atoms, in which a hole's images lie at least 12.0 Å away. The electron leaves the cell, whose charge a uniform background cancels.

The charge's images are screened by the electrons' permittivity, which r²SCAN gives, for independent particles and at zero frequency, as:

```
  frequency dependent      REAL DIELECTRIC FUNCTION (independent particle, no local field effects) density-density
     E(ev)        X           Y           Z          XY          YZ          ZX
  --------------------------------------------------------------------------------------------------------------
    0.000000   12.653705   18.656744   18.743371    0.000000    0.000000    0.000000
```

With it, Ewald's sum for a point charge in this supercell gives 0.104 eV, which the images have taken off the hole's energy and is added back.

A hole in Se1's 3d shell, on a 2×2×2 mesh. The settings with the hole are below, and then the last cycles without it and with it.

```
ENCUT = 450
LREAL = Auto
NBANDS = 177
ISMEAR = 0
SIGMA = 0.03
METAGGA = R2SCAN
ICORELEVEL = 2
CLNT = 1
CLN = 3
CLL = 2
CLZ = 1
NELECT = 336.0

       N       E                     dE             d eps       ncg     rms          rms(c)
DAV:   6    -0.114895720312E+04    0.31216E-03   -0.30651E-03  3480   0.842E-02    0.481E-02
DAV:   7    -0.114895721946E+04   -0.16341E-04   -0.25811E-04  2168   0.362E-02
   1 F= -.11489572E+04 E0= -.11489572E+04  d E =-.352060E-13
the core state eigenenergies are
   1-  1s -12568.1240  2s  -1622.1402  2p  -1430.0401  3s   -214.1298  3p   -152.8186
       3d    -51.0717

       N       E                     dE             d eps       ncg     rms          rms(c)
DAV:  12    -0.119939693777E+04   -0.37434E-04   -0.70133E-04  3112   0.605E-02    0.531E-02
DAV:  13    -0.119939696137E+04   -0.23599E-04   -0.13636E-04  1632   0.255E-02
   1 F= -.11993970E+04 E0= -.11993970E+04  d E =-.103167E-15
```

VASP's list of core levels for the supercell without the hole has it at -51.0717 eV. So the hole adds (-1199.397) − (-1148.957) + (-51.072) + 0.104 = -101.408 eV to the level's depth.

A hole in Se2's 3d shell, on a 2×2×2 mesh. The settings with the hole are below, and then the last cycles without it and with it.

```
ENCUT = 450
LREAL = Auto
NBANDS = 177
ISMEAR = 0
SIGMA = 0.03
METAGGA = R2SCAN
ICORELEVEL = 2
CLNT = 1
CLN = 3
CLL = 2
CLZ = 1
NELECT = 336.0

       N       E                     dE             d eps       ncg     rms          rms(c)
DAV:   6    -0.114895713790E+04    0.30569E-03   -0.29514E-03  3480   0.829E-02    0.485E-02
DAV:   7    -0.114895715250E+04   -0.14595E-04   -0.24906E-04  2120   0.356E-02
   1 F= -.11489572E+04 E0= -.11489572E+04  d E =-.340596E-13
the core state eigenenergies are
   1-  1s -12568.2310  2s  -1622.2463  2p  -1430.1463  3s   -214.2348  3p   -152.9237
       3d    -51.1766

       N       E                     dE             d eps       ncg     rms          rms(c)
DAV:  13    -0.119934698757E+04   -0.12440E-03   -0.12571E-04  1832   0.287E-02    0.816E-02
DAV:  14    -0.119934697586E+04    0.11704E-04   -0.34714E-04  2824   0.448E-02
   1 F= -.11993470E+04 E0= -.11993470E+04  d E =-.140262E-12
```

VASP's list of core levels for the supercell without the hole has it at -51.1766 eV. So the hole adds (-1199.347) − (-1148.957) + (-51.177) + 0.104 = -101.463 eV to the level's depth.

A hole in Sb1's 3d shell, on a 2×2×2 mesh. The settings with the hole are below, and then the last cycles without it and with it.

```
ENCUT = 450
LREAL = Auto
NBANDS = 182
ISMEAR = 0
SIGMA = 0.03
NELECT = 346.0
METAGGA = R2SCAN
ICORELEVEL = 2
CLNT = 2
CLN = 3
CLL = 2
CLZ = 1

       N       E                     dE             d eps       ncg     rms          rms(c)
DAV:   6    -0.114897614213E+04    0.24866E-03   -0.37305E-03  4656   0.101E-01    0.491E-02
DAV:   7    -0.114897614328E+04   -0.11506E-05   -0.30090E-04  2546   0.430E-02
   1 F= -.11489761E+04 E0= -.11489761E+04  d E =-.560786E-11
the core state eigenenergies are
  37-  1s -30411.2835  2s  -4646.7104  2p  -4177.0329  3s   -915.6065  3p   -761.2959
       3d   -525.9478  4s   -148.6162  4p   -100.8622

       N       E                     dE             d eps       ncg     rms          rms(c)
DAV:  12    -0.143074161664E+04    0.93296E-04   -0.34804E-03  4564   0.152E-01    0.169E-01
DAV:  13    -0.143074158097E+04    0.35673E-04   -0.23392E-04  2428   0.522E-02
   1 F= -.14307416E+04 E0= -.14307416E+04  d E =-.104043E-12
```

VASP's list of core levels for the supercell without the hole has it at -525.9478 eV. So the hole adds (-1430.742) − (-1148.976) + (-525.948) + 0.104 = -807.609 eV to the level's depth.

A hole in Sb2's 3d shell, on a 2×2×2 mesh. The settings with the hole are below, and then the last cycles without it and with it.

```
ENCUT = 450
LREAL = Auto
NBANDS = 182
ISMEAR = 0
SIGMA = 0.03
NELECT = 346.0
METAGGA = R2SCAN
ICORELEVEL = 2
CLNT = 2
CLN = 3
CLL = 2
CLZ = 1

       N       E                     dE             d eps       ncg     rms          rms(c)
DAV:   6    -0.114897651274E+04    0.20190E-03   -0.28146E-03  4290   0.887E-02    0.510E-02
DAV:   7    -0.114897652245E+04   -0.97100E-05   -0.29059E-04  2710   0.455E-02
   1 F= -.11489765E+04 E0= -.11489765E+04  d E =-.652402E-12
the core state eigenenergies are
  37-  1s -30411.3271  2s  -4646.7541  2p  -4177.0767  3s   -915.6492  3p   -761.3386
       3d   -525.9907  4s   -148.6566  4p   -100.9024

       N       E                     dE             d eps       ncg     rms          rms(c)
DAV:  12    -0.143070967397E+04   -0.23368E-03   -0.39937E-03  4684   0.160E-01    0.102E-01
DAV:  13    -0.143070965894E+04    0.15028E-04   -0.19794E-04  2358   0.420E-02
   1 F= -.14307097E+04 E0= -.14307097E+04  d E =-.166143E-11
```

VASP's list of core levels for the supercell without the hole has it at -525.9907 eV. So the hole adds (-1430.710) − (-1148.977) + (-525.991) + 0.104 = -807.620 eV to the level's depth.

| Site | Depth (eV) | Hole taken from | What it adds (eV) | Sum (eV) |
| --- | --- | --- | --- | --- |
| Se1 | 55.271 | Se1 | -101.408 | -46.137 |
| Se2 | 55.380 | Se2 | -101.463 | -46.082 |
| Se3 | 55.262 | Se2 | -101.463 | -46.201 |
| Sb1 | 530.116 | Sb1 | -807.609 | -277.493 |
| Sb2 | 530.158 | Sb2 | -807.620 | -277.462 |

### ZnS, a competing phase

Within 0.02 Å its space group is F-43m, and its cell of 2 atoms has these vectors in Å, which fix x, y and z: a₁ = (0.0000, 2.6847, 2.6847); a₂ = (2.6847, 0.0000, 2.6847); a₃ = (2.6847, 2.6847, 0.0000). Each atom's number in VASP's tables for this cell (a supercell has its own), its site and its fractional coordinates are:

```
  1 S1    0.25000 0.25000 0.25000
  2 Zn1   0.50000 0.50000 0.50000
```

| Site | Atoms in the cell | Neighbours (within 1.2 times either atom's nearest, as they are or scaled by covalent radii, with no atom but hydrogen between; a cation among anions lists only those) |
| --- | --- | --- |
| S1 | 1 | 4 Zn at 2.33 Å |
| Zn1 | 1 | 4 S at 2.33 Å |

The ground state in r²SCAN, on a 7×7×7 mesh, where the highest filled level is at 3.5391 and the lowest empty one at 6.2862 eV. Its core levels, by atom, are:

```
       N       E                     dE             d eps       ncg     rms          rms(c)
DAV:   8    -0.188600975959E+02    0.16252E-06   -0.30204E-08   544   0.179E-03
   1 F= -.18860098E+02 E0= -.18860098E+02  d E =-.566639E-14

the core state eigenenergies are
   1-  1s  -2426.2489  2s   -210.3937  2p   -155.0008
   2-  1s  -9580.7809  2s  -1170.9299  2p  -1017.8447  3s   -129.7020  3p    -83.0926
```

The ground state in LAK, on a 7×7×7 mesh, where the highest filled level is at 3.6370 and the lowest empty one at 6.8853 eV. Its core levels, by atom, are:

```
       N       E                     dE             d eps       ncg     rms          rms(c)
DAV:  11     0.104509828503E+02    0.15213E-07   -0.18286E-09   336   0.115E-03
   1 F= 0.10450983E+02 E0= 0.10450983E+02  d E =-.136354E-12

the core state eigenenergies are
   1-  1s  -2430.2326  2s   -212.6913  2p   -157.0707
   2-  1s  -9592.3311  2s  -1176.2926  2p  -1023.9261  3s   -132.1851  3p    -85.2103
```

A level's depth is the highest filled level less its own energy:

| Site | Shell | Depth in r²SCAN (eV) | Depth in LAK (eV) |
| --- | --- | --- | --- |
| S1 | 2p | 158.540 | 160.708 |
| Zn1 | 2p | 1021.384 | 1027.563 |

Its holes are made in a supercell of 26 atoms, in which a hole's images lie at least 8.5 Å away. The electron leaves the cell, whose charge a uniform background cancels.

The charge's images are screened by the electrons' permittivity, which r²SCAN gives, for independent particles and at zero frequency, as:

```
  frequency dependent      REAL DIELECTRIC FUNCTION (independent particle, no local field effects) density-density
     E(ev)        X           Y           Z
  ------------------------------------------------
    0.000000    5.629552    5.629552    5.629552
```

Only the diagonal is shown and used.

With it, Ewald's sum for a point charge in this supercell gives 0.464 eV, which the images have taken off the hole's energy and is added back.

A hole in S1's 2p shell, on a 3×3×3 mesh. The settings with the hole are below, and then the last cycles without it and with it.

```
ENCUT = 450
LREAL = Auto
NBANDS = 125
ISMEAR = 0
SIGMA = 0.03
METAGGA = R2SCAN
ICORELEVEL = 2
CLNT = 1
CLN = 2
CLL = 1
CLZ = 1
NELECT = 234.0

       N       E                     dE             d eps       ncg     rms          rms(c)
DAV:   7    -0.245219068646E+03   -0.86004E-04   -0.84234E-04  1632   0.354E-01    0.436E-02
DAV:   8    -0.245219080948E+03   -0.12302E-04   -0.11678E-04  1312   0.140E-01
   1 F= -.24521908E+03 E0= -.24521908E+03  d E =-.961051E-11
the core state eigenenergies are
   1-  1s  -2427.7637  2s   -211.9087  2p   -156.5158

       N       E                     dE             d eps       ncg     rms          rms(c)
DAV:  14    -0.307602105337E+03   -0.57245E-04   -0.18361E-05   984   0.458E-02    0.197E-01
DAV:  15    -0.307602114495E+03   -0.91586E-05   -0.25169E-05   968   0.226E-02
   1 F= -.30760211E+03 E0= -.30760211E+03  d E =-.111604E-16
```

VASP's list of core levels for the supercell without the hole has it at -156.5158 eV. So the hole adds (-307.602) − (-245.219) + (-156.516) + 0.464 = -218.435 eV to the level's depth.

A hole in Zn1's 2p shell, on a 3×3×3 mesh. The settings with the hole are below, and then the last cycles without it and with it.

```
ENCUT = 450
LREAL = Auto
NBANDS = 125
ISMEAR = 0
SIGMA = 0.03
METAGGA = R2SCAN
ICORELEVEL = 2
CLNT = 2
CLN = 2
CLL = 1
CLZ = 1
NELECT = 234.0

       N       E                     dE             d eps       ncg     rms          rms(c)
DAV:   7    -0.245218309580E+03    0.68199E-04   -0.88734E-04  2468   0.405E-01    0.278E-02
DAV:   8    -0.245218294961E+03    0.14620E-04   -0.22666E-04  1648   0.112E-01
   1 F= -.24521829E+03 E0= -.24521829E+03  d E =-.475708E-11
the core state eigenenergies are
  14-  1s  -9582.2588  2s  -1172.3998  2p  -1019.3165  3s   -131.1319  3p    -84.5214

       N       E                     dE             d eps       ncg     rms          rms(c)
DAV:  12    -0.560264260910E+03   -0.18088E-04   -0.27578E-04  1800   0.750E-02    0.108E-01
DAV:  13    -0.560264266218E+03   -0.53075E-05   -0.20437E-05   944   0.360E-02
   1 F= -.56026427E+03 E0= -.56026427E+03  d E =-.196536E-13
```

VASP's list of core levels for the supercell without the hole has it at -1019.3165 eV. So the hole adds (-560.264) − (-245.218) + (-1019.317) + 0.464 = -1333.899 eV to the level's depth.

| Site | Depth (eV) | Hole taken from | What it adds (eV) | Sum (eV) |
| --- | --- | --- | --- | --- |
| S1 | 158.540 | S1 | -218.435 | -59.895 |
| Zn1 | 1021.384 | Zn1 | -1333.899 | -312.515 |

### Shifts

The mean of Cl's sums in ZnCl2, weighted by atoms, is -86.627 eV. So Cl1's line lies at -85.309 − (-86.627) = +1.32 eV from it. The column without the hole is the same difference of the depths alone, and the error bar is how much that changes in LAK.

| Element | Reference | Mean of its sums (eV) |
| --- | --- | --- |
| S | ZnS | -59.895 |
| Cl | ZnCl2 | -86.627 |
| Zn | ZnSe | -312.265 |
| Se | ZnSe | -45.861 |
| Sb | Sb2Se3 | -277.477 |

| Line | Phase | Site | Atoms | Reference | Shift (eV) | That shell's level, without the hole (eV) | Own hole |
| --- | --- | --- | --- | --- | --- | --- | --- |
| S 2p | F3-1 | S1 | 1 | ZnS | +0.70 ± 0.12 | +0.65 | yes |
| S 2p | F3-2 | S1 | 1 | ZnS | +0.64 ± 0.13 | +0.66 | no |
| S 2p | F3-2 | S2 | 1 | ZnS | +0.62 ± 0.12 | +0.63 | yes |
| Cl 2p | F3-1 | Cl1 | 1 | ZnCl2 | +1.32 ± 0.11 | +1.74 | yes |
| Cl 2p | F3-1 | Cl2 | 1 | ZnCl2 | +1.05 ± 0.12 | +1.56 | yes |
| Cl 2p | F3-1 | Cl3 | 1 | ZnCl2 | +1.26 ± 0.12 | +1.67 | no |
| Cl 2p | F3-2 | Cl1 | 1 | ZnCl2 | +1.32 ± 0.11 | +1.72 | no |
| Cl 2p | F3-2 | Cl2 | 1 | ZnCl2 | +1.08 ± 0.12 | +1.58 | no |
| Cl 2p | F3-2 | Cl3 | 1 | ZnCl2 | +1.28 ± 0.12 | +1.68 | no |
| Cl 2p | F3-2 | Cl4 | 1 | ZnCl2 | +1.33 ± 0.11 | +1.73 | yes |
| Cl 2p | F3-2 | Cl5 | 1 | ZnCl2 | +1.05 ± 0.12 | +1.55 | yes |
| Cl 2p | F3-2 | Cl6 | 1 | ZnCl2 | +1.25 ± 0.12 | +1.64 | no |
| Zn 2p | F3-1 | Zn1 | 1 | ZnSe | +0.70 ± 0.10 | +0.16 | yes |
| Zn 2p | F3-1 | Zn2 | 1 | ZnSe | +0.03 ± 0.05 | -0.09 | yes |
| Zn 2p | F3-1 | Zn3 | 1 | ZnSe | -0.13 ± 0.03 | -0.16 | yes |
| Zn 2p | F3-1 | Zn4 | 1 | ZnSe | +0.43 ± 0.07 | +0.18 | yes |
| Zn 2p | F3-1 | Zn5 | 1 | ZnSe | +0.38 ± 0.07 | +0.14 | yes |
| Zn 2p | F3-2 | Zn1 | 1 | ZnSe | +0.70 ± 0.10 | +0.14 | yes |
| Zn 2p | F3-2 | Zn2 | 1 | ZnSe | +0.04 ± 0.06 | -0.09 | yes |
| Zn 2p | F3-2 | Zn3 | 1 | ZnSe | -0.15 ± 0.04 | -0.16 | yes |
| Zn 2p | F3-2 | Zn4 | 1 | ZnSe | +0.48 ± 0.07 | +0.19 | no |
| Zn 2p | F3-2 | Zn5 | 1 | ZnSe | +0.48 ± 0.08 | +0.19 | yes |
| Zn 2p | F3-2 | Zn6 | 1 | ZnSe | +0.69 ± 0.11 | +0.14 | yes |
| Zn 2p | F3-2 | Zn7 | 1 | ZnSe | +0.07 ± 0.06 | -0.07 | yes |
| Zn 2p | F3-2 | Zn8 | 1 | ZnSe | -0.15 ± 0.03 | -0.16 | no |
| Zn 2p | F3-2 | Zn9 | 1 | ZnSe | +0.28 ± 0.07 | +0.14 | no |
| Zn 2p | F3-2 | Zn10 | 1 | ZnSe | +0.29 ± 0.07 | +0.15 | no |
| Zn 2p | ZnCl2 | Zn1 | 2 | ZnSe | -0.71 ± 0.02 | -1.68 | yes |
| Zn 2p | ZnS | Zn1 | 1 | ZnSe | -0.25 ± 0.07 | -0.35 | yes |
| Se 3d | F3-1 | Se1 | 1 | ZnSe | -0.37 ± 0.02 | -0.32 | yes |
| Se 3d | F3-1 | Se2 | 1 | ZnSe | -0.23 ± 0.04 | -0.18 | yes |
| Se 3d | F3-1 | Se3 | 1 | ZnSe | +0.29 ± 0.07 | +0.15 | yes |
| Se 3d | F3-1 | Se4 | 1 | ZnSe | +0.12 ± 0.09 | +0.38 | yes |
| Se 3d | F3-2 | Se1 | 1 | ZnSe | -0.38 ± 0.03 | -0.33 | yes |
| Se 3d | F3-2 | Se2 | 1 | ZnSe | -0.26 ± 0.04 | -0.19 | no |
| Se 3d | F3-2 | Se3 | 1 | ZnSe | +0.31 ± 0.08 | +0.16 | yes |
| Se 3d | F3-2 | Se4 | 1 | ZnSe | +0.08 ± 0.10 | +0.37 | no |
| Se 3d | F3-2 | Se5 | 1 | ZnSe | -0.37 ± 0.03 | -0.32 | no |
| Se 3d | F3-2 | Se6 | 1 | ZnSe | +0.33 ± 0.09 | +0.19 | no |
| Se 3d | F3-2 | Se7 | 1 | ZnSe | -0.25 ± 0.04 | -0.18 | yes |
| Se 3d | F3-2 | Se8 | 1 | ZnSe | +0.09 ± 0.10 | +0.38 | yes |
| Se 3d | Sb2Se3 | Se1 | 4 | ZnSe | -0.28 ± 0.11 | +0.40 | yes |
| Se 3d | Sb2Se3 | Se2 | 4 | ZnSe | -0.22 ± 0.17 | +0.51 | yes |
| Se 3d | Sb2Se3 | Se3 | 4 | ZnSe | -0.34 ± 0.13 | +0.39 | no |
| Sb 3d | F3-1 | Sb1 | 1 | Sb2Se3 | +0.15 ± 0.09 | -0.25 | yes |
| Sb 3d | F3-2 | Sb1 | 1 | Sb2Se3 | +0.13 ± 0.09 | -0.26 | no |
| Sb 3d | F3-2 | Sb2 | 1 | Sb2Se3 | +0.13 ± 0.09 | -0.26 | yes |
| Sb 3d | Sb2Se3 | Sb1 | 4 | Sb2Se3 | -0.02 ± 0.01 | -0.02 | yes |
| Sb 3d | Sb2Se3 | Sb2 | 4 | Sb2Se3 | +0.02 ± 0.01 | +0.02 | yes |

The spacing of two elements' lines needs no valence top, and no correction for images while both holes stay compact, so its change from a competing phase is the surer mark. Its error bar is how much the same change, taken from the depths alone, differs in LAK.

| Lines | Phase | Competing phase | Difference of the mean sums (eV) | The same in the competing phase (eV) | Change (eV) |
| --- | --- | --- | --- | --- | --- |
| Zn 2p − S 2p | F3-1 | ZnS | -252.787 | -252.620 | -0.17 ± 0.02 |
| Zn 2p − S 2p | F3-2 | ZnS | -252.726 | -252.620 | -0.11 ± 0.02 |
| Zn 2p − Cl 2p | F3-1 | ZnCl2 | -226.563 | -226.348 | -0.21 ± 0.03 |
| Zn 2p − Cl 2p | F3-2 | ZnCl2 | -226.581 | -226.348 | -0.23 ± 0.03 |
| Se 3d − Zn 2p | F3-1 | ZnSe | 266.072 | 266.404 | -0.33 ± 0.01 |
| Se 3d − Zn 2p | F3-2 | ZnSe | 266.075 | 266.404 | -0.33 ± 0.01 |
| Sb 3d − Se 3d | F3-1 | Sb2Se3 | -231.412 | -231.338 | -0.07 ± 0.01 |
| Sb 3d − Se 3d | F3-2 | Sb2Se3 | -231.432 | -231.338 | -0.09 ± 0.02 |

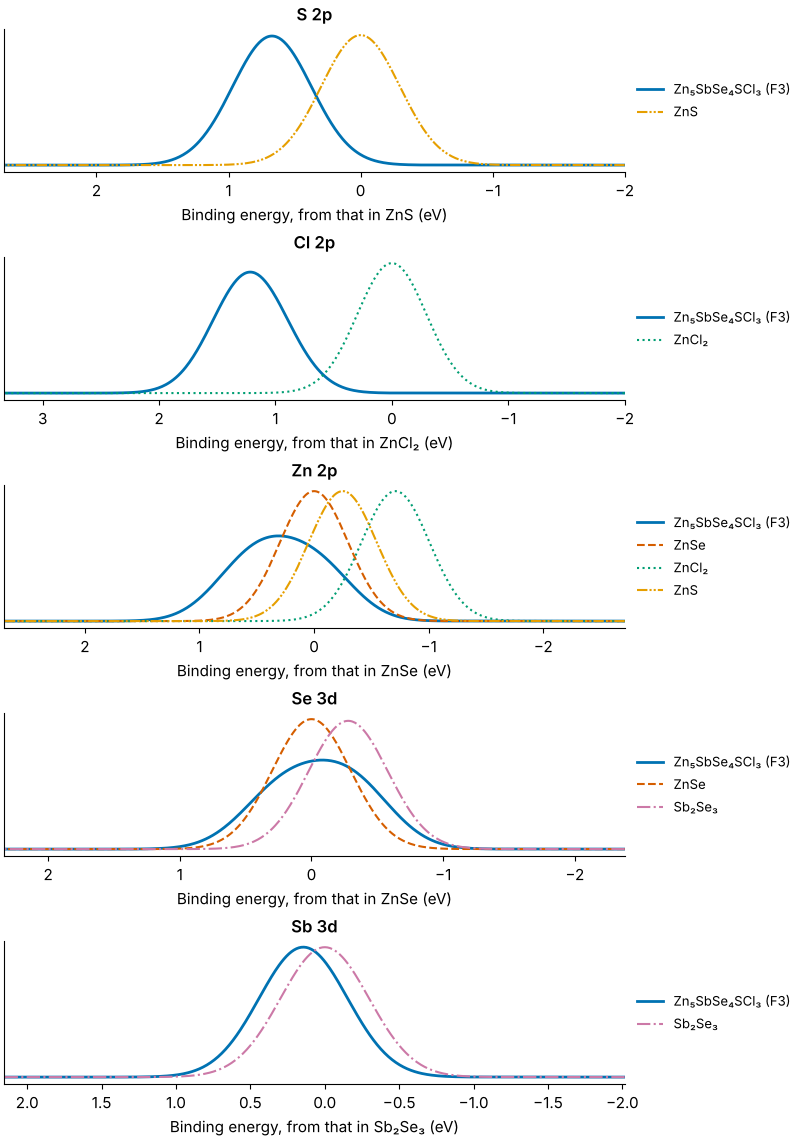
The core-level photoemission lines of Zn5SbSe4SCl3 (F3) and of its competing phases, with a core hole, in r²SCAN. Each crystal's energies are counted from its own valence top, or Fermi level if it has no gap, so unless both are metals, an offset between two crystals' lines includes the difference between those zeros. Each panel's zero is the mean line of the phase that its axis names. Lines are drawn 0.7 eV wide, without spin–orbit partners or satellites.

Each is the whole time from the start to the converged result. Like runs can differ several times over from one machine to another.

```
```

## Valence photoemission of Zn5SbSe4SCl3, polymorph F3

An X-ray ejects a valence electron from close to a nucleus, where its orbital is much as in the free atom. So the spectrum is the density of filled states, with each element's s, p, d and f parts weighted by that atomic shell's cross-section: I(E) = Σ (σ/s) × D(E), with s the share that is explained below. The weights fall at different rates as the photons harden, so two photon energies tell the orbitals apart.

The states are from r²SCAN, at a cutoff of 500 eV, on the structure that r²SCAN+rVV10 relaxed, and are repeated in LAK, a meta-GGA of another design, for an error bar. Their energies are Kohn–Sham levels, which put localised bands at too small a binding energy. Spin–orbit splitting, satellites, lifetimes and the angle of emission are left out. Spectra are broadened to 0.6 eV at half height.

A cross-section is for a whole electron, while D(E) counts only the part of each state that lies inside the atoms' spheres. So each cross-section is divided by the share of the free atom's orbital that lies inside the same sphere. That is rough where the share is small, as for a cation's empty outer shells.

Nothing bound by more than 34 eV is shown.

Orderings of polymorph F3: F3-1, Pm, 14 atoms, standing for orderings with 54% of the polymorph's weight at 300 K; F3-2, P1, 28 atoms, standing for orderings with 38% of the polymorph's weight at 300 K.

For reference, ZnSe, ZnCl2, Sb2Se3 and ZnS are relaxed in the same way and put through the same calculation. They made up the lowest mixture of competing phases at 0 K in the learned potential of the structure search. DFT may favour another mixture, so a sample that split could hold other phases, with other spectra.

The cross-sections are calculated for free atoms in their ground configurations, in the Hartree–Fock–Slater model, without relativity. For each electron of a shell l they are σ = (4π²αω/3)[l R(l − 1)² + (l + 1) R(l + 1)²]/(2l + 1), with R the radial dipole integral to the continuum. Each orbital is given the cross-section of the element's outermost shell of that kind. Where the filled s or p shell beneath is in the valence too, states within 6 eV of that deep band's peak are given the deep shell's cross-section instead. A d or f part with no such shell in the valence is mostly the neighbours' tails, and gets no weight.

| Shell | Level in the free atom (eV) | Barns per electron at 1.5 keV | Barns per electron at 6 keV | Radius set for the sphere (Å) | Share inside it |
| --- | --- | --- | --- | --- | --- |
| S 3s | -20.8 | 975 | 33.4 | 1.1 | 0.783 |
| S 3p | -10.3 | 255 | 2.46 | 1.1 | 0.62 |
| Cl 3s | -24.7 | 1230 | 44.4 | 1.1 | 0.851 |
| Cl 3p | -12.3 | 378 | 3.89 | 1.1 | 0.719 |
| Zn 4s | -8.4 | 408 | 22.3 | 1.22 | 0.432 |
| Zn 4p | -3.8 | 107 | 2.31 | 1.22 | 0.129 |
| Zn 3d | -17.1 | 1080 | 5.15 | 1.22 | 0.985 |
| Se 4s | -20.4 | 1070 | 63.6 | 1.2 | 0.805 |
| Se 4p | -9.6 | 695 | 18 | 1.2 | 0.602 |
| Sb 5s | -14.9 | 737 | 50.7 | 1.39 | 0.737 |
| Sb 5p | -7.3 | 516 | 23.3 | 1.39 | 0.503 |
| Sb 4d | -43.0 | 4230 | 58.2 | 1.39 | 0.998 |

### Zn5SbSe4SCl3, polymorph F3, ordering F3-1

In r²SCAN, on a 7×4×2 mesh, the highest filled level is at 2.1866 eV. The settings and the last cycles are below, and then, as a sample of VASP's projections, those of the highest filled band at the first k-point. The atoms are 1 S, 3 Cl, 5 Zn, 4 Se, 1 Sb, in that order.

```
ENCUT = 500
ISMEAR = 0
SIGMA = 0.03
METAGGA = R2SCAN
LORBIT = 1
RWIGS = 1.1 1.1 1.22 1.2 1.39

       N       E                     dE             d eps       ncg     rms          rms(c)
DAV:   7    -0.166248319779E+03    0.11887E-04   -0.30427E-04  7188   0.424E-01    0.149E-02
DAV:   8    -0.166248316751E+03    0.30277E-05   -0.75268E-05  4864   0.176E-01
   1 F= -.16624832E+03 E0= -.16624832E+03  d E =-.104940E-24

band    63 # energy    2.15667359 # occ.  2.00000000
ion      s     py     pz     px    dxy    dyz    dz2    dxz  x2-y2  fy3x2   fxyz   fyz2    fz3   fxz2   fzx2    fx3    tot
    1  0.001  0.000  0.000  0.000  0.000  0.000  0.000  0.000  0.000  0.000  0.000  0.000  0.000  0.000  0.000  0.000  0.001
    2  0.001  0.000  0.001  0.000  0.000  0.000  0.000  0.000  0.000  0.000  0.000  0.000  0.000  0.000  0.000  0.000  0.003
    3  0.001  0.006  0.001  0.000  0.000  0.000  0.000  0.000  0.000  0.000  0.000  0.000  0.000  0.000  0.000  0.000  0.008
    4  0.000  0.000  0.004  0.000  0.000  0.000  0.000  0.000  0.000  0.000  0.000  0.000  0.000  0.000  0.000  0.000  0.004
    5  0.001  0.000  0.000  0.000  0.000  0.000  0.000  0.000  0.000  0.000  0.000  0.000  0.000  0.000  0.000  0.000  0.001
    6  0.007  0.000  0.002  0.000  0.000  0.000  0.000  0.000  0.004  0.000  0.000  0.000  0.000  0.000  0.000  0.000  0.014
    7  0.001  0.020  0.003  0.000  0.000  0.005  0.000  0.000  0.040  0.000  0.000  0.000  0.000  0.000  0.001  0.000  0.069
    8  0.001  0.000  0.000  0.000  0.000  0.000  0.000  0.000  0.000  0.000  0.000  0.000  0.000  0.000  0.000  0.000  0.002
    9  0.001  0.000  0.000  0.000  0.000  0.000  0.000  0.000  0.000  0.000  0.000  0.000  0.000  0.000  0.000  0.000  0.002
   10  0.004  0.029  0.014  0.000  0.000  0.000  0.000  0.000  0.000  0.000  0.000  0.000  0.000  0.000  0.000  0.000  0.047
   11  0.001  0.225  0.026  0.000  0.000  0.000  0.000  0.000  0.001  0.000  0.000  0.000  0.000  0.000  0.000  0.000  0.254
   12  0.001  0.000  0.007  0.000  0.000  0.000  0.000  0.000  0.000  0.000  0.000  0.000  0.000  0.000  0.000  0.000  0.008
   13  0.000  0.150  0.048  0.000  0.000  0.001  0.000  0.000  0.000  0.000  0.000  0.000  0.000  0.000  0.000  0.000  0.198
   14  0.006  0.004  0.007  0.000  0.000  0.001  0.000  0.000  0.002  0.000  0.000  0.002  0.000  0.000  0.001  0.000  0.023
tot    0.026  0.435  0.113  0.000  0.000  0.008  0.001  0.000  0.047  0.000  0.000  0.002  0.000  0.000  0.002  0.000  0.635
```

In LAK, on a 7×4×2 mesh, the highest filled level is at 2.3566 eV. The settings and the last cycles are below, and then, as a sample of VASP's projections, those of the highest filled band at the first k-point. The atoms are 1 S, 3 Cl, 5 Zn, 4 Se, 1 Sb, in that order.

```
ENCUT = 500
ISMEAR = 0
SIGMA = 0.03
METAGGA = LAK
LORBIT = 1
RWIGS = 1.1 1.1 1.22 1.2 1.39

       N       E                     dE             d eps       ncg     rms          rms(c)
DAV:   7     0.148441239515E+03   -0.71209E-04   -0.55078E-04  8128   0.527E-01    0.271E-02
DAV:   8     0.148441243210E+03    0.36947E-05   -0.94650E-05  5628   0.241E-01
   1 F= 0.14844124E+03 E0= 0.14844124E+03  d E =-.275164E-13

band    63 # energy    2.31601031 # occ.  2.00000000
ion      s     py     pz     px    dxy    dyz    dz2    dxz  x2-y2  fy3x2   fxyz   fyz2    fz3   fxz2   fzx2    fx3    tot
    1  0.001  0.000  0.000  0.000  0.000  0.000  0.000  0.000  0.000  0.000  0.000  0.000  0.000  0.000  0.000  0.000  0.001
    2  0.001  0.000  0.002  0.000  0.000  0.000  0.000  0.000  0.000  0.000  0.000  0.000  0.000  0.000  0.000  0.000  0.004
    3  0.001  0.006  0.002  0.000  0.000  0.000  0.000  0.000  0.000  0.000  0.000  0.000  0.000  0.000  0.000  0.000  0.009
    4  0.000  0.000  0.002  0.000  0.000  0.000  0.000  0.000  0.000  0.000  0.000  0.000  0.000  0.000  0.000  0.000  0.003
    5  0.001  0.000  0.000  0.000  0.000  0.000  0.000  0.000  0.000  0.000  0.000  0.000  0.000  0.000  0.000  0.000  0.002
    6  0.007  0.000  0.002  0.000  0.000  0.000  0.000  0.000  0.005  0.000  0.000  0.000  0.000  0.000  0.000  0.000  0.015
    7  0.000  0.018  0.002  0.000  0.000  0.005  0.000  0.000  0.041  0.000  0.000  0.000  0.000  0.000  0.001  0.000  0.068
    8  0.001  0.000  0.000  0.000  0.000  0.000  0.000  0.000  0.000  0.000  0.000  0.000  0.000  0.000  0.000  0.000  0.002
    9  0.001  0.000  0.000  0.000  0.000  0.000  0.000  0.000  0.000  0.000  0.000  0.000  0.000  0.000  0.000  0.000  0.002
   10  0.004  0.040  0.011  0.000  0.000  0.000  0.000  0.000  0.000  0.000  0.000  0.000  0.000  0.000  0.000  0.000  0.055
   11  0.001  0.213  0.020  0.000  0.000  0.000  0.000  0.000  0.001  0.000  0.000  0.000  0.000  0.000  0.000  0.000  0.235
   12  0.001  0.000  0.005  0.000  0.000  0.000  0.000  0.000  0.000  0.000  0.000  0.000  0.000  0.000  0.000  0.000  0.006
   13  0.000  0.130  0.067  0.000  0.000  0.001  0.000  0.000  0.000  0.000  0.000  0.000  0.000  0.000  0.000  0.000  0.198
   14  0.011  0.005  0.011  0.000  0.000  0.001  0.000  0.000  0.001  0.000  0.000  0.002  0.000  0.000  0.001  0.000  0.032
tot    0.031  0.413  0.126  0.000  0.000  0.008  0.001  0.000  0.048  0.000  0.000  0.002  0.000  0.000  0.002  0.000  0.632
```

The filled states of r²SCAN, per eV and atom, summed from VASP's projections with a Gaussian of standard deviation 0.15 eV, and the two spectra in barns per eV and atom, are below. Rows with next to no filled states are left out.

| Binding energy (eV) | S s | S p | Cl s | Cl p | Zn s | Zn p | Zn d | Se s | Se p | Sb s | Sb p | Sb d | At 1.5 keV | At 6 keV |
| --- | --- | --- | --- | --- | --- | --- | --- | --- | --- | --- | --- | --- | --- | --- |
| -0.2 | 0.000 | 0.000 | 0.000 | 0.000 | 0.000 | 0.000 | 0.001 | 0.000 | 0.007 | 0.001 | 0.001 | 0.000 | 34.3 | 0.958 |
| 0.0 | 0.000 | 0.000 | 0.000 | 0.003 | 0.001 | 0.002 | 0.005 | 0.000 | 0.048 | 0.005 | 0.004 | 0.000 | 86.8 | 2.4 |
| 0.2 | 0.000 | 0.001 | 0.000 | 0.007 | 0.001 | 0.006 | 0.011 | 0.001 | 0.107 | 0.010 | 0.009 | 0.001 | 149 | 4.03 |
| 0.4 | 0.000 | 0.001 | 0.000 | 0.006 | 0.001 | 0.008 | 0.014 | 0.001 | 0.131 | 0.008 | 0.009 | 0.001 | 198 | 5.2 |
| 0.6 | 0.000 | 0.002 | 0.000 | 0.007 | 0.001 | 0.011 | 0.018 | 0.001 | 0.152 | 0.005 | 0.008 | 0.001 | 239 | 6.04 |
| 0.8 | 0.000 | 0.005 | 0.000 | 0.011 | 0.002 | 0.017 | 0.024 | 0.001 | 0.192 | 0.003 | 0.007 | 0.001 | 280 | 6.88 |
| 1.0 | 0.000 | 0.012 | 0.000 | 0.018 | 0.002 | 0.021 | 0.029 | 0.002 | 0.202 | 0.004 | 0.009 | 0.002 | 315 | 7.57 |
| 1.2 | 0.000 | 0.020 | 0.000 | 0.033 | 0.003 | 0.022 | 0.032 | 0.002 | 0.196 | 0.004 | 0.010 | 0.002 | 346 | 8.13 |
| 1.4 | 0.000 | 0.032 | 0.000 | 0.056 | 0.004 | 0.027 | 0.041 | 0.002 | 0.209 | 0.005 | 0.012 | 0.002 | 383 | 8.73 |
| 1.6 | 0.000 | 0.056 | 0.001 | 0.082 | 0.006 | 0.033 | 0.052 | 0.003 | 0.215 | 0.005 | 0.015 | 0.002 | 411 | 9.06 |
| 1.8 | 0.000 | 0.072 | 0.001 | 0.101 | 0.007 | 0.034 | 0.055 | 0.003 | 0.187 | 0.004 | 0.013 | 0.002 | 411 | 8.71 |
| 2.0 | 0.000 | 0.074 | 0.000 | 0.125 | 0.007 | 0.030 | 0.051 | 0.003 | 0.143 | 0.002 | 0.014 | 0.001 | 404 | 8.17 |
| 2.2 | 0.001 | 0.065 | 0.001 | 0.203 | 0.008 | 0.027 | 0.055 | 0.003 | 0.129 | 0.002 | 0.021 | 0.002 | 418 | 8.08 |
| 2.4 | 0.001 | 0.054 | 0.001 | 0.300 | 0.009 | 0.029 | 0.062 | 0.004 | 0.130 | 0.002 | 0.024 | 0.002 | 436 | 8.18 |
| 2.6 | 0.000 | 0.041 | 0.001 | 0.305 | 0.009 | 0.027 | 0.056 | 0.004 | 0.111 | 0.001 | 0.023 | 0.002 | 428 | 7.96 |
| 2.8 | 0.001 | 0.034 | 0.001 | 0.266 | 0.010 | 0.024 | 0.051 | 0.004 | 0.095 | 0.001 | 0.024 | 0.001 | 405 | 7.62 |
| 3.0 | 0.001 | 0.036 | 0.001 | 0.255 | 0.010 | 0.027 | 0.055 | 0.005 | 0.093 | 0.002 | 0.026 | 0.001 | 393 | 7.5 |
| 3.2 | 0.001 | 0.031 | 0.001 | 0.243 | 0.012 | 0.029 | 0.059 | 0.005 | 0.092 | 0.002 | 0.026 | 0.001 | 386 | 7.53 |
| 3.4 | 0.001 | 0.026 | 0.001 | 0.227 | 0.017 | 0.029 | 0.060 | 0.006 | 0.092 | 0.001 | 0.024 | 0.001 | 372 | 7.44 |
| 3.6 | 0.001 | 0.022 | 0.001 | 0.185 | 0.020 | 0.025 | 0.054 | 0.006 | 0.085 | 0.002 | 0.021 | 0.001 | 347 | 7.13 |
| 3.8 | 0.001 | 0.023 | 0.002 | 0.180 | 0.021 | 0.025 | 0.053 | 0.006 | 0.075 | 0.002 | 0.018 | 0.001 | 317 | 6.64 |
| 4.0 | 0.001 | 0.020 | 0.002 | 0.146 | 0.022 | 0.021 | 0.047 | 0.005 | 0.061 | 0.002 | 0.015 | 0.001 | 282 | 6.1 |
| 4.2 | 0.002 | 0.016 | 0.002 | 0.107 | 0.029 | 0.015 | 0.048 | 0.007 | 0.059 | 0.002 | 0.014 | 0.001 | 241 | 5.51 |
| 4.4 | 0.002 | 0.011 | 0.001 | 0.057 | 0.026 | 0.008 | 0.038 | 0.006 | 0.042 | 0.001 | 0.009 | 0.000 | 202 | 4.88 |
| 4.6 | 0.002 | 0.010 | 0.002 | 0.035 | 0.030 | 0.005 | 0.036 | 0.004 | 0.037 | 0.000 | 0.006 | 0.000 | 190 | 4.8 |
| 4.8 | 0.002 | 0.011 | 0.003 | 0.048 | 0.048 | 0.006 | 0.049 | 0.004 | 0.052 | 0.000 | 0.007 | 0.000 | 215 | 5.51 |
| 5.0 | 0.002 | 0.017 | 0.004 | 0.066 | 0.064 | 0.007 | 0.066 | 0.004 | 0.056 | 0.000 | 0.006 | 0.000 | 246 | 6.19 |
| 5.2 | 0.001 | 0.029 | 0.004 | 0.087 | 0.073 | 0.007 | 0.083 | 0.003 | 0.040 | 0.000 | 0.003 | 0.000 | 246 | 5.97 |
| 5.4 | 0.001 | 0.025 | 0.003 | 0.065 | 0.056 | 0.004 | 0.065 | 0.002 | 0.022 | 0.000 | 0.001 | 0.000 | 210 | 4.77 |
| 5.6 | 0.000 | 0.015 | 0.001 | 0.038 | 0.033 | 0.002 | 0.040 | 0.001 | 0.011 | 0.000 | 0.000 | 0.000 | 227 | 3.63 |
| 5.8 | 0.001 | 0.008 | 0.001 | 0.031 | 0.021 | 0.002 | 0.114 | 0.001 | 0.006 | 0.000 | 0.000 | 0.000 | 509 | 4.28 |
| 6.0 | 0.001 | 0.003 | 0.001 | 0.015 | 0.010 | 0.001 | 0.808 | 0.006 | 0.009 | 0.003 | 0.001 | 0.000 | 1280 | 7.98 |
| 6.2 | 0.001 | 0.002 | 0.002 | 0.011 | 0.008 | 0.001 | 2.331 | 0.010 | 0.027 | 0.006 | 0.003 | 0.000 | 2380 | 13.7 |
| 6.4 | 0.002 | 0.003 | 0.004 | 0.023 | 0.012 | 0.002 | 3.249 | 0.006 | 0.045 | 0.004 | 0.003 | 0.000 | 3250 | 18.1 |
| 6.6 | 0.001 | 0.008 | 0.005 | 0.041 | 0.014 | 0.003 | 3.482 | 0.002 | 0.047 | 0.001 | 0.001 | 0.000 | 3470 | 19.1 |
| 6.8 | 0.000 | 0.025 | 0.004 | 0.069 | 0.017 | 0.005 | 2.817 | 0.001 | 0.037 | 0.000 | 0.000 | 0.000 | 3030 | 16.7 |
| 7.0 | 0.000 | 0.048 | 0.002 | 0.085 | 0.016 | 0.006 | 2.027 | 0.000 | 0.017 | 0.000 | 0.000 | 0.000 | 2180 | 12 |
| 7.2 | 0.000 | 0.026 | 0.000 | 0.052 | 0.007 | 0.003 | 0.917 | 0.000 | 0.003 | 0.000 | 0.000 | 0.000 | 1220 | 6.68 |
| 7.4 | 0.000 | 0.003 | 0.000 | 0.010 | 0.001 | 0.000 | 0.135 | 0.000 | 0.000 | 0.000 | 0.000 | 0.000 | 471 | 2.58 |
| 7.6 | 0.000 | 0.000 | 0.000 | 0.000 | 0.000 | 0.000 | 0.005 | 0.000 | 0.000 | 0.000 | 0.000 | 0.000 | 116 | 0.689 |
| 8.0 | 0.000 | 0.000 | 0.000 | 0.000 | 0.000 | 0.000 | 0.001 | 0.002 | 0.001 | 0.006 | 0.000 | 0.000 | 33.8 | 1.85 |
| 8.2 | 0.000 | 0.000 | 0.000 | 0.000 | 0.001 | 0.000 | 0.006 | 0.014 | 0.006 | 0.043 | 0.000 | 0.000 | 78 | 4.47 |
| 8.4 | 0.000 | 0.000 | 0.000 | 0.001 | 0.001 | 0.001 | 0.009 | 0.026 | 0.013 | 0.091 | 0.000 | 0.000 | 117 | 6.77 |
| 8.6 | 0.000 | 0.000 | 0.000 | 0.000 | 0.001 | 0.000 | 0.005 | 0.020 | 0.012 | 0.083 | 0.000 | 0.000 | 119 | 6.98 |
| 8.8 | 0.000 | 0.000 | 0.000 | 0.000 | 0.000 | 0.000 | 0.003 | 0.012 | 0.009 | 0.065 | 0.001 | 0.000 | 90.7 | 5.36 |
| 9.0 | 0.000 | 0.000 | 0.000 | 0.000 | 0.000 | 0.000 | 0.001 | 0.005 | 0.005 | 0.032 | 0.000 | 0.000 | 51.6 | 3.06 |
| 9.2 | 0.000 | 0.000 | 0.000 | 0.000 | 0.000 | 0.000 | 0.000 | 0.001 | 0.001 | 0.004 | 0.000 | 0.000 | 19.8 | 1.18 |
| 12.0 | 0.000 | 0.000 | 0.000 | 0.000 | 0.000 | 0.000 | 0.000 | 0.004 | 0.000 | 0.000 | 0.000 | 0.000 | 52.7 | 2.99 |
| 12.2 | 0.000 | 0.000 | 0.000 | 0.000 | 0.001 | 0.002 | 0.003 | 0.075 | 0.000 | 0.000 | 0.001 | 0.000 | 160 | 9.09 |
| 12.4 | 0.000 | 0.000 | 0.000 | 0.000 | 0.003 | 0.005 | 0.009 | 0.262 | 0.001 | 0.001 | 0.002 | 0.001 | 297 | 16.9 |
| 12.6 | 0.001 | 0.000 | 0.000 | 0.000 | 0.004 | 0.005 | 0.008 | 0.290 | 0.002 | 0.004 | 0.004 | 0.001 | 379 | 21.5 |
| 12.8 | 0.005 | 0.000 | 0.000 | 0.000 | 0.006 | 0.004 | 0.007 | 0.253 | 0.002 | 0.004 | 0.004 | 0.001 | 406 | 22.7 |
| 13.0 | 0.027 | 0.000 | 0.001 | 0.000 | 0.007 | 0.006 | 0.011 | 0.289 | 0.001 | 0.004 | 0.003 | 0.001 | 418 | 22.5 |
| 13.2 | 0.087 | 0.000 | 0.001 | 0.000 | 0.008 | 0.007 | 0.012 | 0.209 | 0.001 | 0.004 | 0.002 | 0.000 | 403 | 20.3 |
| 13.4 | 0.143 | 0.000 | 0.002 | 0.000 | 0.009 | 0.006 | 0.010 | 0.107 | 0.001 | 0.007 | 0.001 | 0.000 | 353 | 16.7 |
| 13.6 | 0.117 | 0.000 | 0.003 | 0.000 | 0.009 | 0.004 | 0.006 | 0.088 | 0.001 | 0.010 | 0.002 | 0.000 | 281 | 13.1 |
| 13.8 | 0.044 | 0.000 | 0.002 | 0.000 | 0.005 | 0.002 | 0.002 | 0.077 | 0.001 | 0.013 | 0.001 | 0.000 | 197 | 9.68 |
| 14.0 | 0.005 | 0.000 | 0.001 | 0.000 | 0.002 | 0.000 | 0.001 | 0.067 | 0.001 | 0.014 | 0.001 | 0.000 | 119 | 6.31 |
| 14.2 | 0.000 | 0.000 | 0.000 | 0.000 | 0.001 | 0.000 | 0.000 | 0.024 | 0.000 | 0.005 | 0.000 | 0.000 | 56.6 | 3.2 |
| 14.4 | 0.000 | 0.000 | 0.000 | 0.000 | 0.000 | 0.000 | 0.000 | 0.002 | 0.000 | 0.001 | 0.000 | 0.000 | 18.9 | 1.1 |
| 15.2 | 0.000 | 0.000 | 0.001 | 0.000 | 0.000 | 0.000 | 0.000 | 0.000 | 0.000 | 0.000 | 0.000 | 0.000 | 60.2 | 2.15 |
| 15.4 | 0.000 | 0.000 | 0.051 | 0.000 | 0.000 | 0.001 | 0.001 | 0.000 | 0.000 | 0.000 | 0.000 | 0.000 | 238 | 8.51 |
| 15.6 | 0.000 | 0.000 | 0.409 | 0.001 | 0.004 | 0.005 | 0.006 | 0.001 | 0.000 | 0.000 | 0.000 | 0.000 | 528 | 18.9 |
| 15.8 | 0.001 | 0.000 | 0.682 | 0.002 | 0.008 | 0.007 | 0.009 | 0.001 | 0.000 | 0.000 | 0.000 | 0.000 | 669 | 23.9 |
| 16.0 | 0.001 | 0.000 | 0.332 | 0.001 | 0.006 | 0.003 | 0.004 | 0.001 | 0.000 | 0.000 | 0.000 | 0.000 | 499 | 17.9 |
| 16.2 | 0.000 | 0.000 | 0.073 | 0.000 | 0.002 | 0.000 | 0.001 | 0.000 | 0.000 | 0.000 | 0.000 | 0.000 | 227 | 8.15 |
| 16.4 | 0.000 | 0.000 | 0.005 | 0.000 | 0.000 | 0.000 | 0.000 | 0.000 | 0.000 | 0.000 | 0.000 | 0.000 | 64.3 | 2.32 |
| 29.2 | 0.000 | 0.000 | 0.000 | 0.000 | 0.000 | 0.000 | 0.000 | 0.000 | 0.000 | 0.000 | 0.000 | 0.008 | 636 | 8.76 |
| 29.4 | 0.000 | 0.000 | 0.000 | 0.000 | 0.000 | 0.000 | 0.000 | 0.000 | 0.000 | 0.000 | 0.000 | 0.237 | 2200 | 30.3 |
| 29.6 | 0.000 | 0.000 | 0.000 | 0.000 | 0.000 | 0.000 | 0.000 | 0.000 | 0.000 | 0.000 | 0.000 | 1.377 | 4180 | 57.6 |
| 29.8 | 0.000 | 0.000 | 0.000 | 0.000 | 0.000 | 0.000 | 0.000 | 0.000 | 0.000 | 0.000 | 0.000 | 1.551 | 4370 | 60.2 |
| 30.0 | 0.000 | 0.000 | 0.000 | 0.000 | 0.000 | 0.000 | 0.000 | 0.000 | 0.000 | 0.000 | 0.000 | 0.343 | 2510 | 34.6 |
| 30.2 | 0.000 | 0.000 | 0.000 | 0.000 | 0.000 | 0.000 | 0.000 | 0.000 | 0.000 | 0.000 | 0.000 | 0.015 | 796 | 11 |

The peaks at 1.5 keV are below. A peak's place in LAK is the energy that has the same share of the electrons above it.

| Phase | Binding energy (eV) | In LAK (eV) | Height (b/eV per atom) | Made of |
| --- | --- | --- | --- | --- |
| F3-1 | 2.4 ± 0.1 | 2.5 | 436 | Se p 33%, Cl p 32%, Zn d 14% |
| F3-1 | 5.1 ± <0.1 | 5.1 | 251 | Zn d 30%, Zn s 23%, Se p 20%, Cl p 15% |
| F3-1 | 6.6 ± <0.1 | 6.6 | 3470 | Zn d 97% |
| F3-1 | 8.5 ± 0.1 | 8.4 | 123 | Sb s 61%, Se s 21%, Se p 10% |
| F3-1 | 13.0 ± <0.1 | 13.0 | 418 | Se s 79%, S s 12% |
| F3-1 | 15.8 ± 0.3 | 16.1 | 669 | Cl s 97% |
| F3-1 | 29.7 ± 0.2 | 29.9 | 4610 | Sb d 100% |

### Zn5SbSe4SCl3, polymorph F3, ordering F3-2

In r²SCAN, on a 4×4×2 mesh, the highest filled level is at 2.1418 eV. The settings and the last cycles are below, and then, as a sample of VASP's projections, those of the highest filled band at the first k-point. The atoms are 2 S, 6 Cl, 10 Zn, 8 Se, 2 Sb, in that order.

```
ENCUT = 500
ISMEAR = 0
SIGMA = 0.03
METAGGA = R2SCAN
LORBIT = 1
RWIGS = 1.1 1.1 1.22 1.2 1.39

       N       E                     dE             d eps       ncg     rms          rms(c)
DAV:  10    -0.332465966942E+03   -0.33530E-05   -0.41664E-04  7688   0.198E-01    0.105E-02
DAV:  11    -0.332465952326E+03    0.14616E-04   -0.37582E-05  4472   0.107E-01
   1 F= -.33246595E+03 E0= -.33246595E+03  d E =-.568853E-12

band   126 # energy    2.09818155 # occ.  2.00000000
ion      s     py     pz     px    dxy    dyz    dz2    dxz  x2-y2  fy3x2   fxyz   fyz2    fz3   fxz2   fzx2    fx3    tot
    1  0.000  0.000  0.000  0.000  0.000  0.000  0.000  0.000  0.000  0.000  0.000  0.000  0.000  0.000  0.000  0.000  0.001
    2  0.001  0.000  0.002  0.000  0.000  0.000  0.000  0.000  0.000  0.000  0.000  0.000  0.000  0.000  0.000  0.000  0.003
    3  0.001  0.000  0.001  0.000  0.000  0.000  0.000  0.000  0.000  0.000  0.000  0.000  0.000  0.000  0.000  0.000  0.002
    4  0.001  0.001  0.001  0.002  0.000  0.000  0.000  0.000  0.000  0.000  0.000  0.000  0.000  0.000  0.000  0.000  0.004
    5  0.000  0.000  0.001  0.000  0.000  0.000  0.000  0.000  0.000  0.000  0.000  0.000  0.000  0.000  0.000  0.000  0.002
    6  0.001  0.000  0.001  0.000  0.000  0.000  0.000  0.000  0.000  0.000  0.000  0.000  0.000  0.000  0.000  0.000  0.002
    7  0.001  0.001  0.001  0.003  0.000  0.000  0.000  0.000  0.000  0.000  0.000  0.000  0.000  0.000  0.000  0.000  0.005
    8  0.000  0.000  0.001  0.000  0.000  0.000  0.000  0.000  0.000  0.000  0.000  0.000  0.000  0.000  0.000  0.000  0.002
    9  0.001  0.000  0.000  0.000  0.000  0.000  0.000  0.000  0.000  0.000  0.000  0.000  0.000  0.000  0.000  0.000  0.001
   10  0.004  0.000  0.001  0.000  0.002  0.000  0.000  0.000  0.000  0.000  0.000  0.000  0.000  0.000  0.000  0.000  0.007
   11  0.000  0.003  0.001  0.007  0.016  0.001  0.000  0.002  0.004  0.000  0.000  0.000  0.000  0.000  0.000  0.000  0.034
   12  0.001  0.000  0.000  0.000  0.000  0.000  0.000  0.000  0.000  0.000  0.000  0.000  0.000  0.000  0.000  0.000  0.001
   13  0.000  0.000  0.000  0.000  0.000  0.000  0.000  0.000  0.000  0.000  0.000  0.000  0.000  0.000  0.000  0.000  0.001
   14  0.001  0.000  0.000  0.000  0.000  0.000  0.000  0.000  0.000  0.000  0.000  0.000  0.000  0.000  0.000  0.000  0.001
   15  0.004  0.000  0.001  0.000  0.002  0.000  0.000  0.000  0.000  0.000  0.000  0.000  0.000  0.000  0.000  0.000  0.007
   16  0.000  0.002  0.001  0.007  0.016  0.001  0.000  0.002  0.004  0.000  0.000  0.000  0.000  0.000  0.000  0.000  0.034
   17  0.001  0.000  0.000  0.000  0.000  0.000  0.000  0.000  0.000  0.000  0.000  0.000  0.000  0.000  0.000  0.000  0.001
   18  0.000  0.000  0.000  0.000  0.000  0.000  0.000  0.000  0.000  0.000  0.000  0.000  0.000  0.000  0.000  0.000  0.001
   19  0.002  0.005  0.006  0.013  0.000  0.000  0.000  0.000  0.000  0.000  0.000  0.000  0.000  0.000  0.000  0.000  0.025
   20  0.001  0.030  0.012  0.083  0.000  0.000  0.000  0.000  0.000  0.000  0.000  0.000  0.000  0.000  0.000  0.000  0.126
   21  0.001  0.000  0.003  0.000  0.000  0.000  0.000  0.000  0.000  0.000  0.000  0.000  0.000  0.000  0.000  0.000  0.004
   22  0.000  0.020  0.029  0.052  0.000  0.000  0.000  0.000  0.000  0.000  0.000  0.000  0.000  0.000  0.000  0.000  0.102
   23  0.002  0.004  0.006  0.013  0.000  0.000  0.000  0.000  0.000  0.000  0.000  0.000  0.000  0.000  0.000  0.000  0.025
   24  0.000  0.000  0.000  0.000  0.000  0.000  0.000  0.000  0.000  0.000  0.000  0.000  0.000  0.000  0.000  0.000  0.001
   25  0.001  0.028  0.010  0.080  0.000  0.000  0.000  0.000  0.000  0.000  0.000  0.000  0.000  0.000  0.000  0.000  0.119
   26  0.000  0.018  0.028  0.054  0.000  0.000  0.000  0.000  0.000  0.000  0.000  0.000  0.000  0.000  0.000  0.000  0.100
   27  0.004  0.001  0.004  0.002  0.001  0.000  0.000  0.000  0.000  0.000  0.001  0.000  0.000  0.001  0.000  0.000  0.013
   28  0.004  0.001  0.004  0.002  0.001  0.000  0.000  0.000  0.000  0.000  0.001  0.000  0.000  0.001  0.000  0.000  0.013
tot    0.028  0.113  0.113  0.318  0.037  0.002  0.001  0.006  0.009  0.000  0.002  0.001  0.000  0.002  0.000  0.000  0.634
```

In LAK, on a 4×4×2 mesh, the highest filled level is at 2.3145 eV. The settings and the last cycles are below, and then, as a sample of VASP's projections, those of the highest filled band at the first k-point. The atoms are 2 S, 6 Cl, 10 Zn, 8 Se, 2 Sb, in that order.

```
ENCUT = 500
ISMEAR = 0
SIGMA = 0.03
METAGGA = LAK
LORBIT = 1
RWIGS = 1.1 1.1 1.22 1.2 1.39

       N       E                     dE             d eps       ncg     rms          rms(c)
DAV:  11     0.296912812788E+03    0.16267E-03   -0.28867E-04  6592   0.635E-01    0.142E-02
DAV:  12     0.296912786489E+03   -0.26298E-04   -0.61854E-05  4656   0.198E-01
   1 F= 0.29691279E+03 E0= 0.29691279E+03  d E =-.333452E-31

band   126 # energy    2.25778795 # occ.  2.00000000
ion      s     py     pz     px    dxy    dyz    dz2    dxz  x2-y2  fy3x2   fxyz   fyz2    fz3   fxz2   fzx2    fx3    tot
    1  0.001  0.000  0.000  0.000  0.000  0.000  0.000  0.000  0.000  0.000  0.000  0.000  0.000  0.000  0.000  0.000  0.001
    2  0.000  0.000  0.002  0.000  0.000  0.000  0.000  0.000  0.000  0.000  0.000  0.000  0.000  0.000  0.000  0.000  0.002
    3  0.001  0.000  0.002  0.000  0.000  0.000  0.000  0.000  0.000  0.000  0.000  0.000  0.000  0.000  0.000  0.000  0.003
    4  0.001  0.001  0.001  0.002  0.000  0.000  0.000  0.000  0.000  0.000  0.000  0.000  0.000  0.000  0.000  0.000  0.005
    5  0.000  0.000  0.001  0.000  0.000  0.000  0.000  0.000  0.000  0.000  0.000  0.000  0.000  0.000  0.000  0.000  0.001
    6  0.001  0.000  0.002  0.000  0.000  0.000  0.000  0.000  0.000  0.000  0.000  0.000  0.000  0.000  0.000  0.000  0.003
    7  0.001  0.001  0.001  0.003  0.000  0.000  0.000  0.000  0.000  0.000  0.000  0.000  0.000  0.000  0.000  0.000  0.005
    8  0.000  0.000  0.001  0.000  0.000  0.000  0.000  0.000  0.000  0.000  0.000  0.000  0.000  0.000  0.000  0.000  0.001
    9  0.001  0.000  0.000  0.000  0.000  0.000  0.000  0.000  0.000  0.000  0.000  0.000  0.000  0.000  0.000  0.000  0.001
   10  0.004  0.000  0.001  0.000  0.002  0.000  0.000  0.000  0.001  0.000  0.000  0.000  0.000  0.000  0.000  0.000  0.008
   11  0.000  0.002  0.001  0.006  0.015  0.001  0.000  0.002  0.004  0.000  0.000  0.000  0.000  0.000  0.000  0.000  0.032
   12  0.001  0.000  0.000  0.000  0.000  0.000  0.000  0.000  0.000  0.000  0.000  0.000  0.000  0.000  0.000  0.000  0.001
   13  0.000  0.000  0.000  0.000  0.000  0.000  0.000  0.000  0.000  0.000  0.000  0.000  0.000  0.000  0.000  0.000  0.001
   14  0.001  0.000  0.000  0.000  0.000  0.000  0.000  0.000  0.000  0.000  0.000  0.000  0.000  0.000  0.000  0.000  0.001
   15  0.004  0.000  0.001  0.000  0.002  0.000  0.000  0.000  0.001  0.000  0.000  0.000  0.000  0.000  0.000  0.000  0.007
   16  0.000  0.002  0.001  0.006  0.015  0.001  0.000  0.002  0.004  0.000  0.000  0.000  0.000  0.000  0.000  0.000  0.032
   17  0.001  0.000  0.000  0.000  0.000  0.000  0.000  0.000  0.000  0.000  0.000  0.000  0.000  0.000  0.000  0.000  0.001
   18  0.000  0.000  0.000  0.000  0.000  0.000  0.000  0.000  0.000  0.000  0.000  0.000  0.000  0.000  0.000  0.000  0.001
   19  0.002  0.007  0.004  0.019  0.000  0.000  0.000  0.000  0.000  0.000  0.000  0.000  0.000  0.000  0.000  0.000  0.032
   20  0.001  0.027  0.007  0.076  0.000  0.000  0.000  0.000  0.000  0.000  0.000  0.000  0.000  0.000  0.000  0.000  0.112
   21  0.000  0.000  0.002  0.000  0.000  0.000  0.000  0.000  0.000  0.000  0.000  0.000  0.000  0.000  0.000  0.000  0.003
   22  0.000  0.016  0.042  0.043  0.000  0.000  0.000  0.000  0.000  0.000  0.000  0.000  0.000  0.000  0.000  0.000  0.102
   23  0.002  0.006  0.004  0.018  0.000  0.000  0.000  0.000  0.000  0.000  0.000  0.000  0.000  0.000  0.000  0.000  0.031
   24  0.001  0.000  0.000  0.000  0.000  0.000  0.000  0.000  0.000  0.000  0.000  0.000  0.000  0.000  0.000  0.000  0.001
   25  0.000  0.026  0.006  0.073  0.000  0.000  0.000  0.000  0.000  0.000  0.000  0.000  0.000  0.000  0.000  0.000  0.106
   26  0.000  0.015  0.040  0.044  0.000  0.000  0.000  0.000  0.000  0.000  0.000  0.000  0.000  0.000  0.000  0.000  0.100
   27  0.007  0.001  0.007  0.002  0.000  0.000  0.000  0.000  0.000  0.000  0.000  0.000  0.000  0.001  0.000  0.000  0.019
   28  0.007  0.001  0.007  0.002  0.000  0.000  0.000  0.000  0.000  0.000  0.000  0.000  0.000  0.001  0.000  0.000  0.019
tot    0.037  0.106  0.133  0.295  0.037  0.002  0.001  0.005  0.009  0.000  0.002  0.001  0.000  0.002  0.000  0.000  0.629
```

The filled states of r²SCAN, per eV and atom, summed from VASP's projections with a Gaussian of standard deviation 0.15 eV, and the two spectra in barns per eV and atom, are below. Rows with next to no filled states are left out.

| Binding energy (eV) | S s | S p | Cl s | Cl p | Zn s | Zn p | Zn d | Se s | Se p | Sb s | Sb p | Sb d | At 1.5 keV | At 6 keV |
| --- | --- | --- | --- | --- | --- | --- | --- | --- | --- | --- | --- | --- | --- | --- |
| -0.2 | 0.000 | 0.000 | 0.000 | 0.001 | 0.000 | 0.000 | 0.001 | 0.000 | 0.008 | 0.001 | 0.001 | 0.000 | 35.4 | 1 |
| 0.0 | 0.000 | 0.001 | 0.000 | 0.004 | 0.001 | 0.002 | 0.005 | 0.000 | 0.051 | 0.006 | 0.005 | 0.000 | 86.9 | 2.43 |
| 0.2 | 0.000 | 0.001 | 0.000 | 0.007 | 0.001 | 0.006 | 0.010 | 0.001 | 0.105 | 0.010 | 0.009 | 0.001 | 144 | 3.94 |
| 0.4 | 0.000 | 0.002 | 0.000 | 0.006 | 0.001 | 0.007 | 0.012 | 0.001 | 0.116 | 0.008 | 0.009 | 0.001 | 191 | 5.04 |
| 0.6 | 0.000 | 0.005 | 0.000 | 0.007 | 0.001 | 0.012 | 0.019 | 0.001 | 0.154 | 0.005 | 0.007 | 0.001 | 237 | 5.98 |
| 0.8 | 0.000 | 0.009 | 0.000 | 0.011 | 0.002 | 0.017 | 0.025 | 0.001 | 0.194 | 0.004 | 0.008 | 0.001 | 281 | 6.86 |
| 1.0 | 0.000 | 0.015 | 0.000 | 0.019 | 0.002 | 0.020 | 0.028 | 0.002 | 0.192 | 0.004 | 0.007 | 0.001 | 319 | 7.6 |
| 1.2 | 0.000 | 0.021 | 0.000 | 0.039 | 0.003 | 0.024 | 0.035 | 0.002 | 0.207 | 0.004 | 0.010 | 0.002 | 360 | 8.42 |
| 1.4 | 0.000 | 0.031 | 0.001 | 0.066 | 0.005 | 0.029 | 0.045 | 0.002 | 0.232 | 0.005 | 0.014 | 0.002 | 397 | 9.09 |
| 1.6 | 0.000 | 0.044 | 0.001 | 0.081 | 0.006 | 0.030 | 0.048 | 0.003 | 0.212 | 0.005 | 0.015 | 0.002 | 406 | 9.02 |
| 1.8 | 0.000 | 0.060 | 0.000 | 0.092 | 0.006 | 0.030 | 0.048 | 0.002 | 0.169 | 0.004 | 0.012 | 0.001 | 397 | 8.44 |
| 2.0 | 0.000 | 0.080 | 0.000 | 0.122 | 0.007 | 0.032 | 0.054 | 0.003 | 0.150 | 0.002 | 0.014 | 0.001 | 401 | 8.07 |
| 2.2 | 0.000 | 0.071 | 0.000 | 0.199 | 0.007 | 0.031 | 0.056 | 0.003 | 0.139 | 0.002 | 0.019 | 0.002 | 419 | 8.05 |
| 2.4 | 0.001 | 0.053 | 0.000 | 0.296 | 0.008 | 0.028 | 0.059 | 0.003 | 0.121 | 0.001 | 0.022 | 0.002 | 432 | 8.04 |
| 2.6 | 0.001 | 0.043 | 0.001 | 0.309 | 0.009 | 0.026 | 0.056 | 0.004 | 0.105 | 0.001 | 0.024 | 0.001 | 427 | 7.92 |
| 2.8 | 0.001 | 0.037 | 0.001 | 0.270 | 0.010 | 0.025 | 0.054 | 0.005 | 0.102 | 0.001 | 0.027 | 0.001 | 412 | 7.78 |
| 3.0 | 0.001 | 0.035 | 0.001 | 0.253 | 0.011 | 0.027 | 0.055 | 0.005 | 0.095 | 0.002 | 0.027 | 0.001 | 398 | 7.64 |
| 3.2 | 0.001 | 0.031 | 0.001 | 0.253 | 0.012 | 0.030 | 0.060 | 0.006 | 0.091 | 0.002 | 0.025 | 0.001 | 387 | 7.51 |
| 3.4 | 0.001 | 0.026 | 0.001 | 0.229 | 0.016 | 0.029 | 0.059 | 0.006 | 0.087 | 0.002 | 0.022 | 0.001 | 370 | 7.34 |
| 3.6 | 0.001 | 0.022 | 0.001 | 0.188 | 0.020 | 0.025 | 0.054 | 0.006 | 0.084 | 0.002 | 0.020 | 0.001 | 346 | 7.09 |
| 3.8 | 0.001 | 0.023 | 0.002 | 0.170 | 0.023 | 0.025 | 0.052 | 0.006 | 0.079 | 0.002 | 0.019 | 0.001 | 318 | 6.73 |
| 4.0 | 0.002 | 0.020 | 0.002 | 0.148 | 0.023 | 0.022 | 0.049 | 0.006 | 0.066 | 0.002 | 0.017 | 0.001 | 282 | 6.17 |
| 4.2 | 0.002 | 0.014 | 0.001 | 0.102 | 0.027 | 0.015 | 0.044 | 0.006 | 0.057 | 0.002 | 0.013 | 0.001 | 236 | 5.41 |
| 4.4 | 0.002 | 0.009 | 0.001 | 0.048 | 0.025 | 0.007 | 0.035 | 0.005 | 0.040 | 0.001 | 0.008 | 0.000 | 196 | 4.75 |
| 4.6 | 0.002 | 0.011 | 0.002 | 0.038 | 0.032 | 0.005 | 0.041 | 0.005 | 0.038 | 0.000 | 0.007 | 0.000 | 186 | 4.72 |
| 4.8 | 0.002 | 0.015 | 0.003 | 0.047 | 0.045 | 0.005 | 0.046 | 0.004 | 0.045 | 0.000 | 0.007 | 0.000 | 211 | 5.4 |
| 5.0 | 0.001 | 0.022 | 0.004 | 0.069 | 0.064 | 0.007 | 0.067 | 0.004 | 0.050 | 0.000 | 0.006 | 0.000 | 246 | 6.16 |
| 5.2 | 0.001 | 0.027 | 0.004 | 0.090 | 0.077 | 0.007 | 0.084 | 0.004 | 0.043 | 0.000 | 0.003 | 0.000 | 250 | 6.1 |
| 5.4 | 0.001 | 0.022 | 0.003 | 0.063 | 0.057 | 0.004 | 0.062 | 0.002 | 0.027 | 0.000 | 0.001 | 0.000 | 215 | 4.95 |
| 5.6 | 0.001 | 0.012 | 0.001 | 0.042 | 0.034 | 0.003 | 0.045 | 0.001 | 0.013 | 0.000 | 0.000 | 0.000 | 228 | 3.72 |
| 5.8 | 0.000 | 0.005 | 0.001 | 0.029 | 0.019 | 0.001 | 0.110 | 0.001 | 0.006 | 0.000 | 0.000 | 0.000 | 504 | 4.22 |
| 6.0 | 0.001 | 0.002 | 0.000 | 0.012 | 0.008 | 0.001 | 0.799 | 0.006 | 0.009 | 0.003 | 0.001 | 0.000 | 1270 | 7.84 |
| 6.2 | 0.002 | 0.002 | 0.002 | 0.010 | 0.008 | 0.001 | 2.312 | 0.010 | 0.027 | 0.006 | 0.003 | 0.000 | 2370 | 13.6 |
| 6.4 | 0.002 | 0.004 | 0.004 | 0.022 | 0.011 | 0.002 | 3.269 | 0.006 | 0.043 | 0.004 | 0.003 | 0.000 | 3260 | 18.1 |
| 6.6 | 0.001 | 0.011 | 0.005 | 0.042 | 0.014 | 0.003 | 3.520 | 0.002 | 0.043 | 0.001 | 0.001 | 0.000 | 3510 | 19.2 |
| 6.8 | 0.000 | 0.032 | 0.003 | 0.071 | 0.018 | 0.005 | 2.898 | 0.000 | 0.036 | 0.000 | 0.000 | 0.000 | 3090 | 16.9 |
| 7.0 | 0.000 | 0.043 | 0.001 | 0.087 | 0.016 | 0.006 | 2.071 | 0.000 | 0.023 | 0.000 | 0.000 | 0.000 | 2200 | 12.1 |
| 7.2 | 0.000 | 0.017 | 0.000 | 0.049 | 0.006 | 0.003 | 0.804 | 0.000 | 0.005 | 0.000 | 0.000 | 0.000 | 1180 | 6.48 |
| 7.4 | 0.000 | 0.002 | 0.000 | 0.008 | 0.001 | 0.000 | 0.099 | 0.000 | 0.000 | 0.000 | 0.000 | 0.000 | 427 | 2.35 |
| 7.6 | 0.000 | 0.000 | 0.000 | 0.000 | 0.000 | 0.000 | 0.003 | 0.000 | 0.000 | 0.000 | 0.000 | 0.000 | 98.3 | 0.596 |
| 8.0 | 0.000 | 0.000 | 0.000 | 0.000 | 0.000 | 0.000 | 0.001 | 0.002 | 0.001 | 0.006 | 0.000 | 0.000 | 34.1 | 1.89 |
| 8.2 | 0.000 | 0.000 | 0.000 | 0.000 | 0.001 | 0.000 | 0.006 | 0.014 | 0.007 | 0.044 | 0.000 | 0.000 | 79.2 | 4.54 |
| 8.4 | 0.000 | 0.000 | 0.000 | 0.001 | 0.001 | 0.001 | 0.009 | 0.027 | 0.014 | 0.093 | 0.000 | 0.000 | 118 | 6.82 |
| 8.6 | 0.000 | 0.000 | 0.000 | 0.000 | 0.001 | 0.000 | 0.005 | 0.019 | 0.012 | 0.081 | 0.000 | 0.000 | 119 | 7 |
| 8.8 | 0.000 | 0.000 | 0.000 | 0.000 | 0.000 | 0.000 | 0.003 | 0.013 | 0.010 | 0.068 | 0.001 | 0.000 | 90.2 | 5.33 |
| 9.0 | 0.000 | 0.000 | 0.000 | 0.000 | 0.000 | 0.000 | 0.001 | 0.005 | 0.004 | 0.028 | 0.000 | 0.000 | 50.1 | 2.98 |
| 9.2 | 0.000 | 0.000 | 0.000 | 0.000 | 0.000 | 0.000 | 0.000 | 0.001 | 0.001 | 0.003 | 0.000 | 0.000 | 18.6 | 1.11 |
| 12.0 | 0.000 | 0.000 | 0.000 | 0.000 | 0.000 | 0.000 | 0.000 | 0.005 | 0.000 | 0.000 | 0.000 | 0.000 | 54.6 | 3.09 |
| 12.2 | 0.000 | 0.000 | 0.000 | 0.000 | 0.001 | 0.002 | 0.003 | 0.079 | 0.000 | 0.000 | 0.001 | 0.000 | 163 | 9.26 |
| 12.4 | 0.001 | 0.000 | 0.000 | 0.000 | 0.003 | 0.005 | 0.009 | 0.265 | 0.001 | 0.001 | 0.002 | 0.001 | 298 | 16.9 |
| 12.6 | 0.001 | 0.000 | 0.000 | 0.000 | 0.004 | 0.005 | 0.008 | 0.284 | 0.002 | 0.004 | 0.004 | 0.001 | 373 | 21.1 |
| 12.8 | 0.007 | 0.000 | 0.000 | 0.000 | 0.005 | 0.004 | 0.006 | 0.241 | 0.002 | 0.004 | 0.004 | 0.001 | 395 | 21.9 |
| 13.0 | 0.043 | 0.000 | 0.001 | 0.000 | 0.007 | 0.006 | 0.010 | 0.255 | 0.001 | 0.003 | 0.003 | 0.001 | 419 | 22.2 |
| 13.2 | 0.109 | 0.000 | 0.001 | 0.000 | 0.009 | 0.008 | 0.014 | 0.230 | 0.001 | 0.006 | 0.002 | 0.000 | 420 | 21 |
| 13.4 | 0.133 | 0.000 | 0.002 | 0.000 | 0.009 | 0.006 | 0.010 | 0.124 | 0.001 | 0.006 | 0.001 | 0.000 | 365 | 17.5 |
| 13.6 | 0.097 | 0.000 | 0.002 | 0.000 | 0.009 | 0.004 | 0.005 | 0.093 | 0.001 | 0.010 | 0.001 | 0.000 | 277 | 13.3 |
| 13.8 | 0.033 | 0.000 | 0.001 | 0.000 | 0.004 | 0.001 | 0.002 | 0.084 | 0.001 | 0.014 | 0.002 | 0.000 | 190 | 9.57 |
| 14.0 | 0.003 | 0.000 | 0.000 | 0.000 | 0.002 | 0.000 | 0.000 | 0.063 | 0.001 | 0.014 | 0.001 | 0.000 | 113 | 6.12 |
| 14.2 | 0.000 | 0.000 | 0.000 | 0.000 | 0.001 | 0.000 | 0.000 | 0.022 | 0.000 | 0.005 | 0.000 | 0.000 | 53.2 | 3.04 |
| 14.4 | 0.000 | 0.000 | 0.000 | 0.000 | 0.000 | 0.000 | 0.000 | 0.002 | 0.000 | 0.000 | 0.000 | 0.000 | 17.5 | 1.03 |
| 15.2 | 0.000 | 0.000 | 0.001 | 0.000 | 0.000 | 0.000 | 0.000 | 0.000 | 0.000 | 0.000 | 0.000 | 0.000 | 63.8 | 2.28 |
| 15.4 | 0.000 | 0.000 | 0.056 | 0.000 | 0.001 | 0.001 | 0.001 | 0.000 | 0.000 | 0.000 | 0.000 | 0.000 | 248 | 8.87 |
| 15.6 | 0.000 | 0.000 | 0.429 | 0.001 | 0.004 | 0.005 | 0.006 | 0.000 | 0.000 | 0.000 | 0.000 | 0.000 | 540 | 19.3 |
| 15.8 | 0.001 | 0.000 | 0.684 | 0.002 | 0.008 | 0.007 | 0.009 | 0.001 | 0.000 | 0.000 | 0.000 | 0.000 | 671 | 24 |
| 16.0 | 0.000 | 0.000 | 0.317 | 0.001 | 0.006 | 0.003 | 0.003 | 0.001 | 0.000 | 0.000 | 0.000 | 0.000 | 489 | 17.5 |
| 16.2 | 0.000 | 0.000 | 0.063 | 0.000 | 0.002 | 0.000 | 0.000 | 0.000 | 0.000 | 0.000 | 0.000 | 0.000 | 215 | 7.73 |
| 16.4 | 0.000 | 0.000 | 0.004 | 0.000 | 0.000 | 0.000 | 0.000 | 0.000 | 0.000 | 0.000 | 0.000 | 0.000 | 58.4 | 2.11 |
| 29.2 | 0.000 | 0.000 | 0.000 | 0.000 | 0.000 | 0.000 | 0.000 | 0.000 | 0.000 | 0.000 | 0.000 | 0.009 | 679 | 9.36 |
| 29.4 | 0.000 | 0.000 | 0.000 | 0.000 | 0.000 | 0.000 | 0.000 | 0.000 | 0.000 | 0.000 | 0.000 | 0.264 | 2290 | 31.6 |
| 29.6 | 0.000 | 0.000 | 0.000 | 0.000 | 0.000 | 0.000 | 0.000 | 0.000 | 0.000 | 0.000 | 0.000 | 1.433 | 4250 | 58.5 |
| 29.8 | 0.000 | 0.000 | 0.000 | 0.000 | 0.000 | 0.000 | 0.000 | 0.000 | 0.000 | 0.000 | 0.000 | 1.503 | 4320 | 59.6 |
| 30.0 | 0.000 | 0.000 | 0.000 | 0.000 | 0.000 | 0.000 | 0.000 | 0.000 | 0.000 | 0.000 | 0.000 | 0.309 | 2420 | 33.4 |
| 30.2 | 0.000 | 0.000 | 0.000 | 0.000 | 0.000 | 0.000 | 0.000 | 0.000 | 0.000 | 0.000 | 0.000 | 0.012 | 745 | 10.3 |

The peaks at 1.5 keV are below. A peak's place in LAK is the energy that has the same share of the electrons above it.

| Phase | Binding energy (eV) | In LAK (eV) | Height (b/eV per atom) | Made of |
| --- | --- | --- | --- | --- |
| F3-2 | 2.4 ± 0.1 | 2.5 | 432 | Se p 33%, Cl p 32%, Zn d 14% |
| F3-2 | 6.6 ± <0.1 | 6.6 | 3510 | Zn d 97% |
| F3-2 | 8.5 ± 0.1 | 8.4 | 124 | Sb s 61%, Se s 21%, Se p 10% |
| F3-2 | 13.1 ± 0.1 | 13.2 | 426 | Se s 70%, S s 21% |
| F3-2 | 15.8 ± 0.3 | 16.1 | 671 | Cl s 97% |
| F3-2 | 29.7 ± 0.2 | 29.9 | 4620 | Sb d 100% |

### ZnSe, a competing phase

In r²SCAN, on a 8×8×8 mesh, the highest filled level is at 2.4447 eV. The settings and the last cycles are below, and then, as a sample of VASP's projections, those of the highest filled band at the first k-point. The atoms are 1 Zn, 1 Se, in that order.

```
ENCUT = 500
ISMEAR = 0
SIGMA = 0.03
METAGGA = R2SCAN
LORBIT = 1
RWIGS = 1.22 1.2

       N       E                     dE             d eps       ncg     rms          rms(c)
DAV:   8    -0.249079902910E+02   -0.28822E-05   -0.90735E-08   832   0.324E-03    0.508E-04
DAV:   9    -0.249079897808E+02    0.51027E-06   -0.42214E-08   640   0.262E-03
   1 F= -.24907990E+02 E0= -.24907990E+02  d E =-.408787E-27

band     9 # energy    2.44467508 # occ.  2.00000000
ion      s     py     pz     px    dxy    dyz    dz2    dxz  x2-y2    tot
    1  0.000  0.004  0.022  0.001  0.094  0.003  0.000  0.018  0.000  0.142
    2 -0.000  0.082  0.431  0.014  0.001  0.000  0.000  0.000  0.000  0.527
tot    0.000  0.086  0.452  0.014  0.095  0.003  0.000  0.018  0.000  0.669
```

In LAK, on a 8×8×8 mesh, the highest filled level is at 2.6382 eV. The settings and the last cycles are below, and then, as a sample of VASP's projections, those of the highest filled band at the first k-point. The atoms are 1 Zn, 1 Se, in that order.

```
ENCUT = 500
ISMEAR = 0
SIGMA = 0.03
METAGGA = LAK
LORBIT = 1
RWIGS = 1.22 1.2

       N       E                     dE             d eps       ncg     rms          rms(c)
DAV:   6     0.278765934814E+02   -0.53566E-04   -0.98873E-05  1200   0.128E-01    0.626E-03
DAV:   7     0.278765916438E+02   -0.18376E-05   -0.53579E-06  1120   0.232E-02
   1 F= 0.27876592E+02 E0= 0.27876592E+02  d E =-.106600E-20

band     9 # energy    2.63822609 # occ.  2.00000000
ion      s     py     pz     px    dxy    dyz    dz2    dxz  x2-y2    tot
    1  0.000  0.007  0.016  0.004  0.070  0.019  0.000  0.030  0.000  0.147
    2  0.000  0.130  0.305  0.082  0.001  0.000  0.000  0.000  0.000  0.518
tot    0.000  0.137  0.322  0.087  0.071  0.019  0.000  0.030  0.000  0.666
```

The filled states of r²SCAN, per eV and atom, summed from VASP's projections with a Gaussian of standard deviation 0.15 eV, and the two spectra in barns per eV and atom, are below. Rows with next to no filled states are left out.

| Binding energy (eV) | Zn s | Zn p | Zn d | Se s | Se p | Se d | At 1.5 keV | At 6 keV |
| --- | --- | --- | --- | --- | --- | --- | --- | --- |
| -0.2 | 0.000 | 0.000 | 0.001 | 0.000 | 0.007 | 0.000 | 29 | 0.648 |
| 0.0 | 0.000 | 0.003 | 0.010 | 0.000 | 0.046 | 0.000 | 74.2 | 1.66 |
| 0.2 | 0.000 | 0.007 | 0.020 | 0.000 | 0.095 | 0.000 | 136 | 3.05 |
| 0.4 | 0.000 | 0.013 | 0.027 | 0.000 | 0.133 | 0.000 | 211 | 4.77 |
| 0.6 | 0.001 | 0.021 | 0.037 | 0.000 | 0.192 | 0.001 | 312 | 7.11 |
| 0.8 | 0.003 | 0.039 | 0.060 | 0.001 | 0.318 | 0.002 | 426 | 9.79 |
| 1.0 | 0.004 | 0.048 | 0.066 | 0.002 | 0.358 | 0.002 | 507 | 11.8 |
| 1.2 | 0.010 | 0.051 | 0.067 | 0.006 | 0.358 | 0.002 | 549 | 12.9 |
| 1.4 | 0.010 | 0.059 | 0.069 | 0.005 | 0.382 | 0.002 | 570 | 13.4 |
| 1.6 | 0.010 | 0.065 | 0.069 | 0.003 | 0.392 | 0.003 | 567 | 13.4 |
| 1.8 | 0.009 | 0.063 | 0.060 | 0.002 | 0.356 | 0.003 | 533 | 12.6 |
| 2.0 | 0.006 | 0.058 | 0.048 | 0.002 | 0.305 | 0.002 | 494 | 11.7 |
| 2.2 | 0.013 | 0.056 | 0.051 | 0.006 | 0.294 | 0.002 | 484 | 11.7 |
| 2.4 | 0.024 | 0.061 | 0.065 | 0.008 | 0.325 | 0.003 | 484 | 11.9 |
| 2.6 | 0.025 | 0.053 | 0.062 | 0.010 | 0.286 | 0.002 | 439 | 10.8 |
| 2.8 | 0.016 | 0.035 | 0.044 | 0.006 | 0.179 | 0.001 | 359 | 8.81 |
| 3.0 | 0.014 | 0.039 | 0.047 | 0.005 | 0.189 | 0.001 | 286 | 6.99 |
| 3.2 | 0.011 | 0.022 | 0.031 | 0.004 | 0.110 | 0.001 | 218 | 5.44 |
| 3.4 | 0.021 | 0.008 | 0.029 | 0.009 | 0.060 | 0.000 | 168 | 4.48 |
| 3.6 | 0.028 | 0.006 | 0.035 | 0.011 | 0.059 | 0.001 | 150 | 4.21 |
| 3.8 | 0.028 | 0.004 | 0.034 | 0.010 | 0.053 | 0.001 | 149 | 4.24 |
| 4.0 | 0.028 | 0.005 | 0.033 | 0.008 | 0.051 | 0.001 | 172 | 4.92 |
| 4.2 | 0.049 | 0.007 | 0.052 | 0.011 | 0.082 | 0.001 | 237 | 6.91 |
| 4.4 | 0.081 | 0.009 | 0.073 | 0.014 | 0.126 | 0.002 | 341 | 10.2 |
| 4.6 | 0.139 | 0.010 | 0.088 | 0.012 | 0.195 | 0.003 | 442 | 13.5 |
| 4.8 | 0.186 | 0.013 | 0.093 | 0.010 | 0.255 | 0.005 | 451 | 14.1 |
| 5.0 | 0.097 | 0.011 | 0.042 | 0.005 | 0.147 | 0.002 | 329 | 10.3 |
| 5.2 | 0.033 | 0.006 | 0.012 | 0.002 | 0.057 | 0.001 | 170 | 5.32 |
| 5.4 | 0.008 | 0.002 | 0.002 | 0.000 | 0.015 | 0.000 | 82.6 | 2.11 |
| 5.6 | 0.001 | 0.000 | 0.004 | 0.000 | 0.002 | 0.000 | 177 | 1.5 |
| 5.8 | 0.001 | 0.000 | 0.144 | 0.003 | 0.001 | 0.000 | 781 | 4.53 |
| 6.0 | 0.007 | 0.002 | 1.329 | 0.015 | 0.008 | 0.002 | 2380 | 13.1 |
| 6.2 | 0.016 | 0.003 | 4.739 | 0.019 | 0.029 | 0.007 | 4720 | 25.7 |
| 6.4 | 0.023 | 0.006 | 6.937 | 0.007 | 0.109 | 0.011 | 6310 | 34.7 |
| 6.6 | 0.028 | 0.010 | 6.388 | 0.001 | 0.230 | 0.010 | 5820 | 32.9 |
| 6.8 | 0.015 | 0.005 | 2.877 | 0.000 | 0.130 | 0.004 | 3620 | 21 |
| 7.0 | 0.002 | 0.001 | 0.324 | 0.000 | 0.016 | 0.000 | 1420 | 8.39 |
| 7.2 | 0.000 | 0.000 | 0.008 | 0.000 | 0.000 | 0.000 | 330 | 1.98 |
| 12.2 | 0.000 | 0.000 | 0.000 | 0.002 | 0.000 | 0.000 | 68.6 | 3.88 |
| 12.4 | 0.000 | 0.002 | 0.003 | 0.059 | 0.000 | 0.000 | 283 | 16 |
| 12.6 | 0.004 | 0.014 | 0.024 | 0.473 | 0.000 | 0.000 | 687 | 39 |
| 12.8 | 0.017 | 0.027 | 0.045 | 0.979 | 0.001 | 0.000 | 1020 | 58 |
| 13.0 | 0.024 | 0.019 | 0.031 | 0.799 | 0.001 | 0.000 | 989 | 56.4 |
| 13.2 | 0.022 | 0.008 | 0.012 | 0.439 | 0.001 | 0.000 | 698 | 40 |
| 13.4 | 0.017 | 0.003 | 0.004 | 0.242 | 0.000 | 0.000 | 409 | 23.6 |
| 13.6 | 0.012 | 0.001 | 0.001 | 0.129 | 0.000 | 0.000 | 214 | 12.5 |
| 13.8 | 0.004 | 0.000 | 0.000 | 0.043 | 0.000 | 0.000 | 94.8 | 5.53 |
| 14.0 | 0.001 | 0.000 | 0.000 | 0.005 | 0.000 | 0.000 | 31 | 1.81 |

The peaks at 1.5 keV are below. A peak's place in LAK is the energy that has the same share of the electrons above it.

| Phase | Binding energy (eV) | In LAK (eV) | Height (b/eV per atom) | Made of |
| --- | --- | --- | --- | --- |
| ZnSe | 1.5 ± <0.1 | 1.5 | 573 | Se p 76%, Zn d 13% |
| ZnSe | 4.7 ± 0.1 | 4.6 | 464 | Se p 48%, Zn s 28%, Zn d 19% |
| ZnSe | 6.5 ± 0.1 | 6.4 | 6350 | Zn d 97% |
| ZnSe | 12.9 ± <0.1 | 12.9 | 1050 | Se s 94% |

### ZnCl2, a competing phase

In r²SCAN, on a 8×8×3 mesh, the highest filled level is at 0.2883 eV. The settings and the last cycles are below, and then, as a sample of VASP's projections, those of the highest filled band at the first k-point. The atoms are 4 Cl, 2 Zn, in that order.

```
ENCUT = 500
ISMEAR = 0
SIGMA = 0.03
METAGGA = R2SCAN
LORBIT = 1
RWIGS = 1.1 1.22

       N       E                     dE             d eps       ncg     rms          rms(c)
DAV:   7    -0.501496212381E+02   -0.11975E-04   -0.51467E-06  1712   0.144E-01    0.996E-03
DAV:   8    -0.501496203152E+02    0.92294E-06   -0.58031E-06  1704   0.524E-02
   1 F= -.50149620E+02 E0= -.50149620E+02  d E =-.410972E-13

band    26 # energy    0.28832188 # occ.  2.00000000
ion      s     py     pz     px    dxy    dyz    dz2    dxz  x2-y2    tot
    1  0.000  0.017  0.000  0.082  0.000  0.000  0.000  0.000  0.000  0.099
    2  0.000  0.017  0.000  0.082  0.000  0.000  0.000  0.000  0.000  0.099
    3  0.000  0.006  0.000  0.216  0.000  0.000  0.000  0.000  0.000  0.222
    4  0.000  0.006  0.000  0.216  0.000  0.000  0.000  0.000  0.000  0.222
    5  0.000  0.000  0.000  0.001  0.000  0.003  0.000  0.039  0.000  0.043
    6  0.000  0.000  0.000  0.001  0.000  0.003  0.000  0.039  0.000  0.043
tot    0.000  0.046  0.000  0.597  0.000  0.006  0.000  0.078  0.000  0.727
```

In LAK, on a 8×8×3 mesh, the highest filled level is at 0.2759 eV. The settings and the last cycles are below, and then, as a sample of VASP's projections, those of the highest filled band at the first k-point. The atoms are 4 Cl, 2 Zn, in that order.

```
ENCUT = 500
ISMEAR = 0
SIGMA = 0.03
METAGGA = LAK
LORBIT = 1
RWIGS = 1.1 1.22

       N       E                     dE             d eps       ncg     rms          rms(c)
DAV:   7     0.230663150240E+02   -0.61049E-04   -0.19521E-05  2672   0.843E-02    0.148E-02
DAV:   8     0.230663176646E+02    0.26407E-05   -0.39121E-06  1472   0.578E-02
   1 F= 0.23066318E+02 E0= 0.23066318E+02  d E =-.104017E-14

band    26 # energy    0.27588206 # occ.  2.00000000
ion      s     py     pz     px    dxy    dyz    dz2    dxz  x2-y2    tot
    1  0.000  0.002  0.000  0.086  0.000  0.000  0.000  0.000  0.000  0.088
    2  0.000  0.002  0.000  0.086  0.000  0.000  0.000  0.000  0.000  0.088
    3  0.000  0.001  0.000  0.231  0.000  0.000  0.000  0.000  0.000  0.231
    4  0.000  0.001  0.000  0.231  0.000  0.000  0.000  0.000  0.000  0.231
    5  0.000  0.000  0.000  0.001  0.000  0.000  0.000  0.043  0.000  0.044
    6  0.000  0.000  0.000  0.001  0.000  0.000  0.000  0.043  0.000  0.044
tot    0.000  0.004  0.000  0.635  0.000  0.001  0.000  0.087  0.000  0.727
```

The filled states of r²SCAN, per eV and atom, summed from VASP's projections with a Gaussian of standard deviation 0.15 eV, and the two spectra in barns per eV and atom, are below. Rows with next to no filled states are left out.

| Binding energy (eV) | Cl s | Cl p | Cl d | Zn s | Zn p | Zn d | At 1.5 keV | At 6 keV |
| --- | --- | --- | --- | --- | --- | --- | --- | --- |
| -0.4 | 0.000 | 0.001 | 0.000 | 0.000 | 0.000 | 0.000 | 16.8 | 0.158 |
| -0.2 | 0.000 | 0.033 | 0.000 | 0.000 | 0.000 | 0.004 | 72.7 | 0.684 |
| 0.0 | 0.000 | 0.237 | 0.000 | 0.000 | 0.001 | 0.025 | 199 | 1.89 |
| 0.2 | 0.001 | 0.630 | 0.000 | 0.000 | 0.003 | 0.067 | 369 | 3.51 |
| 0.4 | 0.002 | 0.846 | 0.000 | 0.001 | 0.008 | 0.095 | 504 | 4.85 |
| 0.6 | 0.003 | 0.850 | 0.001 | 0.002 | 0.015 | 0.102 | 580 | 5.64 |
| 0.8 | 0.003 | 0.911 | 0.001 | 0.002 | 0.023 | 0.120 | 628 | 6.16 |
| 1.0 | 0.003 | 0.951 | 0.002 | 0.002 | 0.034 | 0.138 | 656 | 6.46 |
| 1.2 | 0.003 | 0.867 | 0.002 | 0.003 | 0.044 | 0.145 | 652 | 6.47 |
| 1.4 | 0.003 | 0.805 | 0.002 | 0.005 | 0.051 | 0.159 | 614 | 6.16 |
| 1.6 | 0.003 | 0.693 | 0.002 | 0.004 | 0.050 | 0.137 | 531 | 5.42 |
| 1.8 | 0.003 | 0.471 | 0.002 | 0.003 | 0.040 | 0.087 | 427 | 4.46 |
| 2.0 | 0.004 | 0.420 | 0.002 | 0.003 | 0.039 | 0.076 | 347 | 3.73 |
| 2.2 | 0.004 | 0.319 | 0.001 | 0.002 | 0.031 | 0.056 | 308 | 3.4 |
| 2.4 | 0.005 | 0.383 | 0.001 | 0.003 | 0.038 | 0.063 | 305 | 3.48 |
| 2.6 | 0.006 | 0.435 | 0.001 | 0.006 | 0.044 | 0.071 | 288 | 3.47 |
| 2.8 | 0.006 | 0.235 | 0.001 | 0.011 | 0.020 | 0.035 | 225 | 3.13 |
| 3.0 | 0.008 | 0.112 | 0.001 | 0.024 | 0.004 | 0.027 | 175 | 3.06 |
| 3.2 | 0.012 | 0.135 | 0.001 | 0.042 | 0.001 | 0.042 | 171 | 3.5 |
| 3.4 | 0.012 | 0.144 | 0.001 | 0.048 | 0.001 | 0.048 | 187 | 3.98 |
| 3.6 | 0.010 | 0.129 | 0.001 | 0.045 | 0.002 | 0.051 | 216 | 4.5 |
| 3.8 | 0.011 | 0.174 | 0.002 | 0.066 | 0.004 | 0.086 | 264 | 5.36 |
| 4.0 | 0.012 | 0.229 | 0.003 | 0.089 | 0.006 | 0.126 | 294 | 5.79 |
| 4.2 | 0.008 | 0.177 | 0.002 | 0.067 | 0.005 | 0.086 | 301 | 5 |
| 4.4 | 0.003 | 0.070 | 0.001 | 0.025 | 0.003 | 0.053 | 538 | 4.68 |
| 4.6 | 0.004 | 0.020 | 0.001 | 0.004 | 0.001 | 0.670 | 1410 | 7.95 |
| 4.8 | 0.015 | 0.065 | 0.005 | 0.003 | 0.001 | 3.001 | 2730 | 14.3 |
| 5.0 | 0.020 | 0.153 | 0.007 | 0.011 | 0.003 | 3.780 | 3530 | 18.7 |
| 5.2 | 0.010 | 0.269 | 0.008 | 0.025 | 0.008 | 2.990 | 3410 | 18.5 |
| 5.4 | 0.002 | 0.332 | 0.009 | 0.030 | 0.011 | 2.741 | 2630 | 14.5 |
| 5.6 | 0.000 | 0.121 | 0.004 | 0.010 | 0.004 | 0.978 | 1470 | 8.18 |
| 5.8 | 0.000 | 0.009 | 0.000 | 0.001 | 0.000 | 0.075 | 519 | 2.89 |
| 6.0 | 0.000 | 0.000 | 0.000 | 0.000 | 0.000 | 0.001 | 107 | 0.595 |
| 13.6 | 0.020 | 0.000 | 0.000 | 0.000 | 0.000 | 0.000 | 289 | 10.3 |
| 13.8 | 0.372 | 0.001 | 0.000 | 0.001 | 0.006 | 0.008 | 907 | 32.2 |
| 14.0 | 1.495 | 0.005 | 0.001 | 0.007 | 0.023 | 0.030 | 1660 | 58.9 |
| 14.2 | 1.625 | 0.006 | 0.001 | 0.018 | 0.022 | 0.028 | 1840 | 65.7 |
| 14.4 | 0.839 | 0.004 | 0.000 | 0.021 | 0.008 | 0.009 | 1350 | 48.2 |
| 14.6 | 0.372 | 0.002 | 0.000 | 0.015 | 0.002 | 0.002 | 713 | 25.7 |
| 14.8 | 0.107 | 0.000 | 0.000 | 0.005 | 0.000 | 0.000 | 289 | 10.4 |
| 15.0 | 0.011 | 0.000 | 0.000 | 0.001 | 0.000 | 0.000 | 85.7 | 3.12 |

The peaks at 1.5 keV are below. A peak's place in LAK is the energy that has the same share of the electrons above it.

| Phase | Binding energy (eV) | In LAK (eV) | Height (b/eV per atom) | Made of |
| --- | --- | --- | --- | --- |
| ZnCl2 | 1.1 ± <0.1 | 1.1 | 658 | Cl p 71%, Zn d 23% |
| ZnCl2 | 5.1 ± 0.1 | 5.0 | 3570 | Zn d 96% |
| ZnCl2 | 14.1 ± 0.2 | 14.3 | 1850 | Cl s 97% |

### Sb2Se3, a competing phase

In r²SCAN, on a 7×3×3 mesh, the highest filled level is at 3.3592 eV. The settings and the last cycles are below, and then, as a sample of VASP's projections, those of the highest filled band at the first k-point. The atoms are 12 Se, 8 Sb, in that order.

```
ENCUT = 500
ISMEAR = 0
SIGMA = 0.03
METAGGA = R2SCAN
LORBIT = 1
RWIGS = 1.2 1.39

       N       E                     dE             d eps       ncg     rms          rms(c)
DAV:   7    -0.383219773703E+03   -0.87453E-04   -0.85747E-04  4904   0.167E-01    0.807E-02
DAV:   8    -0.383219763755E+03    0.99472E-05   -0.23569E-05  2720   0.994E-02
   1 F= -.38321976E+03 E0= -.38321976E+03  d E =-.119968E-17

band    96 # energy    3.28861242 # occ.  2.00000000
ion      s     py     pz     px    dxy    dyz    dz2    dxz  x2-y2  fy3x2   fxyz   fyz2    fz3   fxz2   fzx2    fx3    tot
    1  0.000  0.000  0.022  0.017  0.000  0.000  0.000  0.000  0.000  0.000  0.000  0.000  0.000  0.000  0.000  0.000  0.040
    2  0.000  0.000  0.022  0.017  0.000  0.000  0.000  0.000  0.000  0.000  0.000  0.000  0.000  0.000  0.000  0.000  0.040
    3  0.000  0.000  0.022  0.017  0.000  0.000  0.000  0.000  0.000  0.000  0.000  0.000  0.000  0.000  0.000  0.000  0.040
    4  0.000  0.000  0.022  0.017  0.000  0.000  0.000  0.000  0.000  0.000  0.000  0.000  0.000  0.000  0.000  0.000  0.040
    5  0.000  0.000  0.004  0.000  0.000  0.000  0.000  0.000  0.000  0.000  0.000  0.000  0.000  0.000  0.000  0.000  0.005
    6  0.000  0.000  0.004  0.000  0.000  0.000  0.000  0.000  0.000  0.000  0.000  0.000  0.000  0.000  0.000  0.000  0.005
    7  0.000  0.000  0.004  0.000  0.000  0.000  0.000  0.000  0.000  0.000  0.000  0.000  0.000  0.000  0.000  0.000  0.005
    8  0.000  0.000  0.004  0.000  0.000  0.000  0.000  0.000  0.000  0.000  0.000  0.000  0.000  0.000  0.000  0.000  0.005
    9  0.000  0.000  0.060  0.001  0.000  0.000  0.000  0.000  0.000  0.000  0.000  0.000  0.000  0.000  0.000  0.000  0.062
   10  0.000  0.000  0.060  0.001  0.000  0.000  0.000  0.000  0.000  0.000  0.000  0.000  0.000  0.000  0.000  0.000  0.062
   11  0.000  0.000  0.060  0.001  0.000  0.000  0.000  0.000  0.000  0.000  0.000  0.000  0.000  0.000  0.000  0.000  0.062
   12  0.000  0.000  0.060  0.001  0.000  0.000  0.000  0.000  0.000  0.000  0.000  0.000  0.000  0.000  0.000  0.000  0.062
   13  0.015  0.000  0.001  0.000  0.000  0.000  0.000  0.000  0.000  0.000  0.000  0.000  0.000  0.000  0.000  0.000  0.017
   14  0.015  0.000  0.001  0.000  0.000  0.000  0.000  0.000  0.000  0.000  0.000  0.000  0.000  0.000  0.000  0.000  0.017
   15  0.015  0.000  0.001  0.000  0.000  0.000  0.000  0.000  0.000  0.000  0.000  0.000  0.000  0.000  0.000  0.000  0.017
   16  0.015  0.000  0.001  0.000  0.000  0.000  0.000  0.000  0.000  0.000  0.000  0.000  0.000  0.000  0.000  0.000  0.017
   17  0.022  0.000  0.001  0.002  0.000  0.000  0.000  0.000  0.001  0.000  0.000  0.000  0.000  0.000  0.000  0.000  0.028
   18  0.022  0.000  0.001  0.002  0.000  0.000  0.000  0.000  0.001  0.000  0.000  0.000  0.000  0.000  0.000  0.000  0.028
   19  0.022  0.000  0.001  0.002  0.000  0.000  0.000  0.000  0.001  0.000  0.000  0.000  0.000  0.000  0.000  0.000  0.028
   20  0.022  0.000  0.001  0.002  0.000  0.000  0.000  0.000  0.001  0.000  0.000  0.000  0.000  0.000  0.000  0.000  0.028
tot    0.148  0.000  0.355  0.084  0.000  0.000  0.003  0.001  0.008  0.000  0.000  0.000  0.001  0.002  0.001  0.002  0.606
```

In LAK, on a 7×3×3 mesh, the highest filled level is at 3.6829 eV. The settings and the last cycles are below, and then, as a sample of VASP's projections, those of the highest filled band at the first k-point. The atoms are 12 Se, 8 Sb, in that order.

```
ENCUT = 500
ISMEAR = 0
SIGMA = 0.03
METAGGA = LAK
LORBIT = 1
RWIGS = 1.2 1.39

       N       E                     dE             d eps       ncg     rms          rms(c)
DAV:   9     0.405341574266E+03   -0.19471E-03   -0.37540E-05  2896   0.912E-02    0.101E-02
DAV:  10     0.405341564159E+03   -0.10107E-04   -0.55193E-05  2960   0.140E-01
   1 F= 0.40534156E+03 E0= 0.40534156E+03  d E =-.646714E-26

band    96 # energy    3.64554911 # occ.  2.00000000
ion      s     py     pz     px    dxy    dyz    dz2    dxz  x2-y2  fy3x2   fxyz   fyz2    fz3   fxz2   fzx2    fx3    tot
    1  0.000  0.000  0.023  0.018  0.000  0.000  0.000  0.000  0.000  0.000  0.000  0.000  0.000  0.000  0.000  0.000  0.041
    2  0.000  0.000  0.023  0.018  0.000  0.000  0.000  0.000  0.000  0.000  0.000  0.000  0.000  0.000  0.000  0.000  0.041
    3  0.000  0.000  0.023  0.018  0.000  0.000  0.000  0.000  0.000  0.000  0.000  0.000  0.000  0.000  0.000  0.000  0.041
    4  0.000  0.000  0.023  0.018  0.000  0.000  0.000  0.000  0.000  0.000  0.000  0.000  0.000  0.000  0.000  0.000  0.041
    5  0.000  0.000  0.005  0.000  0.000  0.000  0.000  0.000  0.000  0.000  0.000  0.000  0.000  0.000  0.000  0.000  0.005
    6  0.000  0.000  0.005  0.000  0.000  0.000  0.000  0.000  0.000  0.000  0.000  0.000  0.000  0.000  0.000  0.000  0.005
    7  0.000  0.000  0.005  0.000  0.000  0.000  0.000  0.000  0.000  0.000  0.000  0.000  0.000  0.000  0.000  0.000  0.005
    8  0.000  0.000  0.005  0.000  0.000  0.000  0.000  0.000  0.000  0.000  0.000  0.000  0.000  0.000  0.000  0.000  0.005
    9  0.000  0.000  0.056  0.002  0.000  0.000  0.000  0.000  0.000  0.000  0.000  0.000  0.000  0.000  0.000  0.000  0.059
   10  0.000  0.000  0.056  0.002  0.000  0.000  0.000  0.000  0.000  0.000  0.000  0.000  0.000  0.000  0.000  0.000  0.059
   11  0.000  0.000  0.056  0.002  0.000  0.000  0.000  0.000  0.000  0.000  0.000  0.000  0.000  0.000  0.000  0.000  0.059
   12  0.000  0.000  0.056  0.002  0.000  0.000  0.000  0.000  0.000  0.000  0.000  0.000  0.000  0.000  0.000  0.000  0.059
   13  0.016  0.000  0.001  0.001  0.000  0.000  0.000  0.000  0.000  0.000  0.000  0.000  0.000  0.000  0.000  0.000  0.019
   14  0.016  0.000  0.001  0.001  0.000  0.000  0.000  0.000  0.000  0.000  0.000  0.000  0.000  0.000  0.000  0.000  0.019
   15  0.016  0.000  0.001  0.001  0.000  0.000  0.000  0.000  0.000  0.000  0.000  0.000  0.000  0.000  0.000  0.000  0.019
   16  0.016  0.000  0.001  0.001  0.000  0.000  0.000  0.000  0.000  0.000  0.000  0.000  0.000  0.000  0.000  0.000  0.019
   17  0.022  0.000  0.001  0.002  0.000  0.000  0.000  0.000  0.001  0.000  0.000  0.000  0.000  0.000  0.000  0.000  0.028
   18  0.022  0.000  0.001  0.002  0.000  0.000  0.000  0.000  0.001  0.000  0.000  0.000  0.000  0.000  0.000  0.000  0.028
   19  0.022  0.000  0.001  0.002  0.000  0.000  0.000  0.000  0.001  0.000  0.000  0.000  0.000  0.000  0.000  0.000  0.028
   20  0.022  0.000  0.001  0.002  0.000  0.000  0.000  0.000  0.001  0.000  0.000  0.000  0.000  0.000  0.000  0.000  0.028
tot    0.156  0.000  0.343  0.094  0.000  0.000  0.003  0.002  0.008  0.000  0.000  0.000  0.001  0.001  0.001  0.002  0.611
```

The filled states of r²SCAN, per eV and atom, summed from VASP's projections with a Gaussian of standard deviation 0.15 eV, and the two spectra in barns per eV and atom, are below. Rows with next to no filled states are left out.

| Binding energy (eV) | Se s | Se p | Sb s | Sb p | Sb d | At 1.5 keV | At 6 keV |
| --- | --- | --- | --- | --- | --- | --- | --- |
| -0.2 | 0.000 | 0.009 | 0.002 | 0.001 | 0.000 | 56.9 | 1.82 |
| 0.0 | 0.001 | 0.072 | 0.015 | 0.007 | 0.002 | 170 | 5.42 |
| 0.2 | 0.002 | 0.224 | 0.045 | 0.022 | 0.006 | 345 | 10.9 |
| 0.4 | 0.003 | 0.367 | 0.069 | 0.037 | 0.010 | 505 | 15.8 |
| 0.6 | 0.004 | 0.416 | 0.068 | 0.039 | 0.012 | 572 | 17.5 |
| 0.8 | 0.003 | 0.355 | 0.039 | 0.029 | 0.011 | 558 | 16.6 |
| 1.0 | 0.004 | 0.350 | 0.027 | 0.032 | 0.012 | 536 | 15.5 |
| 1.2 | 0.005 | 0.358 | 0.027 | 0.039 | 0.012 | 530 | 15.1 |
| 1.4 | 0.005 | 0.364 | 0.020 | 0.043 | 0.013 | 508 | 14.5 |
| 1.6 | 0.005 | 0.297 | 0.014 | 0.043 | 0.011 | 456 | 13.1 |
| 1.8 | 0.006 | 0.223 | 0.009 | 0.056 | 0.007 | 413 | 12.3 |
| 2.0 | 0.008 | 0.230 | 0.010 | 0.085 | 0.006 | 421 | 13 |
| 2.2 | 0.010 | 0.268 | 0.013 | 0.113 | 0.007 | 454 | 14.4 |
| 2.4 | 0.010 | 0.264 | 0.012 | 0.120 | 0.007 | 471 | 15.1 |
| 2.6 | 0.010 | 0.249 | 0.011 | 0.119 | 0.007 | 470 | 15.1 |
| 2.8 | 0.011 | 0.253 | 0.010 | 0.123 | 0.007 | 465 | 15 |
| 3.0 | 0.010 | 0.249 | 0.009 | 0.124 | 0.006 | 453 | 14.6 |
| 3.2 | 0.007 | 0.228 | 0.008 | 0.119 | 0.005 | 435 | 14.1 |
| 3.4 | 0.008 | 0.225 | 0.008 | 0.121 | 0.005 | 418 | 13.6 |
| 3.6 | 0.008 | 0.215 | 0.008 | 0.114 | 0.005 | 398 | 12.9 |
| 3.8 | 0.008 | 0.200 | 0.007 | 0.105 | 0.004 | 369 | 12 |
| 4.0 | 0.007 | 0.166 | 0.005 | 0.088 | 0.004 | 346 | 11.2 |
| 4.2 | 0.007 | 0.188 | 0.004 | 0.101 | 0.004 | 343 | 11.1 |
| 4.4 | 0.007 | 0.191 | 0.006 | 0.104 | 0.004 | 331 | 10.8 |
| 4.6 | 0.007 | 0.156 | 0.005 | 0.088 | 0.003 | 286 | 9.4 |
| 4.8 | 0.005 | 0.106 | 0.003 | 0.062 | 0.002 | 228 | 7.53 |
| 5.0 | 0.004 | 0.096 | 0.001 | 0.059 | 0.001 | 183 | 6.06 |
| 5.2 | 0.004 | 0.084 | 0.001 | 0.053 | 0.001 | 138 | 4.6 |
| 5.4 | 0.002 | 0.037 | 0.000 | 0.023 | 0.000 | 80.7 | 2.69 |
| 5.6 | 0.000 | 0.004 | 0.000 | 0.003 | 0.000 | 30.9 | 1.04 |
| 6.8 | 0.001 | 0.000 | 0.002 | 0.000 | 0.000 | 12.5 | 0.771 |
| 7.0 | 0.007 | 0.002 | 0.013 | 0.000 | 0.000 | 36.5 | 2.25 |
| 7.2 | 0.021 | 0.005 | 0.041 | 0.000 | 0.000 | 71.8 | 4.44 |
| 7.4 | 0.034 | 0.009 | 0.070 | 0.001 | 0.000 | 96.4 | 5.96 |
| 7.6 | 0.025 | 0.006 | 0.053 | 0.001 | 0.000 | 99 | 6.13 |
| 7.8 | 0.016 | 0.005 | 0.038 | 0.001 | 0.000 | 111 | 6.87 |
| 8.0 | 0.041 | 0.013 | 0.105 | 0.002 | 0.000 | 149 | 9.23 |
| 8.2 | 0.044 | 0.015 | 0.117 | 0.002 | 0.000 | 182 | 11.3 |
| 8.4 | 0.036 | 0.014 | 0.111 | 0.001 | 0.000 | 210 | 13 |
| 8.6 | 0.043 | 0.020 | 0.164 | 0.002 | 0.000 | 265 | 16.5 |
| 8.8 | 0.052 | 0.029 | 0.248 | 0.002 | 0.000 | 340 | 21.2 |
| 9.0 | 0.055 | 0.037 | 0.299 | 0.003 | 0.001 | 399 | 24.9 |
| 9.2 | 0.049 | 0.044 | 0.348 | 0.003 | 0.001 | 397 | 24.8 |
| 9.4 | 0.027 | 0.034 | 0.272 | 0.002 | 0.000 | 301 | 18.8 |
| 9.6 | 0.006 | 0.010 | 0.079 | 0.001 | 0.000 | 155 | 9.72 |
| 9.8 | 0.000 | 0.001 | 0.006 | 0.000 | 0.000 | 50 | 3.14 |
| 12.2 | 0.006 | 0.000 | 0.000 | 0.000 | 0.000 | 98.1 | 5.67 |
| 12.4 | 0.122 | 0.001 | 0.002 | 0.003 | 0.001 | 329 | 19 |
| 12.6 | 0.563 | 0.003 | 0.010 | 0.013 | 0.006 | 658 | 38 |
| 12.8 | 0.742 | 0.004 | 0.019 | 0.019 | 0.007 | 839 | 48.6 |
| 13.0 | 0.542 | 0.004 | 0.026 | 0.015 | 0.004 | 770 | 44.7 |
| 13.2 | 0.372 | 0.004 | 0.030 | 0.011 | 0.002 | 600 | 35.1 |
| 13.4 | 0.293 | 0.004 | 0.035 | 0.010 | 0.001 | 462 | 27.1 |
| 13.6 | 0.232 | 0.003 | 0.035 | 0.008 | 0.001 | 365 | 21.6 |
| 13.8 | 0.166 | 0.003 | 0.032 | 0.005 | 0.000 | 300 | 17.8 |
| 14.0 | 0.172 | 0.003 | 0.039 | 0.005 | 0.000 | 263 | 15.8 |
| 14.2 | 0.147 | 0.003 | 0.037 | 0.004 | 0.000 | 227 | 13.7 |
| 14.4 | 0.109 | 0.002 | 0.031 | 0.002 | 0.000 | 174 | 10.5 |
| 14.6 | 0.066 | 0.001 | 0.020 | 0.001 | 0.000 | 109 | 6.58 |
| 14.8 | 0.016 | 0.000 | 0.005 | 0.000 | 0.000 | 49.9 | 3.02 |
| 15.0 | 0.001 | 0.000 | 0.000 | 0.000 | 0.000 | 15 | 0.907 |
| 29.4 | 0.000 | 0.000 | 0.000 | 0.000 | 0.018 | 2710 | 37.3 |
| 29.6 | 0.000 | 0.000 | 0.000 | 0.000 | 0.807 | 10500 | 144 |
| 29.8 | 0.000 | 0.000 | 0.000 | 0.000 | 6.512 | 22100 | 305 |
| 30.0 | 0.000 | 0.000 | 0.000 | 0.000 | 9.664 | 25500 | 351 |
| 30.2 | 0.000 | 0.000 | 0.000 | 0.000 | 2.640 | 16000 | 221 |
| 30.4 | 0.000 | 0.000 | 0.000 | 0.000 | 0.132 | 5490 | 75.6 |
| 30.6 | 0.000 | 0.000 | 0.000 | 0.000 | 0.001 | 1030 | 14.1 |

The peaks at 1.5 keV are below. A peak's place in LAK is the energy that has the same share of the electrons above it.

| Phase | Binding energy (eV) | In LAK (eV) | Height (b/eV per atom) | Made of |
| --- | --- | --- | --- | --- |
| Sb2Se3 | 0.6 ± <0.1 | 0.6 | 572 | Se p 75% |
| Sb2Se3 | 2.5 ± 0.1 | 2.6 | 472 | Se p 63%, Sb p 26% |
| Sb2Se3 | 9.1 ± 0.1 | 9.2 | 409 | Sb s 73%, Se s 15%, Se p 10% |
| Sb2Se3 | 12.8 ± 0.1 | 12.9 | 839 | Se s 93% |
| Sb2Se3 | 29.9 ± 0.3 | 30.2 | 25600 | Sb d 100% |

### ZnS, a competing phase

In r²SCAN, on a 9×9×9 mesh, the highest filled level is at 3.5385 eV. The settings and the last cycles are below, and then, as a sample of VASP's projections, those of the highest filled band at the first k-point. The atoms are 1 S, 1 Zn, in that order.

```
ENCUT = 500
ISMEAR = 0
SIGMA = 0.03
METAGGA = R2SCAN
LORBIT = 1
RWIGS = 1.1 1.22

       N       E                     dE             d eps       ncg     rms          rms(c)
DAV:   7    -0.188606367427E+02    0.27059E-05   -0.17731E-07   960   0.567E-03    0.576E-04
DAV:   8    -0.188606365321E+02    0.21058E-06   -0.83379E-08   720   0.290E-03
   1 F= -.18860637E+02 E0= -.18860637E+02  d E =-.470434E-11

band     9 # energy    3.53854474 # occ.  1.99999999
ion      s     py     pz     px    dxy    dyz    dz2    dxz  x2-y2    tot
    1  0.000  0.029  0.485  0.006  0.000  0.000  0.000  0.000  0.000  0.521
    2  0.000  0.001  0.024  0.000  0.137  0.002  0.000  0.008  0.000  0.172
tot    0.000  0.030  0.509  0.006  0.138  0.002  0.000  0.008  0.000  0.693
```

In LAK, on a 9×9×9 mesh, the highest filled level is at 3.6367 eV. The settings and the last cycles are below, and then, as a sample of VASP's projections, those of the highest filled band at the first k-point. The atoms are 1 S, 1 Zn, in that order.

```
ENCUT = 500
ISMEAR = 0
SIGMA = 0.03
METAGGA = LAK
LORBIT = 1
RWIGS = 1.1 1.22

       N       E                     dE             d eps       ncg     rms          rms(c)
DAV:   8     0.104506526999E+02    0.46604E-05   -0.26433E-06  1488   0.335E-02    0.424E-04
DAV:   9     0.104506533923E+02    0.69240E-06   -0.47592E-08   704   0.375E-03
   1 F= 0.10450653E+02 E0= 0.10450653E+02  d E =-.452634E-20

band     9 # energy    3.63670165 # occ.  2.00000000
ion      s     py     pz     px    dxy    dyz    dz2    dxz  x2-y2    tot
    1  0.000  0.011  0.368  0.134  0.000  0.000  0.000  0.000  0.000  0.513
    2  0.000  0.001  0.018  0.007  0.111  0.040  0.000  0.003  0.000  0.179
tot    0.000  0.011  0.386  0.140  0.111  0.040  0.000  0.003  0.000  0.692
```

The filled states of r²SCAN, per eV and atom, summed from VASP's projections with a Gaussian of standard deviation 0.15 eV, and the two spectra in barns per eV and atom, are below. Rows with next to no filled states are left out.

| Binding energy (eV) | S s | S p | S d | Zn s | Zn p | Zn d | At 1.5 keV | At 6 keV |
| --- | --- | --- | --- | --- | --- | --- | --- | --- |
| -0.2 | 0.000 | 0.006 | 0.000 | 0.000 | 0.000 | 0.002 | 14.2 | 0.123 |
| 0.0 | 0.000 | 0.042 | 0.000 | 0.000 | 0.003 | 0.011 | 37.4 | 0.328 |
| 0.2 | 0.000 | 0.088 | 0.000 | 0.000 | 0.006 | 0.024 | 72.4 | 0.658 |
| 0.4 | 0.000 | 0.139 | 0.001 | 0.000 | 0.013 | 0.037 | 120 | 1.14 |
| 0.6 | 0.001 | 0.221 | 0.001 | 0.002 | 0.024 | 0.058 | 178 | 1.78 |
| 0.8 | 0.003 | 0.306 | 0.002 | 0.004 | 0.036 | 0.080 | 235 | 2.43 |
| 1.0 | 0.003 | 0.348 | 0.002 | 0.005 | 0.046 | 0.088 | 274 | 2.9 |
| 1.2 | 0.002 | 0.353 | 0.002 | 0.005 | 0.051 | 0.087 | 298 | 3.23 |
| 1.4 | 0.003 | 0.401 | 0.003 | 0.008 | 0.064 | 0.099 | 310 | 3.46 |
| 1.6 | 0.004 | 0.361 | 0.002 | 0.008 | 0.059 | 0.090 | 304 | 3.51 |
| 1.8 | 0.004 | 0.290 | 0.002 | 0.008 | 0.052 | 0.072 | 301 | 3.65 |
| 2.0 | 0.008 | 0.383 | 0.003 | 0.017 | 0.070 | 0.101 | 315 | 4.01 |
| 2.2 | 0.008 | 0.353 | 0.003 | 0.020 | 0.066 | 0.096 | 309 | 4.03 |
| 2.4 | 0.005 | 0.282 | 0.002 | 0.012 | 0.057 | 0.073 | 274 | 3.61 |
| 2.6 | 0.005 | 0.232 | 0.002 | 0.013 | 0.048 | 0.067 | 244 | 3.3 |
| 2.8 | 0.008 | 0.201 | 0.002 | 0.019 | 0.040 | 0.073 | 235 | 3.32 |
| 3.0 | 0.010 | 0.221 | 0.002 | 0.023 | 0.046 | 0.091 | 224 | 3.27 |
| 3.2 | 0.009 | 0.152 | 0.001 | 0.020 | 0.030 | 0.070 | 182 | 2.77 |
| 3.4 | 0.006 | 0.056 | 0.001 | 0.014 | 0.009 | 0.037 | 132 | 2.18 |
| 3.6 | 0.008 | 0.045 | 0.000 | 0.019 | 0.005 | 0.041 | 118 | 2.15 |
| 3.8 | 0.012 | 0.065 | 0.001 | 0.031 | 0.007 | 0.063 | 137 | 2.62 |
| 4.0 | 0.012 | 0.071 | 0.001 | 0.035 | 0.007 | 0.071 | 164 | 3.21 |
| 4.2 | 0.010 | 0.075 | 0.001 | 0.042 | 0.007 | 0.078 | 207 | 4.21 |
| 4.4 | 0.013 | 0.126 | 0.002 | 0.076 | 0.010 | 0.119 | 277 | 5.93 |
| 4.6 | 0.012 | 0.190 | 0.004 | 0.127 | 0.012 | 0.151 | 330 | 7.42 |
| 4.8 | 0.009 | 0.199 | 0.004 | 0.129 | 0.014 | 0.131 | 307 | 7.1 |
| 5.0 | 0.005 | 0.113 | 0.002 | 0.065 | 0.011 | 0.068 | 223 | 4.98 |
| 5.2 | 0.002 | 0.045 | 0.000 | 0.023 | 0.005 | 0.030 | 206 | 3.11 |
| 5.4 | 0.003 | 0.027 | 0.000 | 0.014 | 0.004 | 0.103 | 510 | 3.72 |
| 5.6 | 0.013 | 0.015 | 0.001 | 0.011 | 0.003 | 0.740 | 1500 | 8.43 |
| 5.8 | 0.019 | 0.027 | 0.006 | 0.020 | 0.004 | 2.830 | 3170 | 16.7 |
| 6.0 | 0.009 | 0.054 | 0.011 | 0.024 | 0.005 | 5.276 | 4660 | 24.1 |
| 6.2 | 0.002 | 0.151 | 0.011 | 0.029 | 0.010 | 4.645 | 5150 | 26.7 |
| 6.4 | 0.001 | 0.304 | 0.010 | 0.037 | 0.017 | 4.956 | 4620 | 24.3 |
| 6.6 | 0.000 | 0.218 | 0.005 | 0.032 | 0.010 | 2.983 | 3140 | 16.7 |
| 6.8 | 0.000 | 0.041 | 0.001 | 0.008 | 0.001 | 0.503 | 1400 | 7.58 |
| 7.0 | 0.000 | 0.002 | 0.000 | 0.000 | 0.000 | 0.020 | 379 | 2.08 |
| 12.0 | 0.001 | 0.000 | 0.000 | 0.000 | 0.000 | 0.000 | 42.1 | 1.36 |
| 12.2 | 0.031 | 0.000 | 0.000 | 0.000 | 0.001 | 0.002 | 191 | 6.2 |
| 12.4 | 0.315 | 0.000 | 0.000 | 0.003 | 0.013 | 0.022 | 508 | 16.6 |
| 12.6 | 0.801 | 0.000 | 0.000 | 0.014 | 0.031 | 0.052 | 829 | 27.2 |
| 12.8 | 0.782 | 0.001 | 0.000 | 0.026 | 0.027 | 0.044 | 887 | 29.4 |
| 13.0 | 0.480 | 0.001 | 0.000 | 0.026 | 0.014 | 0.021 | 687 | 23 |
| 13.2 | 0.278 | 0.001 | 0.000 | 0.022 | 0.006 | 0.009 | 442 | 15.1 |
| 13.4 | 0.173 | 0.000 | 0.000 | 0.018 | 0.003 | 0.004 | 266 | 9.24 |
| 13.6 | 0.101 | 0.000 | 0.000 | 0.012 | 0.001 | 0.001 | 151 | 5.31 |
| 13.8 | 0.037 | 0.000 | 0.000 | 0.005 | 0.000 | 0.000 | 71.9 | 2.55 |
| 14.0 | 0.005 | 0.000 | 0.000 | 0.001 | 0.000 | 0.000 | 25.1 | 0.898 |

The peaks at 1.5 keV are below. A peak's place in LAK is the energy that has the same share of the electrons above it.

| Phase | Binding energy (eV) | In LAK (eV) | Height (b/eV per atom) | Made of |
| --- | --- | --- | --- | --- |
| ZnS | 6.2 ± 0.1 | 6.1 | 5150 | Zn d 98% |
| ZnS | 12.7 ± 0.1 | 12.8 | 899 | S s 91% |

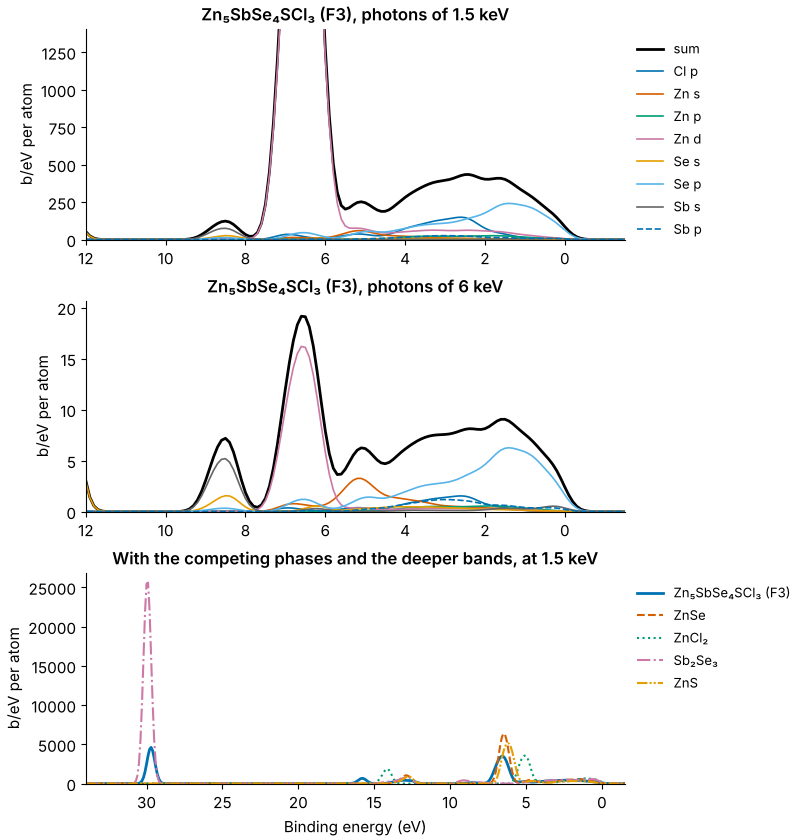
The valence photoemission of Zn5SbSe4SCl3 (F3) in r²SCAN without spin–orbit coupling, by orbital at two photon energies, and beside its competing phases. Each crystal's energies are counted from its own valence top, or Fermi level if it has no gap, and lines are drawn 0.6 eV wide. The first two panels are scaled to the upper band, so a deeper peak may run off them.

Each is the whole time from the start to the converged result. Like runs can differ several times over from one machine to another.

```
```

## X-ray absorption at the K edges of Zn5SbSe4SCl3, polymorph F3

At a K edge an X-ray lifts a 1s electron into the empty states that have p character at the same atom. The edge's place follows the atom's charge, and its shape the neighbours' arrangement, so it is a fingerprint of the site that needs no long-range order. An electron-loss spectrum at small angles has the same shape.

The hole pulls those states down, so it is put in. For each absorbing site a supercell is converged in r²SCAN at a cutoff of 450 eV, with the atoms held and one electron taken from that atom's 1s shell. With that density held, many more bands are found on a mesh at least as fine, and VASP sums the dipole transitions into the imaginary permittivity ε₂. It prints that multiplied by the factor CH_AMPLIFICATION, and the cross-section is σ = ωε₂V/c, with V the supercell's volume.

A transition's energy is the cost of making the hole, plus the empty level's own energy, which in a metal is counted from the Fermi level. That holds a constant of the absorber's PAW file, so only differences between crystals have meaning. The absorbing atom can have a fuller PAW file than the others, with its hole or without, so one supercell's energy and count of electrons can differ from one absorbing element to the next. The holes are made on sites that are picked to differ in the ground state's core levels and in neighbours, and each stands for the sites that are most like it in both. Quadrupole transitions, spin–orbit coupling, vibrations, multiplets and the hole's lifetime are left out.

Orderings of polymorph F3: F3-1, Pm, 14 atoms, standing for orderings with 54% of the polymorph's weight at 300 K; F3-2, P1, 28 atoms, standing for orderings with 38% of the polymorph's weight at 300 K.

For reference, ZnSe, ZnCl2, Sb2Se3 and ZnS are relaxed in the same way and put through the same calculation. They made up the lowest mixture of competing phases at 0 K in the learned potential of the structure search. DFT may favour another mixture, so a sample that split could hold other phases, with other spectra.

### Zn5SbSe4SCl3, polymorph F3, ordering F3-1

Within 0.02 Å its space group is Pm, and its cell of 14 atoms has these vectors in Å, which fix x, y and z: a₁ = (3.9043, 0.0007, 0.0018); a₂ = (-0.0006, 6.3864, -0.0015); a₃ = (-0.0026, -0.8921, 13.7779). Each atom's number in VASP's tables for this cell (a supercell has its own), its site and its fractional coordinates are:

(This output is printed above, under “NMR shieldings of Zn5SbSe4SCl3, polymorph F3”.)

(This table is printed above, under “NMR shieldings of Zn5SbSe4SCl3, polymorph F3”.)

Its holes are made in a supercell of 56 atoms, in which a hole's images lie at least 10.1 Å away. The electron leaves the cell, whose charge a uniform background cancels.

With this electronic permittivity, from r²SCAN for independent particles, the images' energy is 0.297 eV.

```
  frequency dependent      REAL DIELECTRIC FUNCTION (independent particle, no local field effects) density-density
     E(ev)        X           Y           Z
  ------------------------------------------------
    0.000000    6.389140    5.812332    5.424116
```

Only the diagonal is shown and used.

A hole in S1's 1s shell, on a 2×2×2 mesh. The settings with the hole are below, and then the last cycles without it and with it.

```
ENCUT = 450
LREAL = Auto
NBANDS = 241
ISMEAR = 0
SIGMA = 0.03
METAGGA = R2SCAN
ICORELEVEL = 2
CLNT = 1
CLN = 1
CLL = 0
CLZ = 1
NELECT = 464.0

       N       E                     dE             d eps       ncg     rms          rms(c)
DAV:   8    -0.664749784742E+03   -0.75265E-04   -0.29985E-04  3272   0.671E-02    0.384E-02
DAV:   9    -0.664749813362E+03   -0.28620E-04   -0.60681E-05  2200   0.701E-02
   1 F= -.66474981E+03 E0= -.66474981E+03  d E =-.957280E-13
the core state eigenenergies are
   1-  1s  -2428.9250  2s   -213.0607  2p   -157.6687

       N       E                     dE             d eps       ncg     rms          rms(c)
DAV:  21    -0.616154947410E+03   -0.48162E-04   -0.63114E-04  4536   0.118E-01    0.182E-01
DAV:  22    -0.616154950849E+03   -0.34390E-05   -0.18582E-04  2960   0.434E-02
   1 F= -.61615495E+03 E0= -.61615495E+03  d E =-.244303E-19
```

The transitions use 1008 bands on a 3×3×2 mesh, and are amplified 200000 times. These are VASP's rows round the strongest, with the energy in eV on its own scale and ε₂ along xx, yy and zz, cut of the off-diagonal columns, which aren't used:

```
   2410.874385496979      0.265402696699      0.324900840267      0.201413859471
   2410.896791877933      0.290245734500      0.231975094102      0.152787894848
   2410.919198258887      0.387291869624      0.196764290739      0.138470431354
   2410.941604639841      0.572592934174      0.253585652340      0.165206318755
   2410.964011020796      0.773234651546      0.391735351622      0.205468922178
   2410.986417401750      0.882816172989      0.551895162824      0.225244422496
   2411.008823782704      0.897911956268      0.662006974127      0.227048821213
   2411.031230163659      0.886892122777      0.666616131967      0.230116876444
   2411.053636544613      0.852602996587      0.562077829762      0.232876733582
   2411.076042925567      0.745297717406      0.407226265970      0.219321377995
   2411.098449306521      0.564381437942      0.268879331584      0.181820590020
   2411.120855687476      0.385624897895      0.175110432567      0.130188703801
   2411.143262068430      0.304027995102      0.133126469093      0.091316084657
```

In the strongest row the mean of xx, yy and zz is 0.596, so before any further broadening σ = 2411.0 eV × (0.596/200000) × 1374 Å³/(ħc = 1973.3 eV Å) = 0.5 Mb, as 1 Å² is 100 Mb. The table's scale differs from the bands' by a constant, and on theirs that row is at 5.14 eV.

With the PAW file's arbitrary constant, the hole changes the energy by (-616.155) − (-664.750) = 48.595 eV, and the lowest empty level is at 3.468 eV. So on the scale with that constant, which isn't the photon's energy, the transitions begin at 52.063 eV. This site stands for S1.

A hole in Cl1's 1s shell, on a 2×2×2 mesh. The settings with the hole are below, and then the last cycles without it and with it.

```
ENCUT = 450
LREAL = Auto
NBANDS = 241
ISMEAR = 0
SIGMA = 0.03
METAGGA = R2SCAN
ICORELEVEL = 2
CLNT = 2
CLN = 1
CLL = 0
CLZ = 1
NELECT = 464.0

       N       E                     dE             d eps       ncg     rms          rms(c)
DAV:   8    -0.664744177954E+03   -0.74004E-04   -0.29957E-04  3280   0.668E-02    0.381E-02
DAV:   9    -0.664744205140E+03   -0.27186E-04   -0.58335E-05  2208   0.685E-02
   1 F= -.66474421E+03 E0= -.66474421E+03  d E =-.274524E-13
the core state eigenenergies are
   5-  1s  -2776.6356  2s   -254.6487  2p   -193.5400

       N       E                     dE             d eps       ncg     rms          rms(c)
DAV:  15    -0.638973615624E+03   -0.66038E-04   -0.76884E-05  2248   0.725E-02    0.426E-02
DAV:  16    -0.638973630864E+03   -0.15240E-04   -0.10530E-04  2400   0.394E-02
   1 F= -.63897363E+03 E0= -.63897363E+03  d E =-.172307E-16
```

The transitions use 1008 bands on a 3×3×2 mesh, and are amplified 300000 times. These are VASP's rows round the strongest, with the energy in eV on its own scale and ε₂ along xx, yy and zz, cut of the off-diagonal columns, which aren't used:

```
   2755.828449624109      0.532682572385      0.138220214246      0.145848130055
   2755.851423750538      0.574673245289      0.122001023345      0.172626362617
   2755.874397876967      0.851576441314      0.101143757160      0.184053067384
   2755.897372003396      1.430295158644      0.081612411412      0.166146318677
   2755.920346129825      2.146841054990      0.066001874647      0.132588459306
   2755.943320256255      2.717698665726      0.057078571565      0.112328109535
   2755.966294382684      3.006606993609      0.051373494537      0.107854505281
   2755.989268509113      2.970862430143      0.044913569252      0.100560251499
   2756.012242635542      2.565449245956      0.042949413256      0.084880265597
   2756.035216761972      1.923832424166      0.053419532411      0.072298209633
   2756.058190888401      1.333815288249      0.073784099552      0.073086909761
   2756.081165014830      0.962655907062      0.090494866177      0.086636765901
   2756.104139141259      0.825321699502      0.092593135015      0.103118058522
```

In the strongest row the mean of xx, yy and zz is 1.06, so before any further broadening σ = 2756.0 eV × (1.06/300000) × 1374 Å³/(ħc = 1973.3 eV Å) = 0.675 Mb, as 1 Å² is 100 Mb. The table's scale differs from the bands' by a constant, and on theirs that row is at 4.75 eV.

With the PAW file's arbitrary constant, the hole changes the energy by (-638.974) − (-664.744) = 25.771 eV, and the lowest empty level is at 3.446 eV. So on the scale with that constant, which isn't the photon's energy, the transitions begin at 29.216 eV. This site stands for Cl1, Cl3.

A hole in Cl2's 1s shell, on a 2×2×2 mesh. The settings with the hole are below, and then the last cycles without it and with it.

```
ENCUT = 450
LREAL = Auto
NBANDS = 241
ISMEAR = 0
SIGMA = 0.03
METAGGA = R2SCAN
ICORELEVEL = 2
CLNT = 2
CLN = 1
CLL = 0
CLZ = 1
NELECT = 464.0

       N       E                     dE             d eps       ncg     rms          rms(c)
DAV:   8    -0.664744588088E+03   -0.75735E-04   -0.27880E-04  3240   0.656E-02    0.361E-02
DAV:   9    -0.664744618877E+03   -0.30789E-04   -0.57321E-05  2208   0.666E-02
   1 F= -.66474462E+03 E0= -.66474462E+03  d E =-.373919E-13
the core state eigenenergies are
   5-  1s  -2776.4555  2s   -254.4799  2p   -193.3702

       N       E                     dE             d eps       ncg     rms          rms(c)
DAV:  15    -0.639255070684E+03   -0.35720E-04   -0.62265E-04  4928   0.299E-01    0.431E-02
DAV:  16    -0.639255109464E+03   -0.38780E-04   -0.54328E-04  3968   0.847E-02
   1 F= -.63925511E+03 E0= -.63925511E+03  d E =-.210863E-20
```

The transitions use 1008 bands on a 3×3×2 mesh, and are amplified 300000 times. These are VASP's rows round the strongest, with the energy in eV on its own scale and ε₂ along xx, yy and zz, cut of the off-diagonal columns, which aren't used:

```
   2756.020019553611      0.013808769613      0.096398800326      0.504816171495
   2756.042971712789      0.013967413328      0.051789089699      0.460251635062
   2756.065923871967      0.010955236491      0.039438527529      0.483014538095
   2756.088876031145      0.006821305347      0.047623606927      0.615328041635
   2756.111828190322      0.004801943992      0.070955185955      0.931909513011
   2756.134780349500      0.005423926535      0.102243804955      1.370401149947
   2756.157732508678      0.006489768694      0.118631479510      1.586822434856
   2756.180684667856      0.005867662291      0.101487993300      1.312278042314
   2756.203636827033      0.003947239674      0.069271437070      0.779706464766
   2756.226588986211      0.002938162695      0.059717477075      0.422059965626
   2756.249541145389      0.004324645211      0.087231391141      0.369703911159
   2756.272493304567      0.007437058188      0.131722764547      0.458368949072
   2756.295445463744      0.009603453794      0.157949921964      0.486614696870
```

In the strongest row the mean of xx, yy and zz is 0.571, so before any further broadening σ = 2756.2 eV × (0.571/300000) × 1374 Å³/(ħc = 1973.3 eV Å) = 0.365 Mb, as 1 Å² is 100 Mb. The table's scale differs from the bands' by a constant, and on theirs that row is at 4.94 eV.

With the PAW file's arbitrary constant, the hole changes the energy by (-639.255) − (-664.745) = 25.490 eV, and the lowest empty level is at 3.424 eV. So on the scale with that constant, which isn't the photon's energy, the transitions begin at 28.914 eV. This site stands for Cl2.

A hole in Zn1's 1s shell, on a 2×2×2 mesh. The settings with the hole are below, and then the last cycles without it and with it.

```
ENCUT = 450
LREAL = Auto
NBANDS = 241
ISMEAR = 0
SIGMA = 0.03
METAGGA = R2SCAN
ICORELEVEL = 2
CLNT = 3
CLN = 1
CLL = 0
CLZ = 1
NELECT = 464.0

       N       E                     dE             d eps       ncg     rms          rms(c)
DAV:   7    -0.664754496705E+03   -0.17980E-03   -0.12002E-03  5360   0.261E-01    0.441E-02
DAV:   8    -0.664754538898E+03   -0.42193E-04   -0.20001E-04  3064   0.820E-02
   1 F= -.66475454E+03 E0= -.66475454E+03  d E =-.185770E-17
the core state eigenenergies are
  17-  1s  -9583.3574  2s  -1173.4528  2p  -1020.3708  3s   -132.3106  3p    -85.7081

       N       E                     dE             d eps       ncg     rms          rms(c)
DAV:  15    -0.760703033317E+03   -0.81486E-04   -0.14554E-03  4360   0.193E-01    0.606E-02
DAV:  16    -0.760703044548E+03   -0.11231E-04   -0.22030E-04  3184   0.516E-02
   1 F= -.76070304E+03 E0= -.76070304E+03  d E =-.741065E-12
```

The transitions use 1008 bands on a 3×3×2 mesh, and are amplified 4e+06 times. These are VASP's rows round the strongest, with the energy in eV on its own scale and ε₂ along xx, yy and zz, cut of the off-diagonal columns, which aren't used:

```
   9531.628360791608      0.159092515324      0.991977352196      1.522737264864
   9531.652470438965      0.157762761777      1.291914114463      1.445896742728
   9531.676580086321      0.201256044091      1.540585210011      1.100037788623
   9531.700689733676      0.273120920929      1.701610178726      0.816994676593
   9531.724799381032      0.384518733865      1.721855913253      0.844118199237
   9531.748909028387      0.566720890312      1.647457841575      1.103626653306
   9531.773018675744      0.744223937294      1.537886337401      1.343771539597
   9531.797128323100      0.752788635249      1.318789981547      1.346047482261
   9531.821237970455      0.595169444680      0.998518000162      1.105459132256
   9531.845347617811      0.489394256927      0.793897486360      0.831439768638
   9531.869457265168      0.597868338085      0.825667436455      0.693631150367
   9531.893566912522      0.905892464090      0.952580251092      0.669639509185
   9531.917676559879      1.259586286967      1.027698965683      0.665633921731
```

In the strongest row the mean of xx, yy and zz is 1.21, so before any further broadening σ = 9531.8 eV × (1.21/4e+06) × 1374 Å³/(ħc = 1973.3 eV Å) = 0.201 Mb, as 1 Å² is 100 Mb. The table's scale differs from the bands' by a constant, and on theirs that row is at 6.83 eV.

With the PAW file's arbitrary constant, the hole changes the energy by (-760.703) − (-664.755) = -95.949 eV, and the lowest empty level is at 3.148 eV. So on the scale with that constant, which isn't the photon's energy, the transitions begin at -92.801 eV. This site stands for Zn1.

A hole in Zn2's 1s shell, on a 2×2×2 mesh. The settings with the hole are below, and then the last cycles without it and with it.

```
ENCUT = 450
LREAL = Auto
NBANDS = 241
ISMEAR = 0
SIGMA = 0.03
METAGGA = R2SCAN
ICORELEVEL = 2
CLNT = 3
CLN = 1
CLL = 0
CLZ = 1
NELECT = 464.0

       N       E                     dE             d eps       ncg     rms          rms(c)
DAV:   7    -0.664750354854E+03   -0.19392E-03   -0.12354E-03  5192   0.250E-01    0.432E-02
DAV:   8    -0.664750409292E+03   -0.54438E-04   -0.20307E-04  3040   0.927E-02
   1 F= -.66475041E+03 E0= -.66475041E+03  d E =-.110261E-17
the core state eigenenergies are
  17-  1s  -9583.0881  2s  -1173.2108  2p  -1020.1290  3s   -131.9629  3p    -85.3552

       N       E                     dE             d eps       ncg     rms          rms(c)
DAV:  16    -0.761426621043E+03   -0.88532E-04   -0.11429E-03  4016   0.957E-02    0.556E-02
DAV:  17    -0.761426635440E+03   -0.14397E-04   -0.62100E-05  2240   0.569E-02
   1 F= -.76142664E+03 E0= -.76142664E+03  d E =-.802990E-14
```

The transitions use 1008 bands on a 3×3×2 mesh, and are amplified 4e+06 times. These are VASP's rows round the strongest, with the energy in eV on its own scale and ε₂ along xx, yy and zz, cut of the off-diagonal columns, which aren't used:

```
   9530.906308455822      0.051104662565      0.405142773240      0.204536790695
   9530.930387848799      0.057243705141      0.462065080867      0.135394747913
   9530.954467241776      0.068705762295      0.547819422558      0.142784727741
   9530.978546634753      0.082976770884      0.777647136976      0.239891897341
   9531.002626027730      0.102764656754      1.132893344110      0.391927186747
   9531.026705420707      0.128737070368      1.418202538764      0.526957858779
   9531.050784813684      0.150306045609      1.456584323482      0.593779481010
   9531.074864206663      0.148752496348      1.245541451463      0.622741942927
   9531.098943599640      0.121427819547      0.957904824836      0.659466983175
   9531.123022992617      0.090211002713      0.801141447342      0.652433235923
   9531.147102385594      0.085470157968      0.804870232096      0.544794292581
   9531.171181778571      0.137330993830      0.815577582733      0.400437004379
   9531.195261171548      0.255384248953      0.718622708052      0.300874686492
```

In the strongest row the mean of xx, yy and zz is 0.734, so before any further broadening σ = 9531.1 eV × (0.734/4e+06) × 1374 Å³/(ħc = 1973.3 eV Å) = 0.122 Mb, as 1 Å² is 100 Mb. The table's scale differs from the bands' by a constant, and on theirs that row is at 6.11 eV.

With the PAW file's arbitrary constant, the hole changes the energy by (-761.427) − (-664.750) = -96.676 eV, and the lowest empty level is at 3.335 eV. So on the scale with that constant, which isn't the photon's energy, the transitions begin at -93.342 eV. This site stands for Zn2.

A hole in Zn3's 1s shell, on a 2×2×2 mesh. The settings with the hole are below, and then the last cycles without it and with it.

```
ENCUT = 450
LREAL = Auto
NBANDS = 241
ISMEAR = 0
SIGMA = 0.03
METAGGA = R2SCAN
ICORELEVEL = 2
CLNT = 3
CLN = 1
CLL = 0
CLZ = 1
NELECT = 464.0

       N       E                     dE             d eps       ncg     rms          rms(c)
DAV:   8    -0.664748967366E+03   -0.64123E-04   -0.24497E-04  3128   0.103E-01    0.311E-02
DAV:   9    -0.664748980131E+03   -0.12765E-04   -0.99096E-05  2436   0.824E-02
   1 F= -.66474898E+03 E0= -.66474898E+03  d E =-.485787E-16
the core state eigenenergies are
  17-  1s  -9583.0043  2s  -1173.1441  2p  -1020.0620  3s   -131.8419  3p    -85.2307

       N       E                     dE             d eps       ncg     rms          rms(c)
DAV:  16    -0.761601447147E+03   -0.36189E-04   -0.63148E-04  3912   0.111E-01    0.717E-02
DAV:  17    -0.761601427633E+03    0.19515E-04   -0.32280E-05  2200   0.455E-02
   1 F= -.76160143E+03 E0= -.76160143E+03  d E =-.750712E-11
```

The transitions use 1008 bands on a 3×3×2 mesh, and are amplified 4e+06 times. These are VASP's rows round the strongest, with the energy in eV on its own scale and ε₂ along xx, yy and zz, cut of the off-diagonal columns, which aren't used:

```
   9531.827632884089      0.413044470732      0.416039932604      0.286436872032
   9531.851702769243      0.501336994461      0.398555534749      0.402820668964
   9531.875772654399      0.618304740915      0.373788559292      0.499227962674
   9531.899842539553      0.830271384804      0.372156581409      0.633626250874
   9531.923912424707      1.136391090317      0.424934680372      0.819879777412
   9531.947982309863      1.463069156333      0.481298864941      0.891853846096
   9531.972052195017      1.672692241754      0.475299584648      0.739077156474
   9531.996122080172      1.591072325765      0.421692941122      0.525205543493
   9532.020191965326      1.184320910340      0.401729085210      0.505257247180
   9532.044261850480      0.678977189045      0.465927422308      0.766512281838
   9532.068331735636      0.333580574309      0.555634218983      1.137574438870
   9532.092401620790      0.199611648798      0.566812178312      1.308531520857
   9532.116471505946      0.211765565142      0.475291189261      1.131132645971
```

In the strongest row the mean of xx, yy and zz is 0.962, so before any further broadening σ = 9532.0 eV × (0.962/4e+06) × 1374 Å³/(ħc = 1973.3 eV Å) = 0.16 Mb, as 1 Å² is 100 Mb. The table's scale differs from the bands' by a constant, and on theirs that row is at 7.03 eV.

With the PAW file's arbitrary constant, the hole changes the energy by (-761.601) − (-664.749) = -96.852 eV, and the lowest empty level is at 3.272 eV. So on the scale with that constant, which isn't the photon's energy, the transitions begin at -93.580 eV. This site stands for Zn3.

A hole in Zn4's 1s shell, on a 2×2×2 mesh. The settings with the hole are below, and then the last cycles without it and with it.

```
ENCUT = 450
LREAL = Auto
NBANDS = 241
ISMEAR = 0
SIGMA = 0.03
METAGGA = R2SCAN
ICORELEVEL = 2
CLNT = 3
CLN = 1
CLL = 0
CLZ = 1
NELECT = 464.0

       N       E                     dE             d eps       ncg     rms          rms(c)
DAV:   7    -0.664751265741E+03   -0.19594E-03   -0.11857E-03  5556   0.258E-01    0.455E-02
DAV:   8    -0.664751307110E+03   -0.41369E-04   -0.17646E-04  2928   0.835E-02
   1 F= -.66475131E+03 E0= -.66475131E+03  d E =-.250869E-16
the core state eigenenergies are
  17-  1s  -9583.3577  2s  -1173.4778  2p  -1020.3957  3s   -132.2487  3p    -85.6411

       N       E                     dE             d eps       ncg     rms          rms(c)
DAV:  15    -0.761013629878E+03    0.22444E-05   -0.11940E-03  4896   0.228E-01    0.635E-02
DAV:  16    -0.761013621525E+03    0.83530E-05   -0.34312E-04  3736   0.694E-02
   1 F= -.76101362E+03 E0= -.76101362E+03  d E =-.823145E-11
```

The transitions use 1008 bands on a 3×3×2 mesh, and are amplified 4e+06 times. These are VASP's rows round the strongest, with the energy in eV on its own scale and ε₂ along xx, yy and zz, cut of the off-diagonal columns, which aren't used:

```
   9529.877545289653      0.191663027633      0.747122090549      0.658832463803
   9529.901633937439      0.172496658666      0.673284951811      0.547929255945
   9529.925722585225      0.165241846915      0.613900042960      0.428330205191
   9529.949811233011      0.255437027535      0.760286164395      0.441696611920
   9529.973899880797      0.468147806341      1.056819246558      0.627846019400
   9529.997988528583      0.670521655722      1.258603503371      0.884467315217
   9530.022077176369      0.675254553231      1.238708181841      1.122822222871
   9530.046165824155      0.523452454269      1.089417066643      1.286017137330
   9530.070254471941      0.444251097554      0.912811448646      1.236517151492
   9530.094343119727      0.537242265799      0.738907106480      0.933578486496
   9530.118431767512      0.673035592871      0.602926301417      0.580557198156
   9530.142520415298      0.677064772026      0.518298725537      0.355078947094
   9530.166609063084      0.574276501559      0.461656991971      0.237033737077
```

In the strongest row the mean of xx, yy and zz is 1.01, so before any further broadening σ = 9530.0 eV × (1.01/4e+06) × 1374 Å³/(ħc = 1973.3 eV Å) = 0.168 Mb, as 1 Å² is 100 Mb. The table's scale differs from the bands' by a constant, and on theirs that row is at 5.08 eV.

With the PAW file's arbitrary constant, the hole changes the energy by (-761.014) − (-664.751) = -96.262 eV, and the lowest empty level is at 3.373 eV. So on the scale with that constant, which isn't the photon's energy, the transitions begin at -92.889 eV. This site stands for Zn4.

A hole in Zn5's 1s shell, on a 2×2×2 mesh. The settings with the hole are below, and then the last cycles without it and with it.

```
ENCUT = 450
LREAL = Auto
NBANDS = 241
ISMEAR = 0
SIGMA = 0.03
METAGGA = R2SCAN
ICORELEVEL = 2
CLNT = 3
CLN = 1
CLL = 0
CLZ = 1
NELECT = 464.0

       N       E                     dE             d eps       ncg     rms          rms(c)
DAV:   7    -0.664750579546E+03   -0.21152E-03   -0.12915E-03  5232   0.220E-01    0.443E-02
DAV:   8    -0.664750615915E+03   -0.36369E-04   -0.21093E-04  3136   0.103E-01
   1 F= -.66475062E+03 E0= -.66475062E+03  d E =-.966722E-17
the core state eigenenergies are
  17-  1s  -9583.3149  2s  -1173.4367  2p  -1020.3546  3s   -132.2009  3p    -85.5933

       N       E                     dE             d eps       ncg     rms          rms(c)
DAV:  18    -0.761064968588E+03    0.87141E-05   -0.10053E-03  5560   0.260E-01    0.949E-02
DAV:  19    -0.761064942027E+03    0.26560E-04   -0.49955E-04  4248   0.210E-01
   1 F= -.76106494E+03 E0= -.76106494E+03  d E =-.432721E-11
```

The transitions use 1008 bands on a 3×3×2 mesh, and are amplified 4e+06 times. These are VASP's rows round the strongest, with the energy in eV on its own scale and ε₂ along xx, yy and zz, cut of the off-diagonal columns, which aren't used:

```
   9530.060950836856      0.322548698866      0.643095099058      1.675291305216
   9530.085045311505      0.392053433148      0.655078926870      1.550296357846
   9530.109139786155      0.459767293785      0.614303107315      1.211193318827
   9530.133234260804      0.561046700916      0.624644833778      0.973613523762
   9530.157328735453      0.794039363770      0.746116869106      0.911336157577
   9530.181423210101      1.183964657458      0.908977670726      0.849354751195
   9530.205517684750      1.475080234501      0.982599060493      0.662277743240
   9530.229612159399      1.339790629820      0.897726352860      0.420712103263
   9530.253706634048      0.876635611043      0.681129998530      0.260855866460
   9530.277801108698      0.494250667060      0.435601506963      0.223174617004
   9530.301895583347      0.400906431747      0.270840167317      0.252198981314
   9530.325990057996      0.551504208427      0.221171504453      0.279027507865
   9530.350084532643      0.769953175456      0.241291289330      0.266086292641
```

In the strongest row the mean of xx, yy and zz is 1.04, so before any further broadening σ = 9530.2 eV × (1.04/4e+06) × 1374 Å³/(ħc = 1973.3 eV Å) = 0.173 Mb, as 1 Å² is 100 Mb. The table's scale differs from the bands' by a constant, and on theirs that row is at 5.26 eV.

With the PAW file's arbitrary constant, the hole changes the energy by (-761.065) − (-664.751) = -96.314 eV, and the lowest empty level is at 3.502 eV. So on the scale with that constant, which isn't the photon's energy, the transitions begin at -92.812 eV. This site stands for Zn5.

A hole in Se1's 1s shell, on a 2×2×2 mesh. The settings with the hole are below, and then the last cycles without it and with it.

```
ENCUT = 450
LREAL = Auto
NBANDS = 241
ISMEAR = 0
SIGMA = 0.03
METAGGA = R2SCAN
ICORELEVEL = 2
CLNT = 4
CLN = 1
CLL = 0
CLZ = 1
NELECT = 464.0

       N       E                     dE             d eps       ncg     rms          rms(c)
DAV:   8    -0.664755367545E+03   -0.73648E-04   -0.30547E-04  3280   0.680E-02    0.384E-02
DAV:   9    -0.664755395558E+03   -0.28013E-04   -0.56968E-05  2176   0.703E-02
   1 F= -.66475540E+03 E0= -.66475540E+03  d E =-.287116E-13
the core state eigenenergies are
  37-  1s -12570.0380  2s  -1624.0692  2p  -1431.9667  3s   -216.0840  3p   -154.7729
       3d    -53.0284

       N       E                     dE             d eps       ncg     rms          rms(c)
DAV:  17    -0.360171671332E+03   -0.21651E-04   -0.14804E-03  4360   0.206E-01    0.722E-02
DAV:  18    -0.360171665711E+03    0.56215E-05   -0.21013E-04  2960   0.444E-02
   1 F= -.36017167E+03 E0= -.36017167E+03  d E =-.198880E-18
```

The transitions use 1008 bands on a 3×3×2 mesh, and are amplified 6e+06 times. These are VASP's rows round the strongest, with the energy in eV on its own scale and ε₂ along xx, yy and zz, cut of the off-diagonal columns, which aren't used:

```
  12509.188820130368      0.397849812324      0.081107682408      0.925876902142
  12509.213057903489      0.423162079704      0.102162501544      0.937936220186
  12509.237295676612      0.416691615590      0.134813444121      0.926185931588
  12509.261533449733      0.440043279787      0.156050939111      0.987401706292
  12509.285771222854      0.527587230157      0.152413756173      1.155161094868
  12509.310008995977      0.642068960016      0.135292499514      1.323613270735
  12509.334246769098      0.700725666477      0.115315422755      1.322367917817
  12509.358484542221      0.656940053513      0.090452922328      1.116757067312
  12509.382722315342      0.521965427561      0.062398227342      0.839382718466
  12509.406960088465      0.349480740631      0.038466941069      0.592351610583
  12509.431197861586      0.227301197949      0.022959183767      0.381229475755
  12509.455435634707      0.218315597920      0.016587942979      0.228560488507
  12509.479673407830      0.296293648042      0.017618457690      0.192956678058
```

In the strongest row the mean of xx, yy and zz is 0.713, so before any further broadening σ = 12509.3 eV × (0.713/6e+06) × 1374 Å³/(ħc = 1973.3 eV Å) = 0.103 Mb, as 1 Å² is 100 Mb. The table's scale differs from the bands' by a constant, and on theirs that row is at 5.79 eV.

With the PAW file's arbitrary constant, the hole changes the energy by (-360.172) − (-664.755) = 304.584 eV, and the lowest empty level is at 3.231 eV. So on the scale with that constant, which isn't the photon's energy, the transitions begin at 307.814 eV. This site stands for Se1.

A hole in Se2's 1s shell, on a 2×2×2 mesh. The settings with the hole are below, and then the last cycles without it and with it.

```
ENCUT = 450
LREAL = Auto
NBANDS = 241
ISMEAR = 0
SIGMA = 0.03
METAGGA = R2SCAN
ICORELEVEL = 2
CLNT = 4
CLN = 1
CLL = 0
CLZ = 1
NELECT = 464.0

       N       E                     dE             d eps       ncg     rms          rms(c)
DAV:   8    -0.664755885288E+03   -0.72590E-04   -0.30038E-04  3280   0.680E-02    0.381E-02
DAV:   9    -0.664755913684E+03   -0.28396E-04   -0.57180E-05  2184   0.698E-02
   1 F= -.66475591E+03 E0= -.66475591E+03  d E =-.369026E-13
the core state eigenenergies are
  37-  1s -12570.1850  2s  -1624.2128  2p  -1432.1108  3s   -216.2277  3p   -154.9171
       3d    -53.1730

       N       E                     dE             d eps       ncg     rms          rms(c)
DAV:  17    -0.359997239885E+03   -0.11953E-03   -0.14248E-03  4016   0.129E-01    0.706E-02
DAV:  18    -0.359997229676E+03    0.10208E-04   -0.27197E-05  2048   0.490E-02
   1 F= -.35999723E+03 E0= -.35999723E+03  d E =-.479247E-22
```

The transitions use 1008 bands on a 3×3×2 mesh, and are amplified 6e+06 times. These are VASP's rows round the strongest, with the energy in eV on its own scale and ε₂ along xx, yy and zz, cut of the off-diagonal columns, which aren't used:

```
  12506.618270459188      0.000001843688      0.248838875706      0.375376994509
  12506.642509143699      0.000009109949      0.566109318816      0.833688980168
  12506.666747828212      0.000042648024      0.956504403858      1.332695713238
  12506.690986512725      0.000163152060      1.423694043330      1.809903981828
  12506.715225197237      0.000468462861      2.127716380149      2.491884610955
  12506.739463881750      0.000954227856      3.001890941551      3.391990852689
  12506.763702566263      0.001316231267      3.484446672462      3.919198168772
  12506.787941250774      0.001190046281      3.045751258142      3.474621883021
  12506.812179935287      0.000691973347      1.936080052119      2.279366642453
  12506.836418619798      0.000256209609      0.893715078615      1.101258394655
  12506.860657304311      0.000060118824      0.302018874293      0.389869605493
  12506.884895988824      0.000008991894      0.083733873235      0.102271881052
  12506.909134673335      0.000001278636      0.076564144267      0.041356012561
```

In the strongest row the mean of xx, yy and zz is 2.47, so before any further broadening σ = 12506.8 eV × (2.47/6e+06) × 1374 Å³/(ħc = 1973.3 eV Å) = 0.358 Mb, as 1 Å² is 100 Mb. The table's scale differs from the bands' by a constant, and on theirs that row is at 3.22 eV.

With the PAW file's arbitrary constant, the hole changes the energy by (-359.997) − (-664.756) = 304.759 eV, and the lowest empty level is at 3.120 eV. So on the scale with that constant, which isn't the photon's energy, the transitions begin at 307.879 eV. This site stands for Se2.

A hole in Se3's 1s shell, on a 2×2×2 mesh. The settings with the hole are below, and then the last cycles without it and with it.

```
ENCUT = 450
LREAL = Auto
NBANDS = 241
ISMEAR = 0
SIGMA = 0.03
METAGGA = R2SCAN
ICORELEVEL = 2
CLNT = 4
CLN = 1
CLL = 0
CLZ = 1
NELECT = 464.0

       N       E                     dE             d eps       ncg     rms          rms(c)
DAV:   8    -0.664755349650E+03   -0.72351E-04   -0.27823E-04  3240   0.666E-02    0.372E-02
DAV:   9    -0.664755378484E+03   -0.28834E-04   -0.55769E-05  2208   0.681E-02
   1 F= -.66475538E+03 E0= -.66475538E+03  d E =-.369706E-13
the core state eigenenergies are
  37-  1s -12570.4883  2s  -1624.5253  2p  -1432.4218  3s   -216.5526  3p   -155.2417
       3d    -53.4984

       N       E                     dE             d eps       ncg     rms          rms(c)
DAV:  14    -0.359523140758E+03   -0.27387E-03   -0.35283E-03  4096   0.190E-01    0.130E-01
DAV:  15    -0.359523127030E+03    0.13728E-04   -0.56636E-05  2240   0.391E-02
   1 F= -.35952313E+03 E0= -.35952313E+03  d E =-.819889E-22
```

The transitions use 1008 bands on a 3×3×2 mesh, and are amplified 6e+06 times. These are VASP's rows round the strongest, with the energy in eV on its own scale and ε₂ along xx, yy and zz, cut of the off-diagonal columns, which aren't used:

```
  12508.350681003811      0.637272585670      0.480901136382      0.141699330692
  12508.374936772532      0.923153635296      0.451925802040      0.142560164373
  12508.399192541254      0.999104121668      0.477107538380      0.166845089407
  12508.423448309975      0.929304278321      0.586904747787      0.210532566337
  12508.447704078699      0.915866006638      0.833876432999      0.267192549933
  12508.471959847420      1.025001584692      1.103679922147      0.314622311675
  12508.496215616142      1.160449057991      1.129050579875      0.325349351203
  12508.520471384863      1.156298017679      0.858425156089      0.284285585230
  12508.544727153585      0.940804882801      0.566117832106      0.205169004635
  12508.568982922307      0.673184202731      0.472062150662      0.124624790625
  12508.593238691028      0.531055340327      0.520069077171      0.069977505602
  12508.617494459750      0.463165639386      0.528604157641      0.041763578545
  12508.641750228471      0.366015423276      0.413102929003      0.028387687978
```

In the strongest row the mean of xx, yy and zz is 0.872, so before any further broadening σ = 12508.5 eV × (0.872/6e+06) × 1374 Å³/(ħc = 1973.3 eV Å) = 0.127 Mb, as 1 Å² is 100 Mb. The table's scale differs from the bands' by a constant, and on theirs that row is at 4.95 eV.

With the PAW file's arbitrary constant, the hole changes the energy by (-359.523) − (-664.755) = 305.232 eV, and the lowest empty level is at 3.507 eV. So on the scale with that constant, which isn't the photon's energy, the transitions begin at 308.739 eV. This site stands for Se3.

A hole in Se4's 1s shell, on a 2×2×2 mesh. The settings with the hole are below, and then the last cycles without it and with it.

```
ENCUT = 450
LREAL = Auto
NBANDS = 241
ISMEAR = 0
SIGMA = 0.03
METAGGA = R2SCAN
ICORELEVEL = 2
CLNT = 4
CLN = 1
CLL = 0
CLZ = 1
NELECT = 464.0

       N       E                     dE             d eps       ncg     rms          rms(c)
DAV:   8    -0.664755730901E+03   -0.72817E-04   -0.29938E-04  3272   0.681E-02    0.383E-02
DAV:   9    -0.664755759688E+03   -0.28787E-04   -0.58063E-05  2184   0.703E-02
   1 F= -.66475576E+03 E0= -.66475576E+03  d E =-.437559E-13
the core state eigenenergies are
  37-  1s -12570.7566  2s  -1624.7803  2p  -1432.6790  3s   -216.7874  3p   -155.4768
       3d    -53.7316

       N       E                     dE             d eps       ncg     rms          rms(c)
DAV:  17    -0.359670199726E+03   -0.76808E-04   -0.99551E-04  4008   0.117E-01    0.630E-02
DAV:  18    -0.359670192057E+03    0.76687E-05   -0.20823E-05  2120   0.258E-02
   1 F= -.35967019E+03 E0= -.35967019E+03  d E =-.501378E-15
```

The transitions use 1008 bands on a 3×3×2 mesh, and are amplified 6e+06 times. These are VASP's rows round the strongest, with the energy in eV on its own scale and ε₂ along xx, yy and zz, cut of the off-diagonal columns, which aren't used:

```
  12506.765581262069      0.008236649067      0.001458797706      0.005007338023
  12506.789820451588      0.069890860357      0.001515869427      0.003878887910
  12506.814059641105      0.397166013532      0.008115387771      0.020265244369
  12506.838298830624      1.418636985058      0.028916587727      0.072248118101
  12506.862538020141      3.212243301177      0.064923676279      0.162775890358
  12506.886777209658      4.757546964019      0.093606609202      0.238115445730
  12506.911016399177      5.079790398126      0.093246061294      0.249685837799
  12506.935255588694      4.801223718380      0.077998152258      0.234541495273
  12506.959494778213      4.709842969579      0.066405451109      0.224129277625
  12506.983733967731      4.499645440264      0.051779791752      0.181457210076
  12507.007973157250      3.788464827032      0.037042371876      0.113096184650
  12507.032212346767      2.593015777675      0.053590873903      0.100143535442
  12507.056451536286      1.302538929621      0.130918418874      0.207093099392
```

In the strongest row the mean of xx, yy and zz is 1.81, so before any further broadening σ = 12506.9 eV × (1.81/6e+06) × 1374 Å³/(ħc = 1973.3 eV Å) = 0.262 Mb, as 1 Å² is 100 Mb. The table's scale differs from the bands' by a constant, and on theirs that row is at 3.37 eV.

With the PAW file's arbitrary constant, the hole changes the energy by (-359.670) − (-664.756) = 305.086 eV, and the lowest empty level is at 2.884 eV. So on the scale with that constant, which isn't the photon's energy, the transitions begin at 307.970 eV. This site stands for Se4.

A hole in Sb1's 1s shell, on a 2×2×2 mesh. The settings with the hole are below, and then the last cycles without it and with it.

```
ENCUT = 450
LREAL = Auto
NBANDS = 246
ISMEAR = 0
SIGMA = 0.03
NELECT = 474.0
METAGGA = R2SCAN
ICORELEVEL = 2
CLNT = 5
CLN = 1
CLL = 0
CLZ = 1

       N       E                     dE             d eps       ncg     rms          rms(c)
DAV:   8    -0.664779144809E+03   -0.64115E-04   -0.45584E-04  4096   0.816E-02    0.448E-02
DAV:   9    -0.664779133815E+03    0.10994E-04   -0.71978E-05  2512   0.782E-02
   1 F= -.66477913E+03 E0= -.66477913E+03  d E =-.166171E-12
the core state eigenenergies are
  53-  1s -30413.7376  2s  -4649.1735  2p  -4179.4953  3s   -918.0721  3p   -763.7616
       3d   -528.4137  4s   -151.0823  4p   -103.3282

       N       E                     dE             d eps       ncg     rms          rms(c)
DAV:  17    -0.429887395403E+03    0.10105E-03   -0.48784E-04  4320   0.268E-01    0.516E-02
DAV:  18    -0.429887419339E+03   -0.23936E-04   -0.39908E-04  3976   0.154E-01
   1 F= -.42988742E+03 E0= -.42988742E+03  d E =-.211613E-20
```

The transitions use 1008 bands on a 3×3×2 mesh, and are amplified 4e+07 times. These are VASP's rows round the strongest, with the energy in eV on its own scale and ε₂ along xx, yy and zz, cut of the off-diagonal columns, which aren't used:

```
  30301.069483203490      0.559636689060      6.222896884288      1.309929736020
  30301.094349017392      1.157631103253     10.157654856264      2.150904978608
  30301.119214831298      1.967615469580     11.150254515629      2.390055095189
  30301.144080645205      4.180930277416      7.781114588595      1.673069577806
  30301.168946459111      9.828906581156      3.778841799184      0.778420109029
  30301.193812273013     17.544230557592      1.788063058930      0.314858768996
  30301.218678086920     21.072057085904      1.059812563299      0.163232360074
  30301.243543900826     16.729596970077      0.556542727684      0.087665930547
  30301.268409714732      8.720256148474      0.195933016570      0.034368154800
  30301.293275528635      2.948737351375      0.043186683158      0.008920671437
  30301.318141342541      0.637160203252      0.005912147814      0.001515841248
  30301.343007156447      0.086748471832      0.000521287679      0.000177579189
  30301.367872970353      0.007361197929      0.000349136623      0.000199972648
```

In the strongest row the mean of xx, yy and zz is 7.43, so before any further broadening σ = 30301.2 eV × (7.43/4e+07) × 1374 Å³/(ħc = 1973.3 eV Å) = 0.392 Mb, as 1 Å² is 100 Mb. The table's scale differs from the bands' by a constant, and on theirs that row is at 2.79 eV.

With the PAW file's arbitrary constant, the hole changes the energy by (-429.887) − (-664.779) = 234.892 eV, and the lowest empty level is at 2.514 eV. So on the scale with that constant, which isn't the photon's energy, the transitions begin at 237.405 eV. This site stands for Sb1.

### Zn5SbSe4SCl3, polymorph F3, ordering F3-2

Within 0.02 Å its space group is P1, and its cell of 28 atoms has these vectors in Å, which fix x, y and z: a₁ = (7.4917, 0.0097, 0.0142); a₂ = (3.4288, 6.6644, 0.0149); a₃ = (0.7713, 0.4696, 13.8419). Each atom's number in VASP's tables for this cell (a supercell has its own), its site and its fractional coordinates are:

(This output is printed above, under “Field gradients at the nuclei of Zn5SbSe4SCl3, polymorph F3”.)

(This table is printed above, under “NMR shieldings of Zn5SbSe4SCl3, polymorph F3”.)

Its holes are made in a supercell of 84 atoms, in which a hole's images lie at least 12.8 Å away. The electron leaves the cell, whose charge a uniform background cancels.

With this electronic permittivity, from r²SCAN for independent particles, the images' energy is 0.275 eV.

```
  frequency dependent      REAL DIELECTRIC FUNCTION (independent particle, no local field effects) density-density
     E(ev)        X           Y           Z
  ------------------------------------------------
    0.000000    5.944419    6.172263    5.393196
```

Only the diagonal is shown and used.

A hole in S2's 1s shell, on a 2×2×2 mesh. The settings with the hole are below, and then the last cycles without it and with it.

```
ENCUT = 450
LREAL = Auto
NBANDS = 361
ISMEAR = 0
SIGMA = 0.03
METAGGA = R2SCAN
ICORELEVEL = 2
CLNT = 1
CLN = 1
CLL = 0
CLZ = 1
NELECT = 696.0

       N       E                     dE             d eps       ncg     rms          rms(c)
DAV:   7    -0.997030321486E+03   -0.43065E-03   -0.23444E-03  7590   0.278E-01    0.676E-02
DAV:   8    -0.997030322510E+03   -0.10238E-05   -0.26850E-04  4635   0.136E-01
   1 F= -.99703032E+03 E0= -.99703032E+03  d E =-.145461E-16
the core state eigenenergies are
   1-  1s  -2428.9652  2s   -213.0839  2p   -157.6932

       N       E                     dE             d eps       ncg     rms          rms(c)
DAV:  15    -0.948441473346E+03   -0.40294E-04   -0.18788E-03  7365   0.150E-01    0.210E-01
DAV:  16    -0.948441464487E+03    0.88591E-05   -0.44999E-04  6030   0.753E-02
   1 F= -.94844146E+03 E0= -.94844146E+03  d E =-.596731E-11
```

The transitions use 1560 bands on a 3×3×2 mesh, and are amplified 200000 times. These are VASP's rows round the strongest, with the energy in eV on its own scale and ε₂ along xx, yy and zz, cut of the off-diagonal columns, which aren't used:

```
   2410.590465032571      0.467737923587      0.374589548034      0.152377099358
   2410.612946009585      0.476846249662      0.480109263189      0.148073370219
   2410.635426986599      0.533775960794      0.552610266100      0.152463830600
   2410.657907963613      0.649443872567      0.616280584250      0.152215133307
   2410.680388940626      0.769064878000      0.721836930690      0.134529887611
   2410.702869917640      0.821228683496      0.876329601620      0.104552019905
   2410.725350894654      0.796774631153      1.023002521674      0.077996122231
   2410.747831871668      0.743338989876      1.070212436864      0.062650127517
   2410.770312848682      0.679634181051      0.952736987840      0.055187189926
   2410.792793825696      0.589088367284      0.703549189209      0.050373196685
   2410.815274802710      0.471145584162      0.433048930728      0.045274126696
   2410.837755779723      0.346199490813      0.232038756470      0.038842073553
   2410.860236756737      0.234544975551      0.122790510061      0.032714743606
```

In the strongest row the mean of xx, yy and zz is 0.633, so before any further broadening σ = 2410.7 eV × (0.633/200000) × 2072 Å³/(ħc = 1973.3 eV Å) = 0.801 Mb, as 1 Å² is 100 Mb. The table's scale differs from the bands' by a constant, and on theirs that row is at 4.86 eV.

With the PAW file's arbitrary constant, the hole changes the energy by (-948.441) − (-997.030) = 48.589 eV, and the lowest empty level is at 3.449 eV. So on the scale with that constant, which isn't the photon's energy, the transitions begin at 52.037 eV. This site stands for S1, S2.

A hole in Cl4's 1s shell, on a 2×2×2 mesh. The settings with the hole are below, and then the last cycles without it and with it.

```
ENCUT = 450
LREAL = Auto
NBANDS = 361
ISMEAR = 0
SIGMA = 0.03
METAGGA = R2SCAN
ICORELEVEL = 2
CLNT = 2
CLN = 1
CLL = 0
CLZ = 1
NELECT = 696.0

       N       E                     dE             d eps       ncg     rms          rms(c)
DAV:   7    -0.997023591415E+03   -0.43977E-03   -0.23262E-03  7590   0.272E-01    0.681E-02
DAV:   8    -0.997023583742E+03    0.76733E-05   -0.26375E-04  4545   0.138E-01
   1 F= -.99702358E+03 E0= -.99702358E+03  d E =-.499110E-16
the core state eigenenergies are
   7-  1s  -2776.6727  2s   -254.6845  2p   -193.5759

       N       E                     dE             d eps       ncg     rms          rms(c)
DAV:  13    -0.971179663913E+03   -0.16711E-03   -0.13667E-03  6615   0.123E-01    0.934E-02
DAV:  14    -0.971179739007E+03   -0.75094E-04   -0.36211E-04  5295   0.481E-02
   1 F= -.97117974E+03 E0= -.97117974E+03  d E =-.131998E-11
```

The transitions use 1560 bands on a 3×3×2 mesh, and are amplified 300000 times. These are VASP's rows round the strongest, with the energy in eV on its own scale and ε₂ along xx, yy and zz, cut of the off-diagonal columns, which aren't used:

```
   2755.735217728139      0.177796181296      0.592091198856      0.040410504199
   2755.758276995189      0.175185715173      0.558631295753      0.052706490952
   2755.781336262238      0.201415734338      0.626369568612      0.084267458359
   2755.804395529287      0.250916764422      0.781910277138      0.114845047507
   2755.827454796336      0.318965921083      0.985579963876      0.124670529968
   2755.850514063386      0.391009043567      1.163519001786      0.113815753978
   2755.873573330435      0.427399230687      1.201459340141      0.093788567439
   2755.896632597484      0.414466216338      1.096621815194      0.073077600015
   2755.919691864533      0.392385901065      0.992892505752      0.057521218863
   2755.942751131583      0.373659561409      0.930468361377      0.049531318800
   2755.965810398632      0.320393420441      0.799385936063      0.045918657695
   2755.988869665681      0.233430196076      0.583846343819      0.045353225677
   2756.011928932730      0.159803223662      0.384569835187      0.050633288443
```

In the strongest row the mean of xx, yy and zz is 0.574, so before any further broadening σ = 2755.9 eV × (0.574/300000) × 2072 Å³/(ħc = 1973.3 eV Å) = 0.554 Mb, as 1 Å² is 100 Mb. The table's scale differs from the bands' by a constant, and on theirs that row is at 4.66 eV.

With the PAW file's arbitrary constant, the hole changes the energy by (-971.180) − (-997.024) = 25.844 eV, and the lowest empty level is at 3.407 eV. So on the scale with that constant, which isn't the photon's energy, the transitions begin at 29.251 eV. This site stands for Cl1, Cl3, Cl4, Cl6.

A hole in Cl5's 1s shell, on a 2×2×2 mesh. The settings with the hole are below, and then the last cycles without it and with it.

```
ENCUT = 450
LREAL = Auto
NBANDS = 361
ISMEAR = 0
SIGMA = 0.03
METAGGA = R2SCAN
ICORELEVEL = 2
CLNT = 2
CLN = 1
CLL = 0
CLZ = 1
NELECT = 696.0

       N       E                     dE             d eps       ncg     rms          rms(c)
DAV:   7    -0.997024007476E+03   -0.43224E-03   -0.23302E-03  7605   0.270E-01    0.662E-02
DAV:   8    -0.997024010101E+03   -0.26245E-05   -0.27007E-04  4665   0.133E-01
   1 F= -.99702401E+03 E0= -.99702401E+03  d E =-.238162E-16
the core state eigenenergies are
   7-  1s  -2776.4743  2s   -254.5020  2p   -193.3920

       N       E                     dE             d eps       ncg     rms          rms(c)
DAV:  13    -0.971474566792E+03    0.70208E-04   -0.92794E-04  6390   0.159E-01    0.130E-01
DAV:  14    -0.971474600254E+03   -0.33462E-04   -0.29825E-04  5250   0.162E-01
   1 F= -.97147460E+03 E0= -.97147460E+03  d E =-.284625E-13
```

The transitions use 1560 bands on a 3×3×2 mesh, and are amplified 300000 times. These are VASP's rows round the strongest, with the energy in eV on its own scale and ε₂ along xx, yy and zz, cut of the off-diagonal columns, which aren't used:

```
   2755.884697384980      0.092086229914      0.036684493860      0.238517936964
   2755.907732887299      0.094272710644      0.037642869825      0.302766949694
   2755.930768389618      0.089479940163      0.034570651188      0.417130953642
   2755.953803891937      0.081910106113      0.030725749743      0.554203219058
   2755.976839394255      0.077392456896      0.029108030712      0.653648479471
   2755.999874896574      0.081539080661      0.031377173075      0.687021487848
   2756.022910398893      0.090566954746      0.035545250193      0.680296491370
   2756.045945901211      0.089837072055      0.035746052024      0.646941015447
   2756.068981403530      0.076324203156      0.030562170613      0.585262452071
   2756.092016905849      0.066335774910      0.026363714789      0.510787444835
   2756.115052408168      0.069939261809      0.027585493813      0.433637775135
   2756.138087910486      0.080973564409      0.031978691516      0.373927885696
   2756.161123412805      0.097102671628      0.037600337495      0.377403177574
```

In the strongest row the mean of xx, yy and zz is 0.269, so before any further broadening σ = 2756.0 eV × (0.269/300000) × 2072 Å³/(ħc = 1973.3 eV Å) = 0.259 Mb, as 1 Å² is 100 Mb. The table's scale differs from the bands' by a constant, and on theirs that row is at 4.81 eV.

With the PAW file's arbitrary constant, the hole changes the energy by (-971.475) − (-997.024) = 25.549 eV, and the lowest empty level is at 3.393 eV. So on the scale with that constant, which isn't the photon's energy, the transitions begin at 28.943 eV. This site stands for Cl2, Cl5.

A hole in Zn1's 1s shell, on a 2×2×2 mesh. The settings with the hole are below, and then the last cycles without it and with it.

```
ENCUT = 450
LREAL = Auto
NBANDS = 361
ISMEAR = 0
SIGMA = 0.03
METAGGA = R2SCAN
ICORELEVEL = 2
CLNT = 3
CLN = 1
CLL = 0
CLZ = 1
NELECT = 696.0

       N       E                     dE             d eps       ncg     rms          rms(c)
DAV:   8    -0.997034180746E+03   -0.11696E-03   -0.37993E-04  5115   0.903E-02    0.382E-02
DAV:   9    -0.997034212872E+03   -0.32126E-04   -0.12134E-04  3390   0.788E-02
   1 F= -.99703421E+03 E0= -.99703421E+03  d E =-.703769E-18
the core state eigenenergies are
  25-  1s  -9583.3931  2s  -1173.4888  2p  -1020.4068  3s   -132.3463  3p    -85.7437

       N       E                     dE             d eps       ncg     rms          rms(c)
DAV:  15    -0.109290531002E+04   -0.12276E-03   -0.18665E-03  8460   0.162E-01    0.716E-02
DAV:  16    -0.109290534951E+04   -0.39493E-04   -0.71068E-04  5835   0.113E-01
   1 F= -.10929053E+04 E0= -.10929053E+04  d E =-.359817E-12
```

The transitions use 1560 bands on a 3×3×2 mesh, and are amplified 4e+06 times. These are VASP's rows round the strongest, with the energy in eV on its own scale and ε₂ along xx, yy and zz, cut of the off-diagonal columns, which aren't used:

```
   9531.534220737525      0.580504513134      0.221737741304      0.440075997184
   9531.558355317418      0.684812887517      0.291638123270      0.512786849167
   9531.582489897310      0.756055037872      0.359282151268      0.656811120336
   9531.606624477203      0.856100881432      0.389140216122      0.800711541995
   9531.630759057096      1.052479488792      0.392005113781      0.932680958342
   9531.654893636987      1.199513500442      0.407223269898      1.051189829990
   9531.679028216880      1.113048619269      0.468977977961      1.080132087210
   9531.703162796774      0.884812262498      0.609163239270      1.021443493244
   9531.727297376665      0.692746144285      0.786463201054      0.952250202867
   9531.751431956558      0.557412056845      0.863135236329      0.848006489217
   9531.775566536451      0.468690832164      0.780750906649      0.680994276891
   9531.799701116342      0.434895221202      0.643387039847      0.529283612901
   9531.823835696236      0.411272915850      0.535402336790      0.436056252640
```

In the strongest row the mean of xx, yy and zz is 0.887, so before any further broadening σ = 9531.7 eV × (0.887/4e+06) × 2072 Å³/(ħc = 1973.3 eV Å) = 0.222 Mb, as 1 Å² is 100 Mb. The table's scale differs from the bands' by a constant, and on theirs that row is at 6.73 eV.

With the PAW file's arbitrary constant, the hole changes the energy by (-1092.905) − (-997.034) = -95.871 eV, and the lowest empty level is at 3.089 eV. So on the scale with that constant, which isn't the photon's energy, the transitions begin at -92.782 eV. This site stands for Zn1.

A hole in Zn2's 1s shell, on a 2×2×2 mesh. The settings with the hole are below, and then the last cycles without it and with it.

```
ENCUT = 450
LREAL = Auto
NBANDS = 361
ISMEAR = 0
SIGMA = 0.03
METAGGA = R2SCAN
ICORELEVEL = 2
CLNT = 3
CLN = 1
CLL = 0
CLZ = 1
NELECT = 696.0

       N       E                     dE             d eps       ncg     rms          rms(c)
DAV:   8    -0.997029836266E+03   -0.99846E-04   -0.34071E-04  5055   0.908E-02    0.379E-02
DAV:   9    -0.997029861610E+03   -0.25344E-04   -0.12244E-04  3360   0.775E-02
   1 F= -.99702986E+03 E0= -.99702986E+03  d E =-.378586E-16
the core state eigenenergies are
  25-  1s  -9583.1382  2s  -1173.2626  2p  -1020.1807  3s   -132.0147  3p    -85.4069

       N       E                     dE             d eps       ncg     rms          rms(c)
DAV:  16    -0.109362412730E+04    0.11554E-03   -0.98245E-04  7845   0.261E-01    0.117E-01
DAV:  17    -0.109362418938E+04   -0.62080E-04   -0.79356E-04  5865   0.648E-02
   1 F= -.10936242E+04 E0= -.10936242E+04  d E =-.544397E-11
```

The transitions use 1560 bands on a 3×3×2 mesh, and are amplified 4e+06 times. These are VASP's rows round the strongest, with the energy in eV on its own scale and ε₂ along xx, yy and zz, cut of the off-diagonal columns, which aren't used:

```
   9531.495053521965      0.151647422281      0.136787350388      0.157956604797
   9531.519160424490      0.164660010970      0.134912019303      0.182104576808
   9531.543267327015      0.219040804542      0.138913103949      0.217171825962
   9531.567374229538      0.355620757089      0.169032706977      0.276940259725
   9531.591481132064      0.590714504215      0.237170852939      0.334511859938
   9531.615588034589      0.860448774846      0.332951329850      0.355275079032
   9531.639694937114      1.017815710288      0.410316851426      0.339678791570
   9531.663801839637      0.940719316463      0.407758681306      0.296946462566
   9531.687908742162      0.680262322759      0.320687552030      0.228283863410
   9531.712015644687      0.438044364656      0.225464362437      0.163251599621
   9531.736122547210      0.349749467119      0.192197107472      0.153600444350
   9531.760229449736      0.379345759372      0.217105539755      0.205945247534
   9531.784336352261      0.411346326704      0.253020048607      0.261795384240
```

In the strongest row the mean of xx, yy and zz is 0.589, so before any further broadening σ = 9531.6 eV × (0.589/4e+06) × 2072 Å³/(ħc = 1973.3 eV Å) = 0.147 Mb, as 1 Å² is 100 Mb. The table's scale differs from the bands' by a constant, and on theirs that row is at 6.70 eV.

With the PAW file's arbitrary constant, the hole changes the energy by (-1093.624) − (-997.030) = -96.594 eV, and the lowest empty level is at 3.311 eV. So on the scale with that constant, which isn't the photon's energy, the transitions begin at -93.283 eV. This site stands for Zn2.

A hole in Zn3's 1s shell, on a 2×2×2 mesh. The settings with the hole are below, and then the last cycles without it and with it.

```
ENCUT = 450
LREAL = Auto
NBANDS = 361
ISMEAR = 0
SIGMA = 0.03
METAGGA = R2SCAN
ICORELEVEL = 2
CLNT = 3
CLN = 1
CLL = 0
CLZ = 1
NELECT = 696.0

       N       E                     dE             d eps       ncg     rms          rms(c)
DAV:   7    -0.997028716346E+03   -0.37804E-03   -0.23593E-03  8265   0.284E-01    0.623E-02
DAV:   8    -0.997028791896E+03   -0.75550E-04   -0.38199E-04  4980   0.986E-02
   1 F= -.99702879E+03 E0= -.99702879E+03  d E =-.101497E-15
the core state eigenenergies are
  25-  1s  -9583.0538  2s  -1173.1924  2p  -1020.1104  3s   -131.8917  3p    -85.2805

       N       E                     dE             d eps       ncg     rms          rms(c)
DAV:  16    -0.109382619429E+04   -0.20160E-03   -0.25644E-03  7710   0.115E-01    0.113E-01
DAV:  17    -0.109382617745E+04    0.16839E-04   -0.42845E-04  5325   0.131E-01
   1 F= -.10938262E+04 E0= -.10938262E+04  d E =-.195801E-20
```

The transitions use 1560 bands on a 3×3×2 mesh, and are amplified 4e+06 times. These are VASP's rows round the strongest, with the energy in eV on its own scale and ε₂ along xx, yy and zz, cut of the off-diagonal columns, which aren't used:

```
   9530.656699157007      0.218176812735      0.211519906784      0.123868647415
   9530.680796495020      0.215856725030      0.218306263423      0.120472639746
   9530.704893833034      0.258358290332      0.235285025029      0.141031732507
   9530.728991171047      0.361308328127      0.253672529820      0.185546954632
   9530.753088509062      0.534597090815      0.283719312846      0.263877936890
   9530.777185847075      0.717108103209      0.318919461659      0.356686915293
   9530.801283185088      0.800773722568      0.343331903694      0.404329740723
   9530.825380523102      0.745376329266      0.373229695095      0.383928803697
   9530.849477861115      0.607790289136      0.416640617540      0.339544865167
   9530.873575199128      0.460567573248      0.428223105246      0.298231383781
   9530.897672537141      0.354142945164      0.385287789404      0.248641732629
   9530.921769875156      0.320946863728      0.343253064142      0.196839211659
   9530.945867213170      0.342557436111      0.353816808478      0.160904762812
```

In the strongest row the mean of xx, yy and zz is 0.516, so before any further broadening σ = 9530.8 eV × (0.516/4e+06) × 2072 Å³/(ħc = 1973.3 eV Å) = 0.129 Mb, as 1 Å² is 100 Mb. The table's scale differs from the bands' by a constant, and on theirs that row is at 5.86 eV.

With the PAW file's arbitrary constant, the hole changes the energy by (-1093.826) − (-997.029) = -96.797 eV, and the lowest empty level is at 3.295 eV. So on the scale with that constant, which isn't the photon's energy, the transitions begin at -93.502 eV. This site stands for Zn3, Zn8.

A hole in Zn5's 1s shell, on a 2×2×2 mesh. The settings with the hole are below, and then the last cycles without it and with it.

```
ENCUT = 450
LREAL = Auto
NBANDS = 361
ISMEAR = 0
SIGMA = 0.03
METAGGA = R2SCAN
ICORELEVEL = 2
CLNT = 3
CLN = 1
CLL = 0
CLZ = 1
NELECT = 696.0

       N       E                     dE             d eps       ncg     rms          rms(c)
DAV:   8    -0.997030772759E+03   -0.89863E-04   -0.30296E-04  4740   0.858E-02    0.376E-02
DAV:   9    -0.997030803864E+03   -0.31104E-04   -0.11067E-04  3390   0.745E-02
   1 F= -.99703080E+03 E0= -.99703080E+03  d E =-.103663E-16
the core state eigenenergies are
  25-  1s  -9583.4267  2s  -1173.5392  2p  -1020.4576  3s   -132.3179  3p    -85.7108

       N       E                     dE             d eps       ncg     rms          rms(c)
DAV:  13    -0.109315945082E+04    0.23923E-03   -0.13204E-03  7875   0.253E-01    0.595E-02
DAV:  14    -0.109315948855E+04   -0.37725E-04   -0.63205E-04  6225   0.529E-02
   1 F= -.10931595E+04 E0= -.10931595E+04  d E =-.107896E-21
```

The transitions use 1560 bands on a 3×3×2 mesh, and are amplified 4e+06 times. These are VASP's rows round the strongest, with the energy in eV on its own scale and ε₂ along xx, yy and zz, cut of the off-diagonal columns, which aren't used:

```
   9529.799478145886      0.256989666514      0.361953233831      0.586711044662
   9529.823598814261      0.234427911831      0.316365844907      0.497862966927
   9529.847719482634      0.220846470285      0.345369742330      0.545486494248
   9529.871840151007      0.273233489989      0.441640540472      0.691342361730
   9529.895960819382      0.407033112787      0.545258210084      0.866281991578
   9529.920081487755      0.569013120110      0.608427520365      0.949841790225
   9529.944202156130      0.669758753032      0.612199596125      0.866990909943
   9529.968322824503      0.672512912092      0.561665402736      0.678119717666
   9529.992443492876      0.634699570137      0.504929498189      0.495029316058
   9530.016564161251      0.622875028219      0.503322357300      0.377374499712
   9530.040684829624      0.637168466737      0.562837258832      0.329389706902
   9530.064805497999      0.671666016760      0.664376251482      0.319756375781
   9530.088926166372      0.719477135985      0.769749713267      0.306841077105
```

In the strongest row the mean of xx, yy and zz is 0.716, so before any further broadening σ = 9529.9 eV × (0.716/4e+06) × 2072 Å³/(ħc = 1973.3 eV Å) = 0.179 Mb, as 1 Å² is 100 Mb. The table's scale differs from the bands' by a constant, and on theirs that row is at 5.00 eV.

With the PAW file's arbitrary constant, the hole changes the energy by (-1093.159) − (-997.031) = -96.129 eV, and the lowest empty level is at 3.355 eV. So on the scale with that constant, which isn't the photon's energy, the transitions begin at -92.774 eV. This site stands for Zn4, Zn5.

A hole in Zn6's 1s shell, on a 2×2×2 mesh. The settings with the hole are below, and then the last cycles without it and with it.

```
ENCUT = 450
LREAL = Auto
NBANDS = 361
ISMEAR = 0
SIGMA = 0.03
METAGGA = R2SCAN
ICORELEVEL = 2
CLNT = 3
CLN = 1
CLL = 0
CLZ = 1
NELECT = 696.0

       N       E                     dE             d eps       ncg     rms          rms(c)
DAV:   8    -0.997033531899E+03   -0.10844E-03   -0.38209E-04  4890   0.793E-02    0.398E-02
DAV:   9    -0.997033558597E+03   -0.26698E-04   -0.11773E-04  3390   0.843E-02
   1 F= -.99703356E+03 E0= -.99703356E+03  d E =-.134959E-16
the core state eigenenergies are
  25-  1s  -9583.3915  2s  -1173.4853  2p  -1020.4036  3s   -132.3394  3p    -85.7370

       N       E                     dE             d eps       ncg     rms          rms(c)
DAV:  12    -0.109292141525E+04    0.76457E-03   -0.53613E-03  7830   0.514E-01    0.213E-01
DAV:  13    -0.109292147232E+04   -0.57075E-04   -0.78790E-04  6810   0.101E-01
   1 F= -.10929215E+04 E0= -.10929215E+04  d E =-.901574E-19
```

The transitions use 1560 bands on a 3×3×2 mesh, and are amplified 4e+06 times. These are VASP's rows round the strongest, with the energy in eV on its own scale and ε₂ along xx, yy and zz, cut of the off-diagonal columns, which aren't used:

```
   9531.516018963093      0.490731623314      0.295442249262      0.664171592305
   9531.540156121913      0.549227294109      0.316587158205      0.682370388437
   9531.564293280735      0.618092153275      0.345851960729      0.663522982074
   9531.588430439555      0.660969305949      0.403232405769      0.633219391976
   9531.612567598375      0.687558507805      0.489684372724      0.659740183631
   9531.636704757197      0.717152560245      0.588798249057      0.756289749909
   9531.660841916017      0.719406237504      0.656650246132      0.828794851600
   9531.684979074837      0.697551600290      0.669151005998      0.803828408946
   9531.709116233658      0.702533421435      0.649724978156      0.692085389244
   9531.733253392478      0.721486263289      0.618132229071      0.520796044235
   9531.757390551298      0.704166169631      0.594055684219      0.356447412377
   9531.781527710120      0.648780450121      0.620410439288      0.274957659455
   9531.805664868940      0.580119071234      0.697230932909      0.259234158504
```

In the strongest row the mean of xx, yy and zz is 0.735, so before any further broadening σ = 9531.7 eV × (0.735/4e+06) × 2072 Å³/(ħc = 1973.3 eV Å) = 0.184 Mb, as 1 Å² is 100 Mb. The table's scale differs from the bands' by a constant, and on theirs that row is at 6.72 eV.

With the PAW file's arbitrary constant, the hole changes the energy by (-1092.921) − (-997.034) = -95.888 eV, and the lowest empty level is at 3.045 eV. So on the scale with that constant, which isn't the photon's energy, the transitions begin at -92.843 eV. This site stands for Zn6.

A hole in Zn7's 1s shell, on a 2×2×2 mesh. The settings with the hole are below, and then the last cycles without it and with it.

```
ENCUT = 450
LREAL = Auto
NBANDS = 361
ISMEAR = 0
SIGMA = 0.03
METAGGA = R2SCAN
ICORELEVEL = 2
CLNT = 3
CLN = 1
CLL = 0
CLZ = 1
NELECT = 696.0

       N       E                     dE             d eps       ncg     rms          rms(c)
DAV:   7    -0.997030318913E+03   -0.32749E-03   -0.20018E-03  8220   0.269E-01    0.572E-02
DAV:   8    -0.997030401698E+03   -0.82784E-04   -0.30510E-04  4875   0.934E-02
   1 F= -.99703040E+03 E0= -.99703040E+03  d E =-.158386E-15
the core state eigenenergies are
  25-  1s  -9583.1591  2s  -1173.2791  2p  -1020.1974  3s   -132.0377  3p    -85.4299

       N       E                     dE             d eps       ncg     rms          rms(c)
DAV:  13    -0.109357995922E+04   -0.24841E-03   -0.29003E-03  8025   0.234E-01    0.101E-01
DAV:  14    -0.109358001942E+04   -0.60196E-04   -0.83573E-04  5490   0.101E-01
   1 F= -.10935800E+04 E0= -.10935800E+04  d E =-.199930E-17
```

The transitions use 1560 bands on a 3×3×2 mesh, and are amplified 4e+06 times. These are VASP's rows round the strongest, with the energy in eV on its own scale and ε₂ along xx, yy and zz, cut of the off-diagonal columns, which aren't used:

```
   9531.647202939479      0.554217303317      0.232021797211      0.183647848124
   9531.671311242506      0.609083774129      0.251789951108      0.183006153421
   9531.695419545533      0.567088816100      0.240810226286      0.192912838788
   9531.719527848561      0.545166873312      0.254584124043      0.231652648506
   9531.743636151588      0.623302528479      0.320483998612      0.309466308970
   9531.767744454615      0.726797897986      0.413611854181      0.379801646787
   9531.791852757642      0.739685170908      0.491006004745      0.382098196186
   9531.815961060671      0.656218262685      0.519276443330      0.321543116937
   9531.840069363698      0.535984278245      0.495802293121      0.248556624751
   9531.864177666725      0.413708420672      0.458142116353      0.193478590953
   9531.888285969753      0.325210671000      0.444593333841      0.155762885859
   9531.912394272780      0.295006477744      0.435944280640      0.127800944594
   9531.936502575807      0.300422244268      0.393633181230      0.113282773884
```

In the strongest row the mean of xx, yy and zz is 0.538, so before any further broadening σ = 9531.8 eV × (0.538/4e+06) × 2072 Å³/(ħc = 1973.3 eV Å) = 0.134 Mb, as 1 Å² is 100 Mb. The table's scale differs from the bands' by a constant, and on theirs that row is at 6.85 eV.

With the PAW file's arbitrary constant, the hole changes the energy by (-1093.580) − (-997.030) = -96.550 eV, and the lowest empty level is at 3.317 eV. So on the scale with that constant, which isn't the photon's energy, the transitions begin at -93.233 eV. This site stands for Zn7, Zn9, Zn10.

A hole in Se1's 1s shell, on a 2×2×2 mesh. The settings with the hole are below, and then the last cycles without it and with it.

```
ENCUT = 450
LREAL = Auto
NBANDS = 361
ISMEAR = 0
SIGMA = 0.03
METAGGA = R2SCAN
ICORELEVEL = 2
CLNT = 4
CLN = 1
CLL = 0
CLZ = 1
NELECT = 696.0

       N       E                     dE             d eps       ncg     rms          rms(c)
DAV:   7    -0.997035338741E+03   -0.43981E-03   -0.23582E-03  7590   0.277E-01    0.681E-02
DAV:   8    -0.997035332900E+03    0.58416E-05   -0.26684E-04  4575   0.139E-01
   1 F= -.99703533E+03 E0= -.99703533E+03  d E =-.283177E-16
the core state eigenenergies are
  55-  1s -12570.0698  2s  -1624.1007  2p  -1431.9982  3s   -216.1149  3p   -154.8038
       3d    -53.0593

       N       E                     dE             d eps       ncg     rms          rms(c)
DAV:  15    -0.692398615428E+03    0.16911E-03   -0.49770E-04  6210   0.190E-01    0.476E-02
DAV:  16    -0.692398643969E+03   -0.28541E-04   -0.74998E-04  6285   0.103E-01
   1 F= -.69239864E+03 E0= -.69239864E+03  d E =-.571140E-15
```

The transitions use 1560 bands on a 3×3×2 mesh, and are amplified 6e+06 times. These are VASP's rows round the strongest, with the energy in eV on its own scale and ε₂ along xx, yy and zz, cut of the off-diagonal columns, which aren't used:

```
  12509.001136623501      0.245684778276      0.280933210997      0.561998428974
  12509.025397460771      0.243239456073      0.241300391671      0.634574369374
  12509.049658298043      0.208296871931      0.219446657759      0.666974968824
  12509.073919135315      0.168323068228      0.230310232503      0.649153798497
  12509.098179972585      0.141821243173      0.255959575541      0.656499411166
  12509.122440809857      0.129511582750      0.275274801860      0.753460494040
  12509.146701647127      0.124354287121      0.276405990221      0.867858722006
  12509.170962484399      0.121225469479      0.255452408889      0.885165683566
  12509.195223321671      0.124136006751      0.232745802418      0.801580154760
  12509.219484158941      0.134788501378      0.233191595925      0.674657163122
  12509.243744996213      0.146308627397      0.252338586003      0.546666251574
  12509.268005833483      0.157578669565      0.272879506066      0.453848725900
  12509.292266670755      0.176327601459      0.287780567947      0.402760957371
```

In the strongest row the mean of xx, yy and zz is 0.423, so before any further broadening σ = 12509.1 eV × (0.423/6e+06) × 2072 Å³/(ħc = 1973.3 eV Å) = 0.0926 Mb, as 1 Å² is 100 Mb. The table's scale differs from the bands' by a constant, and on theirs that row is at 5.61 eV.

With the PAW file's arbitrary constant, the hole changes the energy by (-692.399) − (-997.035) = 304.637 eV, and the lowest empty level is at 3.256 eV. So on the scale with that constant, which isn't the photon's energy, the transitions begin at 307.893 eV. This site stands for Se1, Se5.

A hole in Se3's 1s shell, on a 2×2×2 mesh. The settings with the hole are below, and then the last cycles without it and with it.

```
ENCUT = 450
LREAL = Auto
NBANDS = 361
ISMEAR = 0
SIGMA = 0.03
METAGGA = R2SCAN
ICORELEVEL = 2
CLNT = 4
CLN = 1
CLL = 0
CLZ = 1
NELECT = 696.0

       N       E                     dE             d eps       ncg     rms          rms(c)
DAV:   7    -0.997035204733E+03   -0.43450E-03   -0.23208E-03  7575   0.270E-01    0.676E-02
DAV:   8    -0.997035196269E+03    0.84643E-05   -0.24869E-04  4440   0.134E-01
   1 F= -.99703520E+03 E0= -.99703520E+03  d E =-.300394E-16
the core state eigenenergies are
  55-  1s -12570.5423  2s  -1624.5792  2p  -1432.4757  3s   -216.6065  3p   -155.2956
       3d    -53.5523

       N       E                     dE             d eps       ncg     rms          rms(c)
DAV:  14    -0.691727981736E+03    0.76767E-04   -0.96370E-04  7575   0.152E-01    0.857E-02
DAV:  15    -0.691727996203E+03   -0.14468E-04   -0.38282E-04  5205   0.582E-02
   1 F= -.69172800E+03 E0= -.69172800E+03  d E =-.504069E-11
```

The transitions use 1560 bands on a 3×3×2 mesh, and are amplified 6e+06 times. These are VASP's rows round the strongest, with the energy in eV on its own scale and ε₂ along xx, yy and zz, cut of the off-diagonal columns, which aren't used:

```
  12508.275252956464      0.197202887668      0.320091506014      0.167923326092
  12508.299531195322      0.245913080507      0.389619473011      0.170475563010
  12508.323809434180      0.333060200121      0.479350343460      0.151433563511
  12508.348087673039      0.485563151229      0.639038961151      0.115502328443
  12508.372365911897      0.700079811279      0.870890195295      0.085747423621
  12508.396644150755      0.896201197276      1.061149037090      0.071199973680
  12508.420922389612      0.949257640386      1.080484758350      0.062720670116
  12508.445200628470      0.836086032559      0.936582076480      0.053694346867
  12508.469478867328      0.664894576068      0.729035547827      0.044624996921
  12508.493757106186      0.526340095630      0.540990084397      0.036028468134
  12508.518035345043      0.410334855532      0.397976396644      0.027731675067
  12508.542313583901      0.295246367256      0.300048669783      0.022180616412
  12508.566591822759      0.208858419601      0.247940511325      0.025475564692
```

In the strongest row the mean of xx, yy and zz is 0.697, so before any further broadening σ = 12508.4 eV × (0.697/6e+06) × 2072 Å³/(ħc = 1973.3 eV Å) = 0.153 Mb, as 1 Å² is 100 Mb. The table's scale differs from the bands' by a constant, and on theirs that row is at 4.88 eV.

With the PAW file's arbitrary constant, the hole changes the energy by (-691.728) − (-997.035) = 305.307 eV, and the lowest empty level is at 3.457 eV. So on the scale with that constant, which isn't the photon's energy, the transitions begin at 308.764 eV. This site stands for Se3, Se6.

A hole in Se7's 1s shell, on a 2×2×2 mesh. The settings with the hole are below, and then the last cycles without it and with it.

```
ENCUT = 450
LREAL = Auto
NBANDS = 361
ISMEAR = 0
SIGMA = 0.03
METAGGA = R2SCAN
ICORELEVEL = 2
CLNT = 4
CLN = 1
CLL = 0
CLZ = 1
NELECT = 696.0

       N       E                     dE             d eps       ncg     rms          rms(c)
DAV:   7    -0.997035190071E+03   -0.43690E-03   -0.23537E-03  7590   0.276E-01    0.678E-02
DAV:   8    -0.997035185564E+03    0.45069E-05   -0.26463E-04  4650   0.137E-01
   1 F= -.99703519E+03 E0= -.99703519E+03  d E =-.140579E-16
the core state eigenenergies are
  55-  1s -12570.2344  2s  -1624.2614  2p  -1432.1596  3s   -216.2749  3p   -154.9643
       3d    -53.2200

       N       E                     dE             d eps       ncg     rms          rms(c)
DAV:  16    -0.692234356849E+03   -0.14301E-04   -0.13999E-03  7950   0.148E-01    0.759E-02
DAV:  17    -0.692234350461E+03    0.63883E-05   -0.51952E-04  5820   0.102E-01
   1 F= -.69223435E+03 E0= -.69223435E+03  d E =-.180102E-16
```

The transitions use 1560 bands on a 3×3×2 mesh, and are amplified 6e+06 times. These are VASP's rows round the strongest, with the energy in eV on its own scale and ε₂ along xx, yy and zz, cut of the off-diagonal columns, which aren't used:

```
  12506.566872272744      0.003851109905      0.001378802928      0.007006041181
  12506.591133421272      0.026824477715      0.009607554243      0.048453612212
  12506.615394569802      0.123662243405      0.044319115002      0.220754531628
  12506.639655718331      0.390053543845      0.139931961249      0.682606310170
  12506.663916866861      0.883776455559      0.317506630269      1.499578201545
  12506.688178015389      1.508504521813      0.542786082918      2.461002943094
  12506.712439163919      1.963044169315      0.707175263069      3.085766106033
  12506.736700312447      1.884032308471      0.679120511955      2.890205078817
  12506.760961460977      1.274199917910      0.459351767767      1.944433156874
  12506.785222609506      0.592198225037      0.213444034280      0.925507620733
  12506.809483758036      0.191130027807      0.068884463363      0.321743035962
  12506.833744906564      0.045332912284      0.016377041320      0.087988459548
  12506.858006055094      0.008781811302      0.003207817037      0.020121998335
```

In the strongest row the mean of xx, yy and zz is 1.92, so before any further broadening σ = 12506.7 eV × (1.92/6e+06) × 2072 Å³/(ħc = 1973.3 eV Å) = 0.42 Mb, as 1 Å² is 100 Mb. The table's scale differs from the bands' by a constant, and on theirs that row is at 3.17 eV.

With the PAW file's arbitrary constant, the hole changes the energy by (-692.234) − (-997.035) = 304.801 eV, and the lowest empty level is at 3.130 eV. So on the scale with that constant, which isn't the photon's energy, the transitions begin at 307.931 eV. This site stands for Se2, Se7.

A hole in Se8's 1s shell, on a 2×2×2 mesh. The settings with the hole are below, and then the last cycles without it and with it.

```
ENCUT = 450
LREAL = Auto
NBANDS = 361
ISMEAR = 0
SIGMA = 0.03
METAGGA = R2SCAN
ICORELEVEL = 2
CLNT = 4
CLN = 1
CLL = 0
CLZ = 1
NELECT = 696.0

       N       E                     dE             d eps       ncg     rms          rms(c)
DAV:   7    -0.997035511361E+03   -0.44510E-03   -0.23417E-03  7545   0.274E-01    0.688E-02
DAV:   8    -0.997035492753E+03    0.18607E-04   -0.26637E-04  4590   0.141E-01
   1 F= -.99703549E+03 E0= -.99703549E+03  d E =-.300293E-16
the core state eigenenergies are
  55-  1s -12570.8011  2s  -1624.8245  2p  -1432.7232  3s   -216.8309  3p   -155.5202
       3d    -53.7750

       N       E                     dE             d eps       ncg     rms          rms(c)
DAV:  14    -0.691917312250E+03    0.59547E-05   -0.89375E-04  6075   0.692E-02    0.131E-01
DAV:  15    -0.691917277461E+03    0.34789E-04   -0.21071E-04  4620   0.148E-01
   1 F= -.69191728E+03 E0= -.69191728E+03  d E =-.108174E-20
```

The transitions use 1560 bands on a 3×3×2 mesh, and are amplified 6e+06 times. These are VASP's rows round the strongest, with the energy in eV on its own scale and ε₂ along xx, yy and zz, cut of the off-diagonal columns, which aren't used:

```
  12506.736569499910      0.000725499156      0.001770679326      0.000084553817
  12506.760830645908      0.007936051815      0.019638587450      0.000296480825
  12506.785091791906      0.055936985137      0.138401477048      0.002065020896
  12506.809352937902      0.251475567683      0.621882539946      0.009142142425
  12506.833614083900      0.729582283381      1.802386235625      0.025621371807
  12506.857875229898      1.390771339356      3.430095075640      0.045630107478
  12506.882136375894      1.783861146467      4.388987641904      0.051943730942
  12506.906397521892      1.576161244133      3.866380045845      0.038149020796
  12506.930658667890      0.970899581463      2.374234024225      0.018500340666
  12506.954919813887      0.414271343638      1.009752656615      0.007735864863
  12506.979180959885      0.122150784577      0.293315112215      0.012830861588
  12507.003442105883      0.034325050674      0.066392053527      0.047035740596
  12507.027703251879      0.036068499278      0.038233430472      0.128470333070
```

In the strongest row the mean of xx, yy and zz is 2.07, so before any further broadening σ = 12506.9 eV × (2.07/6e+06) × 2072 Å³/(ħc = 1973.3 eV Å) = 0.454 Mb, as 1 Å² is 100 Mb. The table's scale differs from the bands' by a constant, and on theirs that row is at 3.34 eV.

With the PAW file's arbitrary constant, the hole changes the energy by (-691.917) − (-997.035) = 305.118 eV, and the lowest empty level is at 2.937 eV. So on the scale with that constant, which isn't the photon's energy, the transitions begin at 308.055 eV. This site stands for Se4, Se8.

A hole in Sb2's 1s shell, on a 2×2×2 mesh. The settings with the hole are below, and then the last cycles without it and with it.

```
ENCUT = 450
LREAL = Auto
NBANDS = 366
ISMEAR = 0
SIGMA = 0.03
NELECT = 706.0
METAGGA = R2SCAN
ICORELEVEL = 2
CLNT = 5
CLN = 1
CLL = 0
CLZ = 1

       N       E                     dE             d eps       ncg     rms          rms(c)
DAV:   8    -0.997059258282E+03   -0.12754E-03   -0.47403E-04  6120   0.731E-02    0.452E-02
DAV:   9    -0.997059273918E+03   -0.15636E-04   -0.10106E-04  3615   0.853E-02
   1 F= -.99705927E+03 E0= -.99705927E+03  d E =-.653215E-20
the core state eigenenergies are
  79-  1s -30413.7509  2s  -4649.1876  2p  -4179.5094  3s   -918.0867  3p   -763.7762
       3d   -528.4283  4s   -151.0977  4p   -103.3437

       N       E                     dE             d eps       ncg     rms          rms(c)
DAV:  17    -0.762150034464E+03    0.10663E-03   -0.28127E-04  4740   0.777E-02    0.126E-01
DAV:  18    -0.762149955654E+03    0.78810E-04   -0.21212E-04  5010   0.858E-02
   1 F= -.76214996E+03 E0= -.76214996E+03  d E =-.190737E-19
```

The transitions use 1560 bands on a 3×3×2 mesh, and are amplified 4e+07 times. These are VASP's rows round the strongest, with the energy in eV on its own scale and ε₂ along xx, yy and zz, cut of the off-diagonal columns, which aren't used:

```
  30301.051072154427      6.503683133341      3.897147004191      2.188999933521
  30301.075946587891      5.403610303668      3.237191530424      1.794663787866
  30301.100821021355      3.028139898550      1.983128817776      0.960471919680
  30301.125695454819      1.707659840093      1.994480167649      0.330979933635
  30301.150569888279      2.445267555107      4.467774553365      0.085788419353
  30301.175444321743      4.334028025832      8.335971662194      0.042748820431
  30301.200318755207      5.212238463496     10.009155479923      0.043350827288
  30301.225193188671      3.950312143282      7.551802076826      0.033371455665
  30301.250067622135      1.870680246540      3.564884330217      0.016040409656
  30301.274942055599      0.551526129484      1.049770662059      0.004738032212
  30301.299816489060      0.100947931500      0.192329645771      0.000858363488
  30301.324690922524      0.011445933549      0.021873346930      0.000096905952
  30301.349565355988      0.000836593282      0.001554077665      0.000046802754
```

In the strongest row the mean of xx, yy and zz is 5.09, so before any further broadening σ = 30301.2 eV × (5.09/4e+07) × 2072 Å³/(ħc = 1973.3 eV Å) = 0.405 Mb, as 1 Å² is 100 Mb. The table's scale differs from the bands' by a constant, and on theirs that row is at 2.77 eV.

With the PAW file's arbitrary constant, the hole changes the energy by (-762.150) − (-997.059) = 234.909 eV, and the lowest empty level is at 2.566 eV. So on the scale with that constant, which isn't the photon's energy, the transitions begin at 237.476 eV. This site stands for Sb1, Sb2.

### ZnSe, a competing phase

Within 0.02 Å its space group is F-43m, and its cell of 2 atoms has these vectors in Å, which fix x, y and z: a₁ = (0.0000, 2.8229, 2.8229); a₂ = (2.8229, 0.0000, 2.8229); a₃ = (2.8229, 2.8229, 0.0000). Each atom's number in VASP's tables for this cell (a supercell has its own), its site and its fractional coordinates are:

```
  1 Zn1   0.25000 0.25000 0.25000
  2 Se1   0.50000 0.50000 0.50000
```

| Site | Atoms in the cell | Neighbours (within 1.2 times either atom's nearest, as they are or scaled by covalent radii, with no atom but hydrogen between; a cation among anions lists only those) |
| --- | --- | --- |
| Zn1 | 1 | 4 Se at 2.44 Å |
| Se1 | 1 | 4 Zn at 2.44 Å |

Its holes are made in a supercell of 26 atoms, in which a hole's images lie at least 8.9 Å away. The electron leaves the cell, whose charge a uniform background cancels.

With this electronic permittivity, from r²SCAN for independent particles, the images' energy is 0.374 eV.

```
  frequency dependent      REAL DIELECTRIC FUNCTION (independent particle, no local field effects) density-density
     E(ev)        X           Y           Z
  ------------------------------------------------
    0.000000    6.647558    6.647558    6.647558
```

Only the diagonal is shown and used.

A hole in Zn1's 1s shell, on a 3×3×3 mesh. The settings with the hole are below, and then the last cycles without it and with it.

```
ENCUT = 450
LREAL = Auto
NBANDS = 125
ISMEAR = 0
SIGMA = 0.03
METAGGA = R2SCAN
ICORELEVEL = 2
CLNT = 1
CLN = 1
CLL = 0
CLZ = 1
NELECT = 234.0

       N       E                     dE             d eps       ncg     rms          rms(c)
DAV:   8    -0.323770684480E+03    0.82434E-05   -0.80129E-04  2288   0.280E-01    0.211E-02
DAV:   9    -0.323770698869E+03   -0.14389E-04   -0.96523E-05  1251   0.595E-02
   1 F= -.32377070E+03 E0= -.32377070E+03  d E =-.450992E-14
the core state eigenenergies are
   1-  1s  -9583.2382  2s  -1173.3693  2p  -1020.2876  3s   -132.0843  3p    -85.4742

       N       E                     dE             d eps       ncg     rms          rms(c)
DAV:  11    -0.420487938354E+03   -0.30297E-04   -0.84922E-04  2152   0.135E-01    0.569E-02
DAV:  12    -0.420487947758E+03   -0.94045E-05   -0.15419E-04  1472   0.535E-02
   1 F= -.42048795E+03 E0= -.42048795E+03  d E =-.164493E-11
```

The transitions use 448 bands on a 4×4×4 mesh, and are amplified 4e+06 times. These are VASP's rows round the strongest, with the energy in eV on its own scale and ε₂ along xx, yy and zz, cut of the off-diagonal columns, which aren't used:

```
   9532.064964278445      1.652431513088      1.652431513088      1.652431513088
   9532.089041930281      1.524207279012      1.524207279012      1.524207279012
   9532.113119582116      1.422790352113      1.422790352113      1.422790352113
   9532.137197233951      1.550925724566      1.550925724566      1.550925724566
   9532.161274885786      1.802867045139      1.802867045139      1.802867045139
   9532.185352537621      2.010005853372      2.010005853372      2.010005853372
   9532.209430189456      2.152292141288      2.152292141288      2.152292141288
   9532.233507841291      2.126025686757      2.126025686757      2.126025686757
   9532.257585493127      1.803400550676      1.803400550676      1.803400550676
   9532.281663144962      1.362622528473      1.362622528473      1.362622528473
   9532.305740796797      1.054104471616      1.054104471616      1.054104471616
   9532.329818448632      0.882334751549      0.882334751549      0.882334751549
   9532.353896100467      0.760283607825      0.760283607825      0.760283607825
```

In the strongest row the mean of xx, yy and zz is 2.15, so before any further broadening σ = 9532.2 eV × (2.15/4e+06) × 585 Å³/(ħc = 1973.3 eV Å) = 0.152 Mb, as 1 Å² is 100 Mb. The table's scale differs from the bands' by a constant, and on theirs that row is at 7.26 eV.

With the PAW file's arbitrary constant, the hole changes the energy by (-420.488) − (-323.771) = -96.717 eV, and the lowest empty level is at 3.242 eV. So on the scale with that constant, which isn't the photon's energy, the transitions begin at -93.476 eV. This site stands for Zn1.

A hole in Se1's 1s shell, on a 3×3×3 mesh. The settings with the hole are below, and then the last cycles without it and with it.

```
ENCUT = 450
LREAL = Auto
NBANDS = 125
ISMEAR = 0
SIGMA = 0.03
METAGGA = R2SCAN
ICORELEVEL = 2
CLNT = 2
CLN = 1
CLL = 0
CLZ = 1
NELECT = 234.0

       N       E                     dE             d eps       ncg     rms          rms(c)
DAV:   9    -0.323777677657E+03    0.27442E-04   -0.59086E-05   896   0.104E-01    0.124E-02
DAV:  10    -0.323777690400E+03   -0.12743E-04   -0.30094E-05   888   0.508E-02
   1 F= -.32377769E+03 E0= -.32377769E+03  d E =-.102434E-11
the core state eigenenergies are
  14-  1s -12570.4705  2s  -1624.5041  2p  -1432.4010  3s   -216.5265  3p   -155.2155
       3d    -53.4714

       N       E                     dE             d eps       ncg     rms          rms(c)
DAV:  13    -0.187593865252E+02   -0.21135E-04   -0.69801E-04  1576   0.871E-02    0.236E-02
DAV:  14    -0.187594060441E+02   -0.19519E-04   -0.28648E-05   968   0.367E-02
   1 F= -.18759406E+02 E0= -.18759406E+02  d E =-.135524E-19
```

The transitions use 448 bands on a 4×4×4 mesh, and are amplified 6e+06 times. These are VASP's rows round the strongest, with the energy in eV on its own scale and ε₂ along xx, yy and zz, cut of the off-diagonal columns, which aren't used:

```
  12508.739894531102      1.061491425593      1.061491425593      1.061491425593
  12508.764146104879      0.807095551357      0.807095551357      0.807095551357
  12508.788397678656      0.645835485627      0.645835485627      0.645835485627
  12508.812649252432      0.710717174006      0.710717174006      0.710717174006
  12508.836900826209      1.021957294869      1.021957294869      1.021957294869
  12508.861152399986      1.383507384182      1.383507384182      1.383507384182
  12508.885403973763      1.489732422299      1.489732422299      1.489732422299
  12508.909655547539      1.351395582259      1.351395582259      1.351395582259
  12508.933907121316      1.247712580189      1.247712580189      1.247712580189
  12508.958158695094      1.216942118242      1.216942118242      1.216942118242
  12508.982410268871      1.139270416204      1.139270416204      1.139270416204
  12509.006661842646      1.072424643113      1.072424643113      1.072424643113
  12509.030913416424      1.061892613428      1.061892613428      1.061892613428
```

In the strongest row the mean of xx, yy and zz is 1.49, so before any further broadening σ = 12508.9 eV × (1.49/6e+06) × 585 Å³/(ħc = 1973.3 eV Å) = 0.0921 Mb, as 1 Å² is 100 Mb. The table's scale differs from the bands' by a constant, and on theirs that row is at 5.34 eV.

With the PAW file's arbitrary constant, the hole changes the energy by (-18.759) − (-323.778) = 305.018 eV, and the lowest empty level is at 3.134 eV. So on the scale with that constant, which isn't the photon's energy, the transitions begin at 308.152 eV. This site stands for Se1.

### ZnCl2, a competing phase

Within 0.02 Å its space group is P42/nmc, and its cell of 6 atoms has these vectors in Å, which fix x, y and z: a₁ = (3.6576, 0.0000, 0.0000); a₂ = (0.0000, 3.6576, 0.0000); a₃ = (0.0000, 0.0000, 10.5688). Each atom's number in VASP's tables for this cell (a supercell has its own), its site and its fractional coordinates are:

```
  1 Cl1   0.50000 0.00000 0.12787
  2 Cl1   0.00000 0.50000 0.37214
  3 Cl1   0.00000 0.50000 0.87214
  4 Cl1   0.50000 0.00000 0.62787
  5 Zn1   0.00000 0.00000 0.00000
  6 Zn1   0.50000 0.50000 0.50000
```

| Site | Atoms in the cell | Neighbours (within 1.2 times either atom's nearest, as they are or scaled by covalent radii, with no atom but hydrogen between; a cation among anions lists only those) |
| --- | --- | --- |
| Cl1 | 4 | 2 Zn at 2.27 Å |
| Zn1 | 2 | 4 Cl at 2.27 Å |

Its holes are made in a supercell of 48 atoms, in which a hole's images lie at least 10.3 Å away. The electron leaves the cell, whose charge a uniform background cancels.

With this electronic permittivity, from r²SCAN for independent particles, the images' energy is 0.601 eV.

(This output is printed above, under “Core-level photoemission of Zn5SbSe4SCl3, polymorph F3”.)

A hole in Cl1's 1s shell, on a 2×2×2 mesh. The settings with the hole are below, and then the last cycles without it and with it.

```
ENCUT = 450
LREAL = Auto
NBANDS = 216
ISMEAR = 0
SIGMA = 0.03
METAGGA = R2SCAN
ICORELEVEL = 2
CLNT = 1
CLN = 1
CLL = 0
CLZ = 1
NELECT = 416.0

       N       E                     dE             d eps       ncg     rms          rms(c)
DAV:   7    -0.401013336230E+03   -0.23191E-03   -0.84102E-04  3976   0.220E-01    0.468E-02
DAV:   8    -0.401013328407E+03    0.78235E-05   -0.14443E-04  2208   0.147E-01
   1 F= -.40101333E+03 E0= -.40101333E+03  d E =-.103331E-10
the core state eigenenergies are
   1-  1s  -2777.1808  2s   -255.1986  2p   -194.0894

       N       E                     dE             d eps       ncg     rms          rms(c)
DAV:  13    -0.374570233417E+03   -0.29298E-04   -0.22141E-03  3752   0.178E-01    0.922E-02
DAV:  14    -0.374570230705E+03    0.27120E-05   -0.15729E-04  2176   0.833E-02
   1 F= -.37457023E+03 E0= -.37457023E+03  d E =-.582558E-23
```

The transitions use 848 bands on a 3×3×3 mesh, and are amplified 300000 times. These are VASP's rows round the strongest, with the energy in eV on its own scale and ε₂ along xx, yy and zz, cut of the off-diagonal columns, which aren't used:

```
   2755.331791889411      0.015679444958      0.000005606279      0.000637715470
   2755.354848309663      0.106275169328      0.000039145450      0.003954386737
   2755.377904729915      0.495003937597      0.000190689688      0.016448476529
   2755.400961150166      1.610858401796      0.000661371521      0.046539446365
   2755.424017570418      3.737911004476      0.001669026530      0.091485260519
   2755.447073990670      6.321866880747      0.003118035141      0.128551175512
   2755.470130410921      7.935890649039      0.004336323390      0.133053438148
   2755.493186831173      7.470691989061      0.004451547885      0.103374437555
   2755.516243251424      5.357345830014      0.003320124664      0.060171973300
   2755.539299671676      3.204117051915      0.001784296293      0.025961928825
   2755.562356091928      2.084986623502      0.000714845979      0.009916055671
   2755.585412512180      1.669016233980      0.000250198925      0.012631814391
   2755.608468932431      1.212970298547      0.000098734862      0.039376417958
```

In the strongest row the mean of xx, yy and zz is 2.69, so before any further broadening σ = 2755.5 eV × (2.69/300000) × 1131 Å³/(ħc = 1973.3 eV Å) = 1.42 Mb, as 1 Å² is 100 Mb. The table's scale differs from the bands' by a constant, and on theirs that row is at 4.25 eV.

With the PAW file's arbitrary constant, the hole changes the energy by (-374.570) − (-401.013) = 26.443 eV, and the lowest empty level is at 3.319 eV. So on the scale with that constant, which isn't the photon's energy, the transitions begin at 29.762 eV. This site stands for Cl1.

A hole in Zn1's 1s shell, on a 2×2×2 mesh. The settings with the hole are below, and then the last cycles without it and with it.

```
ENCUT = 450
LREAL = Auto
NBANDS = 216
ISMEAR = 0
SIGMA = 0.03
METAGGA = R2SCAN
ICORELEVEL = 2
CLNT = 2
CLN = 1
CLL = 0
CLZ = 1
NELECT = 416.0

       N       E                     dE             d eps       ncg     rms          rms(c)
DAV:   8    -0.401027526157E+03   -0.76528E-04   -0.16481E-04  2344   0.735E-02    0.215E-02
DAV:   9    -0.401027529040E+03   -0.28825E-05   -0.63651E-05  1904   0.980E-02
   1 F= -.40102753E+03 E0= -.40102753E+03  d E =-.596861E-14
the core state eigenenergies are
  33-  1s  -9583.7884  2s  -1173.8865  2p  -1020.8035  3s   -132.7795  3p    -86.1792

       N       E                     dE             d eps       ncg     rms          rms(c)
DAV:  13    -0.496406265026E+03    0.12461E-04   -0.59050E-04  3896   0.118E-01    0.968E-02
DAV:  14    -0.496406245050E+03    0.19976E-04   -0.18414E-04  2096   0.134E-01
   1 F= -.49640625E+03 E0= -.49640625E+03  d E =-.393457E-13
```

The transitions use 848 bands on a 3×3×3 mesh, and are amplified 4e+06 times. These are VASP's rows round the strongest, with the energy in eV on its own scale and ε₂ along xx, yy and zz, cut of the off-diagonal columns, which aren't used:

```
   9530.486973037414      2.053047727346      2.072976194628      0.985548275285
   9530.511107378976      2.150352091810      1.923732612567      0.803368178308
   9530.535241720538      2.580492291264      2.200436999060      0.702569916436
   9530.559376062100      3.491140838754      3.106181732704      0.786332756493
   9530.583510403661      4.586772078349      4.288365220372      1.029176456795
   9530.607644745223      5.455083804610      5.277565525018      1.283681465753
   9530.631779086785      5.838594845619      5.825931086603      1.434379282196
   9530.655913428349      5.504989532746      5.673543481883      1.470301483149
   9530.680047769911      4.434365861807      4.664707111413      1.363274196914
   9530.704182111473      3.016453043488      3.209267346553      1.079317262568
   9530.728316453034      1.832764819218      1.985172416218      0.785967246544
   9530.752450794596      1.261267669141      1.356169144862      0.729102033968
   9530.776585136158      1.176584952614      1.201572766388      0.937393607645
```

In the strongest row the mean of xx, yy and zz is 4.37, so before any further broadening σ = 9530.6 eV × (4.37/4e+06) × 1131 Å³/(ħc = 1973.3 eV Å) = 0.596 Mb, as 1 Å² is 100 Mb. The table's scale differs from the bands' by a constant, and on theirs that row is at 5.69 eV.

With the PAW file's arbitrary constant, the hole changes the energy by (-496.406) − (-401.028) = -95.379 eV, and the lowest empty level is at 2.750 eV. So on the scale with that constant, which isn't the photon's energy, the transitions begin at -92.629 eV. This site stands for Zn1.

### Sb2Se3, a competing phase

Within 0.02 Å its space group is Pnma, and its cell of 20 atoms has these vectors in Å, which fix x, y and z: a₁ = (0.0000, 4.0021, 0.0000); a₂ = (0.0000, 0.0000, 11.5477); a₃ = (12.0145, 0.0000, 0.0000). Each atom's number in VASP's tables for this cell (a supercell has its own), its site and its fractional coordinates are:

(This output is printed above, under “NMR shieldings of Zn5SbSe4SCl3, polymorph F3”.)

(This table is printed above, under “NMR shieldings of Zn5SbSe4SCl3, polymorph F3”.)

Its holes are made in a supercell of 60 atoms, in which a hole's images lie at least 12.0 Å away. The electron leaves the cell, whose charge a uniform background cancels.

With this electronic permittivity, from r²SCAN for independent particles, the images' energy is 0.104 eV.

(This output is printed above, under “Core-level photoemission of Zn5SbSe4SCl3, polymorph F3”.)

A hole in Se1's 1s shell, on a 2×2×2 mesh. The settings with the hole are below, and then the last cycles without it and with it.

```
ENCUT = 450
LREAL = Auto
NBANDS = 177
ISMEAR = 0
SIGMA = 0.03
METAGGA = R2SCAN
ICORELEVEL = 2
CLNT = 1
CLN = 1
CLL = 0
CLZ = 1
NELECT = 336.0

       N       E                     dE             d eps       ncg     rms          rms(c)
DAV:   6    -0.114895720312E+04    0.31216E-03   -0.30651E-03  3480   0.842E-02    0.481E-02
DAV:   7    -0.114895721946E+04   -0.16342E-04   -0.25811E-04  2168   0.362E-02
   1 F= -.11489572E+04 E0= -.11489572E+04  d E =-.352060E-13
the core state eigenenergies are
   1-  1s -12568.1240  2s  -1622.1402  2p  -1430.0401  3s   -214.1298  3p   -152.8186
       3d    -51.0717

       N       E                     dE             d eps       ncg     rms          rms(c)
DAV:  12    -0.846736255259E+03    0.66617E-04   -0.48491E-04  3000   0.464E-02    0.774E-02
DAV:  13    -0.846736221127E+03    0.34132E-04   -0.29422E-04  2688   0.289E-02
   1 F= -.84673622E+03 E0= -.84673622E+03  d E =-.573356E-15
```

The transitions use 1104 bands on a 3×2×2 mesh, and are amplified 6e+06 times. These are VASP's rows round the strongest, with the energy in eV on its own scale and ε₂ along xx, yy and zz, cut of the off-diagonal columns, which aren't used:

```
  12508.836033194862      0.062625266132      0.000108449091      0.015796670866
  12508.860201663436      0.100925834632      0.000105496608      0.034039649550
  12508.884370132007      0.240789104238      0.000344379094      0.070530282339
  12508.908538600581      0.514263341626      0.001231934747      0.124190720164
  12508.932707069154      0.958508223637      0.003414340049      0.205476695502
  12508.956875537728      1.539397576746      0.006760502024      0.314785656634
  12508.981044006299      1.976288725657      0.009396045303      0.396213076089
  12509.005212474873      1.938377051298      0.009778969928      0.385203296358
  12509.029380943446      1.514621950068      0.010049682924      0.302966377161
  12509.053549412019      1.126935821249      0.014450590224      0.232703866073
  12509.077717880591      0.962087808411      0.023525051160      0.216836663881
  12509.101886349164      0.837804386256      0.033246807606      0.225645897294
  12509.126054817738      0.618375587161      0.040539961824      0.213320322951
```

In the strongest row the mean of xx, yy and zz is 0.794, so before any further broadening σ = 12509.0 eV × (0.794/6e+06) × 1666 Å³/(ħc = 1973.3 eV Å) = 0.14 Mb, as 1 Å² is 100 Mb. The table's scale differs from the bands' by a constant, and on theirs that row is at 5.44 eV.

With the PAW file's arbitrary constant, the hole changes the energy by (-846.736) − (-1148.957) = 302.221 eV, and the lowest empty level is at 5.245 eV. So on the scale with that constant, which isn't the photon's energy, the transitions begin at 307.466 eV. This site stands for Se1.

A hole in Se2's 1s shell, on a 2×2×2 mesh. The settings with the hole are below, and then the last cycles without it and with it.

```
ENCUT = 450
LREAL = Auto
NBANDS = 177
ISMEAR = 0
SIGMA = 0.03
METAGGA = R2SCAN
ICORELEVEL = 2
CLNT = 1
CLN = 1
CLL = 0
CLZ = 1
NELECT = 336.0

       N       E                     dE             d eps       ncg     rms          rms(c)
DAV:   6    -0.114895713790E+04    0.30569E-03   -0.29514E-03  3480   0.829E-02    0.485E-02
DAV:   7    -0.114895715250E+04   -0.14595E-04   -0.24906E-04  2120   0.356E-02
   1 F= -.11489572E+04 E0= -.11489572E+04  d E =-.340596E-13
the core state eigenenergies are
   1-  1s -12568.2310  2s  -1622.2463  2p  -1430.1463  3s   -214.2348  3p   -152.9237
       3d    -51.1766

       N       E                     dE             d eps       ncg     rms          rms(c)
DAV:  12    -0.846690378089E+03    0.46233E-04   -0.10684E-03  3176   0.583E-02    0.553E-02
DAV:  13    -0.846690413048E+03   -0.34958E-04   -0.18367E-04  2160   0.248E-02
   1 F= -.84669041E+03 E0= -.84669041E+03  d E =-.139617E-15
```

The transitions use 1104 bands on a 3×2×2 mesh, and are amplified 6e+06 times. These are VASP's rows round the strongest, with the energy in eV on its own scale and ε₂ along xx, yy and zz, cut of the off-diagonal columns, which aren't used:

```
  12509.584435128741      0.453770342396      0.405233920128      0.490342674197
  12509.608603116627      0.460611578482      0.380628711067      0.430941736382
  12509.632771104511      0.362165220593      0.431947605306      0.341712284894
  12509.656939092396      0.291574027286      0.676598061476      0.305305351890
  12509.681107080280      0.322930284992      1.095458254220      0.381047903310
  12509.705275068165      0.385996528350      1.499725115415      0.534320834742
  12509.729443056049      0.397419245706      1.693178470528      0.667698254912
  12509.753611043934      0.348089245712      1.574709113418      0.691787798033
  12509.777779031818      0.277250433247      1.213513804065      0.605211488429
  12509.801947019703      0.246955038900      0.855431496611      0.488116551927
  12509.826115007589      0.303355625510      0.682655566177      0.407872963170
  12509.850282995472      0.408521631096      0.668969082615      0.381271279972
  12509.874450983358      0.448216992076      0.659596767144      0.374619433328
```

In the strongest row the mean of xx, yy and zz is 0.919, so before any further broadening σ = 12509.7 eV × (0.919/6e+06) × 1666 Å³/(ħc = 1973.3 eV Å) = 0.162 Mb, as 1 Å² is 100 Mb. The table's scale differs from the bands' by a constant, and on theirs that row is at 6.19 eV.

With the PAW file's arbitrary constant, the hole changes the energy by (-846.690) − (-1148.957) = 302.267 eV, and the lowest empty level is at 5.273 eV. So on the scale with that constant, which isn't the photon's energy, the transitions begin at 307.540 eV. This site stands for Se2, Se3.

A hole in Sb1's 1s shell, on a 2×2×2 mesh. The settings with the hole are below, and then the last cycles without it and with it.

```
ENCUT = 450
LREAL = Auto
NBANDS = 182
ISMEAR = 0
SIGMA = 0.03
NELECT = 346.0
METAGGA = R2SCAN
ICORELEVEL = 2
CLNT = 2
CLN = 1
CLL = 0
CLZ = 1

       N       E                     dE             d eps       ncg     rms          rms(c)
DAV:   6    -0.114897614213E+04    0.24866E-03   -0.37305E-03  4656   0.101E-01    0.491E-02
DAV:   7    -0.114897614328E+04   -0.11506E-05   -0.30090E-04  2546   0.430E-02
   1 F= -.11489761E+04 E0= -.11489761E+04  d E =-.560786E-11
the core state eigenenergies are
  37-  1s -30411.2835  2s  -4646.7104  2p  -4177.0329  3s   -915.6065  3p   -761.2959
       3d   -525.9478  4s   -148.6162  4p   -100.8622

       N       E                     dE             d eps       ncg     rms          rms(c)
DAV:  15    -0.916742215129E+03    0.61484E-04   -0.10296E-03  4524   0.904E-02    0.780E-02
DAV:  16    -0.916742170926E+03    0.44203E-04   -0.16150E-04  2216   0.923E-02
   1 F= -.91674217E+03 E0= -.91674217E+03  d E =-.670802E-28
```

The transitions use 1104 bands on a 3×2×2 mesh, and are amplified 4e+07 times. These are VASP's rows round the strongest, with the energy in eV on its own scale and ε₂ along xx, yy and zz, cut of the off-diagonal columns, which aren't used:

```
  30303.610319672374      1.487370255017      0.044644795115      1.071940482648
  30303.635158254136      1.514481568466      0.197706333784      0.673293440362
  30303.659996835897      2.365802569333      0.699006773316      0.395292639833
  30303.684835417658      3.960247359916      1.791397447722      0.433334412610
  30303.709673999419      4.794396628958      3.478512497920      0.632011990606
  30303.734512581184      4.029346642038      5.448749676261      0.758253936048
  30303.759351162946      2.777319290989      7.065393855712      0.787578743165
  30303.784189744707      2.218778698820      7.331071716497      0.822090374563
  30303.809028326468      2.346274046611      5.726383704468      0.877615584573
  30303.833866908230      2.702304163150      3.287729103770      0.957380466078
  30303.858705489991      2.675644364868      1.579034881270      1.175305596750
  30303.883544071756      1.967329515930      1.154778364568      1.755695864582
  30303.908382653517      1.141635059558      1.785249514207      2.713075913030
```

In the strongest row the mean of xx, yy and zz is 3.54, so before any further broadening σ = 30303.8 eV × (3.54/4e+07) × 1666 Å³/(ħc = 1973.3 eV Å) = 0.227 Mb, as 1 Å² is 100 Mb. The table's scale differs from the bands' by a constant, and on theirs that row is at 5.33 eV.

With the PAW file's arbitrary constant, the hole changes the energy by (-916.742) − (-1148.976) = 232.234 eV, and the lowest empty level is at 5.137 eV. So on the scale with that constant, which isn't the photon's energy, the transitions begin at 237.371 eV. This site stands for Sb1.

A hole in Sb2's 1s shell, on a 2×2×2 mesh. The settings with the hole are below, and then the last cycles without it and with it.

```
ENCUT = 450
LREAL = Auto
NBANDS = 182
ISMEAR = 0
SIGMA = 0.03
NELECT = 346.0
METAGGA = R2SCAN
ICORELEVEL = 2
CLNT = 2
CLN = 1
CLL = 0
CLZ = 1

       N       E                     dE             d eps       ncg     rms          rms(c)
DAV:   6    -0.114897651274E+04    0.20190E-03   -0.28146E-03  4290   0.887E-02    0.510E-02
DAV:   7    -0.114897652245E+04   -0.97100E-05   -0.29059E-04  2710   0.455E-02
   1 F= -.11489765E+04 E0= -.11489765E+04  d E =-.652402E-12
the core state eigenenergies are
  37-  1s -30411.3271  2s  -4646.7541  2p  -4177.0767  3s   -915.6492  3p   -761.3386
       3d   -525.9907  4s   -148.6566  4p   -100.9024

       N       E                     dE             d eps       ncg     rms          rms(c)
DAV:  15    -0.916711478782E+03    0.12047E-03   -0.15130E-03  4750   0.101E-01    0.829E-02
DAV:  16    -0.916711482435E+03   -0.36530E-05   -0.26276E-04  2530   0.510E-02
   1 F= -.91671148E+03 E0= -.91671148E+03  d E =-.731736E-29
```

The transitions use 1104 bands on a 3×2×2 mesh, and are amplified 4e+07 times. These are VASP's rows round the strongest, with the energy in eV on its own scale and ε₂ along xx, yy and zz, cut of the off-diagonal columns, which aren't used:

```
  30303.702141836293      0.826436583332      1.624193264260      1.229984279197
  30303.726980559688      1.143472500494      2.176929275524      2.127602806529
  30303.751819283079      1.374508768879      3.021102276061      2.946173341295
  30303.776658006474      1.517741180969      3.567356321744      3.292920894654
  30303.801496729870      1.933010214011      3.605179140595      3.388213764210
  30303.826335453261      2.868807373181      3.493538832311      3.403111190422
  30303.851174176656      3.864982147418      3.345087006033      3.051484101158
  30303.876012900047      4.086102424447      2.848267261000      2.262008200277
  30303.900851623443      3.199136716373      1.877674121562      1.380175244253
  30303.925690346838      1.850746311096      0.877022981967      0.725812683689
  30303.950529070229      0.921462772188      0.301941742424      0.371294681355
  30303.975367793624      0.578750371533      0.119699205852      0.215271336849
  30304.000206517016      0.508191153771      0.098274070450      0.161578371016
```

In the strongest row the mean of xx, yy and zz is 3.42, so before any further broadening σ = 30303.9 eV × (3.42/4e+07) × 1666 Å³/(ħc = 1973.3 eV Å) = 0.219 Mb, as 1 Å² is 100 Mb. The table's scale differs from the bands' by a constant, and on theirs that row is at 5.42 eV.

With the PAW file's arbitrary constant, the hole changes the energy by (-916.711) − (-1148.977) = 232.265 eV, and the lowest empty level is at 4.907 eV. So on the scale with that constant, which isn't the photon's energy, the transitions begin at 237.172 eV. This site stands for Sb2.

### ZnS, a competing phase

Within 0.02 Å its space group is F-43m, and its cell of 2 atoms has these vectors in Å, which fix x, y and z: a₁ = (0.0000, 2.6847, 2.6847); a₂ = (2.6847, 0.0000, 2.6847); a₃ = (2.6847, 2.6847, 0.0000). Each atom's number in VASP's tables for this cell (a supercell has its own), its site and its fractional coordinates are:

```
  1 S1    0.25000 0.25000 0.25000
  2 Zn1   0.50000 0.50000 0.50000
```

| Site | Atoms in the cell | Neighbours (within 1.2 times either atom's nearest, as they are or scaled by covalent radii, with no atom but hydrogen between; a cation among anions lists only those) |
| --- | --- | --- |
| S1 | 1 | 4 Zn at 2.33 Å |
| Zn1 | 1 | 4 S at 2.33 Å |

Its holes are made in a supercell of 26 atoms, in which a hole's images lie at least 8.5 Å away. The electron leaves the cell, whose charge a uniform background cancels.

With this electronic permittivity, from r²SCAN for independent particles, the images' energy is 0.464 eV.

```
  frequency dependent      REAL DIELECTRIC FUNCTION (independent particle, no local field effects) density-density
     E(ev)        X           Y           Z
  ------------------------------------------------
    0.000000    5.629552    5.629552    5.629552
```

Only the diagonal is shown and used.

A hole in S1's 1s shell, on a 3×3×3 mesh. The settings with the hole are below, and then the last cycles without it and with it.

```
ENCUT = 450
LREAL = Auto
NBANDS = 125
ISMEAR = 0
SIGMA = 0.03
METAGGA = R2SCAN
ICORELEVEL = 2
CLNT = 1
CLN = 1
CLL = 0
CLZ = 1
NELECT = 234.0

       N       E                     dE             d eps       ncg     rms          rms(c)
DAV:   7    -0.245219068646E+03   -0.86004E-04   -0.84234E-04  1632   0.354E-01    0.436E-02
DAV:   8    -0.245219080948E+03   -0.12302E-04   -0.11678E-04  1312   0.140E-01
   1 F= -.24521908E+03 E0= -.24521908E+03  d E =-.961051E-11
the core state eigenenergies are
   1-  1s  -2427.7637  2s   -211.9087  2p   -156.5158

       N       E                     dE             d eps       ncg     rms          rms(c)
DAV:  22    -0.197978528637E+03   -0.16660E-04   -0.52723E-04  1656   0.696E-02    0.659E-02
DAV:  23    -0.197978528402E+03    0.23492E-06   -0.32294E-05  1032   0.290E-02
   1 F= -.19797853E+03 E0= -.19797853E+03  d E =-.800005E-15
```

The transitions use 416 bands on a 4×4×4 mesh, and are amplified 200000 times. These are VASP's rows round the strongest, with the energy in eV on its own scale and ε₂ along xx, yy and zz, cut of the off-diagonal columns, which aren't used:

```
   2412.335145239263      1.445163903341      1.445163903341      1.445163903341
   2412.357566248555      1.363204402128      1.363204402128      1.363204402128
   2412.379987257846      1.189035666365      1.189035666365      1.189035666365
   2412.402408267138      1.106118007799      1.106118007799      1.106118007799
   2412.424829276429      1.246787181028      1.246787181028      1.246787181028
   2412.447250285720      1.528469517031      1.528469517031      1.528469517031
   2412.469671295012      1.687387183036      1.687387183036      1.687387183036
   2412.492092304303      1.572364017243      1.572364017243      1.572364017243
   2412.514513313594      1.339175979667      1.339175979667      1.339175979667
   2412.536934322886      1.255101796733      1.255101796733      1.255101796733
   2412.559355332177      1.363548994845      1.363548994845      1.363548994845
   2412.581776341468      1.461965394853      1.461965394853      1.461965394853
   2412.604197350760      1.421616233555      1.421616233555      1.421616233555
```

In the strongest row the mean of xx, yy and zz is 1.69, so before any further broadening σ = 2412.5 eV × (1.69/200000) × 503 Å³/(ħc = 1973.3 eV Å) = 0.519 Mb, as 1 Å² is 100 Mb. The table's scale differs from the bands' by a constant, and on theirs that row is at 6.61 eV.

With the PAW file's arbitrary constant, the hole changes the energy by (-197.979) − (-245.219) = 47.241 eV, and the lowest empty level is at 4.580 eV. So on the scale with that constant, which isn't the photon's energy, the transitions begin at 51.821 eV. This site stands for S1.

A hole in Zn1's 1s shell, on a 3×3×3 mesh. The settings with the hole are below, and then the last cycles without it and with it.

```
ENCUT = 450
LREAL = Auto
NBANDS = 125
ISMEAR = 0
SIGMA = 0.03
METAGGA = R2SCAN
ICORELEVEL = 2
CLNT = 2
CLN = 1
CLL = 0
CLZ = 1
NELECT = 234.0

       N       E                     dE             d eps       ncg     rms          rms(c)
DAV:   7    -0.245218309580E+03    0.68199E-04   -0.88734E-04  2468   0.405E-01    0.278E-02
DAV:   8    -0.245218294961E+03    0.14620E-04   -0.22666E-04  1648   0.112E-01
   1 F= -.24521829E+03 E0= -.24521829E+03  d E =-.475708E-11
the core state eigenenergies are
  14-  1s  -9582.2588  2s  -1172.3998  2p  -1019.3165  3s   -131.1319  3p    -84.5214

       N       E                     dE             d eps       ncg     rms          rms(c)
DAV:  16    -0.342893810734E+03   -0.57888E-04   -0.94260E-05  1232   0.112E-01    0.581E-02
DAV:  17    -0.342893785371E+03    0.25363E-04   -0.88991E-05  1168   0.165E-01
   1 F= -.34289379E+03 E0= -.34289379E+03  d E =-.685572E-14
```

The transitions use 416 bands on a 4×4×4 mesh, and are amplified 4e+06 times. These are VASP's rows round the strongest, with the energy in eV on its own scale and ε₂ along xx, yy and zz, cut of the off-diagonal columns, which aren't used:

```
   9533.201115127164      1.908378490287      1.908378490287      1.908378490287
   9533.225214634633      1.806319131023      1.806319131023      1.806319131023
   9533.249314142100      1.578883174531      1.578883174531      1.578883174531
   9533.273413649569      1.643258967803      1.643258967803      1.643258967803
   9533.297513157038      2.002357589301      2.002357589301      2.002357589301
   9533.321612664506      2.368759066215      2.368759066215      2.368759066215
   9533.345712171975      2.414091525299      2.414091525299      2.414091525299
   9533.369811679444      2.003880000183      2.003880000183      2.003880000183
   9533.393911186911      1.415304849058      1.415304849058      1.415304849058
   9533.418010694380      0.999022606996      0.999022606996      0.999022606996
   9533.442110201848      0.803633826553      0.803633826553      0.803633826553
   9533.466209709317      0.746042888050      0.746042888050      0.746042888050
   9533.490309216786      0.842648919890      0.842648919890      0.842648919890
```

In the strongest row the mean of xx, yy and zz is 2.41, so before any further broadening σ = 9533.3 eV × (2.41/4e+06) × 503 Å³/(ħc = 1973.3 eV Å) = 0.147 Mb, as 1 Å² is 100 Mb. The table's scale differs from the bands' by a constant, and on theirs that row is at 8.40 eV.

With the PAW file's arbitrary constant, the hole changes the energy by (-342.894) − (-245.218) = -97.675 eV, and the lowest empty level is at 4.698 eV. So on the scale with that constant, which isn't the photon's energy, the transitions begin at -92.977 eV. This site stands for Zn1.

### The spectra

Each is the mean over directions and sites, broadened by a Gaussian of 0.7 eV and a Lorentzian of 0.4 eV. Energies are counted from where the reference's curve first reaches half its greatest height. Two crystals' maxima need not be the same features. So the reference's whole curve is moved, in steps of 0.01 eV up to 4 either way, and scaled, until it fits the other best by least squares, leaving out the last 4 eV. The misfit is the root mean square of what is left, as a share of the curve's own, and the shift is given only where that is under 15%. Transitions are kept up to 20 eV above the lowest empty level, or until bands run out, so an edge with weak low states ends soon after its main peak. A charged cell's images would raise a tightly bound final state by their energy and lower a free one by as much, so they aren't corrected for. The error bar is the largest of the difference between two crystals' image energies, the fit's own uncertainty, taken as half the range of shifts whose misfit is within a tenth of the best, and the spectra's step of 0.05 eV. In F3-1 these sites' edges stand in for their element's other sites: Cl1 and Cl2 (of 3 sites). In F3-2 these sites' edges stand in for their element's other sites: S2 (of 2 sites); Cl4 and Cl5 (of 6 sites); Zn1, Zn2, Zn3, Zn5, Zn6 and Zn7 (of 10 sites); Se1, Se3, Se7 and Se8 (of 8 sites); Sb2 (of 2 sites).

#### S

The curves' zero, the half height of ZnS's, lies at 53.27 eV on the scale with the file's constant. The cross-sections are in Mb per atom.

| Energy (eV) | Zn5SbSe4SCl3 (F3) | ZnS |
| --- | --- | --- |
| -4.45 | 0.00131 | 0.00113 |
| -4.20 | 0.00152 | 0.00133 |
| -3.95 | 0.00178 | 0.00156 |
| -3.70 | 0.00211 | 0.00185 |
| -3.45 | 0.00251 | 0.00221 |
| -3.20 | 0.00295 | 0.00259 |
| -2.95 | 0.00348 | 0.00302 |
| -2.70 | 0.00412 | 0.00352 |
| -2.45 | 0.00496 | 0.00414 |
| -2.20 | 0.00609 | 0.00498 |
| -1.95 | 0.00766 | 0.00613 |
| -1.70 | 0.00999 | 0.00773 |
| -1.45 | 0.0138 | 0.0102 |
| -1.20 | 0.0208 | 0.0142 |
| -0.95 | 0.0341 | 0.0208 |
| -0.70 | 0.0599 | 0.0319 |
| -0.45 | 0.106 | 0.0535 |
| -0.20 | 0.173 | 0.0956 |
| +0.05 | 0.235 | 0.161 |
| +0.30 | 0.263 | 0.233 |
| +0.55 | 0.252 | 0.28 |
| +0.80 | 0.226 | 0.284 |
| +1.05 | 0.202 | 0.253 |
| +1.30 | 0.182 | 0.215 |
| +1.55 | 0.17 | 0.191 |
| +1.80 | 0.171 | 0.186 |
| +2.05 | 0.181 | 0.192 |
| +2.30 | 0.185 | 0.194 |
| +2.55 | 0.176 | 0.179 |
| +2.80 | 0.161 | 0.15 |
| +3.05 | 0.154 | 0.127 |
| +3.30 | 0.16 | 0.124 |
| +3.55 | 0.172 | 0.139 |
| +3.80 | 0.177 | 0.156 |
| +4.05 | 0.172 | 0.162 |
| +4.30 | 0.165 | 0.157 |
| +4.55 | 0.159 | 0.152 |
| +4.80 | 0.151 | 0.152 |
| +5.05 | 0.141 | 0.15 |
| +5.30 | 0.133 | 0.139 |
| +5.55 | 0.126 | 0.121 |
| +5.80 | 0.118 | 0.106 |
| +6.05 | 0.109 | 0.0981 |
| +6.30 | 0.0992 | 0.0967 |
| +6.55 | 0.0905 | 0.0994 |
| +6.80 | 0.083 | 0.102 |
| +7.05 | 0.0775 | 0.103 |
| +7.30 | 0.0747 | 0.107 |
| +7.55 | 0.0735 | 0.112 |
| +7.80 | 0.0729 | 0.112 |
| +8.05 | 0.0721 | 0.105 |
| +8.30 | 0.0706 | 0.0931 |
| +8.55 | 0.0685 | 0.0798 |
| +8.80 | 0.0663 | 0.0676 |
| +9.05 | 0.0646 | 0.0577 |
| +9.30 | 0.0639 | 0.0511 |
| +9.55 | 0.0641 | 0.0496 |
| +9.80 | 0.0643 | 0.0529 |
| +10.05 | 0.0651 | 0.0596 |
| +10.30 | 0.0682 | 0.0658 |
| +10.55 | 0.0734 | 0.0673 |
| +10.80 | 0.0793 | 0.0656 |
| +11.05 | 0.085 | 0.0696 |
| +11.30 | 0.0897 | 0.0849 |
| +11.55 | 0.0928 | 0.104 |
| +11.80 | 0.0945 | 0.117 |
| +12.05 | 0.0965 | 0.123 |
| +12.30 | 0.1 | 0.126 |
| +12.55 | 0.105 | 0.127 |
| +12.80 | 0.11 | 0.126 |
| +13.05 | 0.112 | 0.124 |
| +13.30 | 0.114 | 0.122 |
| +13.55 | 0.116 | 0.121 |
| +13.80 | 0.118 | 0.122 |
| +14.05 | 0.119 | 0.122 |
| +14.30 | 0.119 | 0.119 |
| +14.55 | 0.118 | 0.114 |
| +14.80 | 0.116 | 0.109 |
| +15.05 | 0.116 | 0.109 |
| +15.30 | 0.116 | 0.114 |
| +15.55 | 0.115 | 0.122 |
| +15.80 | 0.112 | 0.125 |
| +16.05 | 0.109 | 0.12 |
| +16.30 | 0.108 | 0.108 |
| +16.55 | 0.109 | 0.0949 |
| +16.80 | 0.109 | 0.0872 |
| +17.05 | 0.106 | 0.0827 |
| +17.30 | 0.101 | 0.0773 |
| +17.55 | 0.0964 |  |

#### Cl

The curves' zero, the half height of ZnCl2's, lies at 29.91 eV on the scale with the file's constant. The cross-sections are in Mb per atom.

| Energy (eV) | Zn5SbSe4SCl3 (F3) | ZnCl2 |
| --- | --- | --- |
| -4.00 | 0.000967 | 0.00094 |
| -3.75 | 0.00113 | 0.00109 |
| -3.50 | 0.00131 | 0.00126 |
| -3.25 | 0.00152 | 0.00145 |
| -3.00 | 0.00179 | 0.00168 |
| -2.75 | 0.00213 | 0.00197 |
| -2.50 | 0.00257 | 0.00239 |
| -2.25 | 0.00313 | 0.00293 |
| -2.00 | 0.0039 | 0.0036 |
| -1.75 | 0.00502 | 0.00448 |
| -1.50 | 0.00683 | 0.00572 |
| -1.25 | 0.0101 | 0.00767 |
| -1.00 | 0.0166 | 0.0111 |
| -0.75 | 0.0289 | 0.0185 |
| -0.50 | 0.0496 | 0.0347 |
| -0.25 | 0.078 | 0.0644 |
| +0.00 | 0.111 | 0.102 |
| +0.25 | 0.144 | 0.135 |
| +0.50 | 0.161 | 0.168 |
| +0.75 | 0.152 | 0.19 |
| +1.00 | 0.125 | 0.173 |
| +1.25 | 0.101 | 0.127 |
| +1.50 | 0.0893 | 0.0887 |
| +1.75 | 0.0838 | 0.0718 |
| +2.00 | 0.0794 | 0.0677 |
| +2.25 | 0.0756 | 0.0667 |
| +2.50 | 0.075 | 0.0662 |
| +2.75 | 0.0788 | 0.0716 |
| +3.00 | 0.0847 | 0.0895 |
| +3.25 | 0.0892 | 0.115 |
| +3.50 | 0.0907 | 0.129 |
| +3.75 | 0.091 | 0.122 |
| +4.00 | 0.0931 | 0.101 |
| +4.25 | 0.0972 | 0.0831 |
| +4.50 | 0.102 | 0.0741 |
| +4.75 | 0.107 | 0.072 |
| +5.00 | 0.11 | 0.0726 |
| +5.25 | 0.112 | 0.077 |
| +5.50 | 0.112 | 0.0888 |
| +5.75 | 0.111 | 0.107 |
| +6.00 | 0.107 | 0.122 |
| +6.25 | 0.103 | 0.128 |
| +6.50 | 0.0963 | 0.13 |
| +6.75 | 0.0896 | 0.134 |
| +7.00 | 0.0839 | 0.14 |
| +7.25 | 0.0796 | 0.139 |
| +7.50 | 0.0765 | 0.125 |
| +7.75 | 0.0746 | 0.105 |
| +8.00 | 0.0736 | 0.0897 |
| +8.25 | 0.0732 | 0.0814 |
| +8.50 | 0.0734 | 0.0767 |
| +8.75 | 0.0732 | 0.0718 |
| +9.00 | 0.0716 | 0.067 |
| +9.25 | 0.0695 | 0.0626 |
| +9.50 | 0.0679 | 0.0588 |
| +9.75 | 0.0674 | 0.0559 |
| +10.00 | 0.0676 | 0.0537 |
| +10.25 | 0.0686 | 0.0529 |
| +10.50 | 0.0705 | 0.0541 |
| +10.75 | 0.0729 | 0.0568 |
| +11.00 | 0.0756 | 0.0593 |
| +11.25 | 0.0783 | 0.0615 |
| +11.50 | 0.0809 | 0.0636 |
| +11.75 | 0.0833 | 0.0654 |
| +12.00 | 0.086 | 0.0658 |
| +12.25 | 0.089 | 0.0652 |
| +12.50 | 0.0925 | 0.065 |
| +12.75 | 0.0967 | 0.066 |
| +13.00 | 0.101 | 0.0687 |
| +13.25 | 0.104 | 0.0735 |
| +13.50 | 0.106 | 0.0789 |
| +13.75 | 0.109 | 0.0827 |
| +14.00 | 0.113 | 0.0852 |
| +14.25 | 0.115 | 0.0882 |
| +14.50 | 0.113 | 0.0916 |
| +14.75 | 0.109 | 0.0947 |
| +15.00 | 0.106 | 0.0974 |
| +15.25 | 0.105 | 0.101 |
| +15.50 | 0.105 | 0.107 |
| +15.75 | 0.105 | 0.116 |
| +16.00 | 0.105 | 0.128 |
| +16.25 | 0.104 | 0.139 |
| +16.50 | 0.102 | 0.145 |
| +16.75 | 0.0992 | 0.144 |
| +17.00 | 0.0964 | 0.14 |
| +17.25 | 0.0938 | 0.136 |
| +17.50 | 0.0921 | 0.132 |
| +17.75 | 0.0907 | 0.126 |
| +18.00 |  | 0.119 |
| +18.25 |  | 0.114 |
| +18.50 |  | 0.11 |
| +18.75 |  | 0.109 |

#### Zn

The curves' zero, the half height of ZnSe's, lies at -91.73 eV on the scale with the file's constant. The cross-sections are in Mb per atom.

| Energy (eV) | Zn5SbSe4SCl3 (F3) | ZnSe | ZnCl2 | ZnS |
| --- | --- | --- | --- | --- |
| -4.85 | 0.000163 | 0.000174 | 0 | 0.000152 |
| -4.60 | 0.00021 | 0.000209 | 0 | 0.000189 |
| -4.35 | 0.000259 | 0.000252 | 0 | 0.000226 |
| -4.10 | 0.000321 | 0.000294 | 0.000146 | 0.000271 |
| -3.85 | 0.0004 | 0.000353 | 0.000311 | 0.000314 |
| -3.60 | 0.000487 | 0.000444 | 0.000421 | 0.000379 |
| -3.35 | 0.000589 | 0.000539 | 0.000493 | 0.000469 |
| -3.10 | 0.000708 | 0.000647 | 0.000561 | 0.000566 |
| -2.85 | 0.000847 | 0.000778 | 0.00066 | 0.000675 |
| -2.60 | 0.00102 | 0.000938 | 0.000768 | 0.000816 |
| -2.35 | 0.00125 | 0.00113 | 0.000881 | 0.000987 |
| -2.10 | 0.00158 | 0.00137 | 0.00102 | 0.00119 |
| -1.85 | 0.00214 | 0.00168 | 0.00117 | 0.00145 |
| -1.60 | 0.00312 | 0.00213 | 0.00137 | 0.00179 |
| -1.35 | 0.00472 | 0.00282 | 0.00162 | 0.00228 |
| -1.10 | 0.00686 | 0.004 | 0.00193 | 0.00305 |
| -0.85 | 0.00916 | 0.00627 | 0.00235 | 0.00445 |
| -0.60 | 0.0117 | 0.011 | 0.00293 | 0.00727 |
| -0.35 | 0.0158 | 0.0197 | 0.00374 | 0.013 |
| -0.10 | 0.0228 | 0.0322 | 0.005 | 0.0231 |
| +0.15 | 0.0334 | 0.0447 | 0.00724 | 0.0368 |
| +0.40 | 0.0454 | 0.0525 | 0.0118 | 0.0496 |
| +0.65 | 0.0544 | 0.053 | 0.0208 | 0.0557 |
| +0.90 | 0.0579 | 0.0485 | 0.0361 | 0.0536 |
| +1.15 | 0.0584 | 0.0439 | 0.0569 | 0.0476 |
| +1.40 | 0.0597 | 0.0424 | 0.0836 | 0.0429 |
| +1.65 | 0.0634 | 0.0456 | 0.117 | 0.0417 |
| +1.90 | 0.0676 | 0.054 | 0.142 | 0.0452 |
| +2.15 | 0.0697 | 0.0643 | 0.135 | 0.0531 |
| +2.40 | 0.0691 | 0.07 | 0.102 | 0.0615 |
| +2.65 | 0.0665 | 0.0704 | 0.0733 | 0.0658 |
| +2.90 | 0.0622 | 0.0692 | 0.0616 | 0.0671 |
| +3.15 | 0.0576 | 0.0674 | 0.0569 | 0.0682 |
| +3.40 | 0.0539 | 0.063 | 0.0504 | 0.0675 |
| +3.65 | 0.0512 | 0.0553 | 0.0436 | 0.0622 |
| +3.90 | 0.0485 | 0.0466 | 0.0397 | 0.0532 |
| +4.15 | 0.0452 | 0.0392 | 0.0402 | 0.044 |
| +4.40 | 0.042 | 0.0338 | 0.0445 | 0.0368 |
| +4.65 | 0.0397 | 0.0306 | 0.0502 | 0.0317 |
| +4.90 | 0.0381 | 0.0294 | 0.0555 | 0.0287 |
| +5.15 | 0.0368 | 0.0295 | 0.0584 | 0.0273 |
| +5.40 | 0.0358 | 0.0296 | 0.0551 | 0.0266 |
| +5.65 | 0.0347 | 0.0289 | 0.0461 | 0.0257 |
| +5.90 | 0.0334 | 0.0279 | 0.0372 | 0.0245 |
| +6.15 | 0.0318 | 0.0278 | 0.0322 | 0.0235 |
| +6.40 | 0.0302 | 0.0299 | 0.031 | 0.0235 |
| +6.65 | 0.0289 | 0.0335 | 0.0311 | 0.0248 |
| +6.90 | 0.0283 | 0.0365 | 0.0305 | 0.0274 |
| +7.15 | 0.0282 | 0.0374 | 0.0289 | 0.0318 |
| +7.40 | 0.0287 | 0.0367 | 0.0264 | 0.0377 |
| +7.65 | 0.0296 | 0.0349 | 0.0241 | 0.0425 |
| +7.90 | 0.0307 | 0.032 | 0.0227 | 0.0423 |
| +8.15 | 0.0317 | 0.0289 | 0.0226 | 0.038 |
| +8.40 | 0.0325 | 0.027 | 0.0233 | 0.0332 |
| +8.65 | 0.0331 | 0.0267 | 0.0244 | 0.0297 |
| +8.90 | 0.0334 | 0.0273 | 0.0256 | 0.0274 |
| +9.15 | 0.0337 | 0.0282 | 0.0266 | 0.0262 |
| +9.40 | 0.0339 | 0.0298 | 0.0272 | 0.0265 |
| +9.65 | 0.0343 | 0.0327 | 0.0279 | 0.0284 |
| +9.90 | 0.0345 | 0.0369 | 0.0295 | 0.0311 |
| +10.15 | 0.0346 | 0.0408 | 0.0326 | 0.0334 |
| +10.40 | 0.0344 | 0.0428 | 0.0359 | 0.0344 |
| +10.65 | 0.0341 | 0.0439 | 0.0373 | 0.0336 |
| +10.90 | 0.0337 | 0.0458 | 0.0357 | 0.0325 |
| +11.15 | 0.0336 | 0.0473 | 0.0334 | 0.0333 |
| +11.40 | 0.0334 | 0.0462 | 0.0324 | 0.037 |
| +11.65 | 0.0329 | 0.0425 | 0.0325 | 0.0406 |
| +11.90 | 0.0322 | 0.0382 | 0.0319 | 0.0407 |
| +12.15 | 0.0316 | 0.0346 | 0.0303 | 0.0385 |
| +12.40 | 0.0312 | 0.0316 | 0.0284 | 0.0369 |
| +12.65 | 0.0311 | 0.0286 | 0.0274 | 0.0361 |
| +12.90 | 0.031 | 0.026 | 0.0275 | 0.0356 |
| +13.15 | 0.0307 | 0.0245 | 0.028 | 0.0351 |
| +13.40 | 0.0302 | 0.024 | 0.028 | 0.0342 |
| +13.65 | 0.0297 | 0.0241 | 0.0277 | 0.0326 |
| +13.90 | 0.0291 | 0.0243 | 0.0279 | 0.0306 |
| +14.15 | 0.0285 | 0.0243 | 0.0286 | 0.0288 |
| +14.40 | 0.0278 | 0.0242 | 0.0287 | 0.028 |
| +14.65 | 0.0272 | 0.0244 | 0.0278 | 0.0286 |
| +14.90 | 0.0269 | 0.0252 | 0.0263 | 0.0301 |
| +15.15 | 0.0272 | 0.0265 | 0.0253 | 0.0321 |
| +15.40 | 0.0276 | 0.0275 | 0.0251 | 0.0342 |
| +15.65 | 0.0279 | 0.0281 | 0.0257 | 0.0361 |
| +15.90 | 0.028 | 0.0289 | 0.0266 | 0.0374 |
| +16.15 | 0.0281 | 0.0304 | 0.0276 | 0.0371 |
| +16.40 | 0.0282 | 0.0311 | 0.0284 | 0.0352 |
| +16.65 | 0.0283 | 0.0296 | 0.0291 | 0.0334 |
| +16.90 | 0.0283 | 0.0266 | 0.0299 | 0.0328 |
| +17.15 |  |  | 0.0299 | 0.0331 |
| +17.40 |  |  | 0.0285 | 0.0328 |
| +17.65 |  |  | 0.0267 |  |
| +17.90 |  |  | 0.0257 |  |

#### Se

The curves' zero, the half height of ZnSe's, lies at 309.70 eV on the scale with the file's constant. The cross-sections are in Mb per atom.

| Energy (eV) | Zn5SbSe4SCl3 (F3) | ZnSe | Sb2Se3 |
| --- | --- | --- | --- |
| -5.25 | 0.000265 | 0.0000768 | 0.000476 |
| -5.00 | 0.000318 | 0.000114 | 0.000552 |
| -4.75 | 0.000377 | 0.000149 | 0.000644 |
| -4.50 | 0.000446 | 0.000181 | 0.000759 |
| -4.25 | 0.00053 | 0.000213 | 0.000904 |
| -4.00 | 0.000638 | 0.000249 | 0.00109 |
| -3.75 | 0.00078 | 0.000291 | 0.00135 |
| -3.50 | 0.000976 | 0.000344 | 0.00172 |
| -3.25 | 0.00126 | 0.000411 | 0.00229 |
| -3.00 | 0.00172 | 0.000489 | 0.00331 |
| -2.75 | 0.00257 | 0.000575 | 0.00542 |
| -2.50 | 0.00443 | 0.00068 | 0.00993 |
| -2.25 | 0.00858 | 0.000813 | 0.0181 |
| -2.00 | 0.0158 | 0.000996 | 0.0295 |
| -1.75 | 0.0237 | 0.00125 | 0.0413 |
| -1.50 | 0.0283 | 0.00164 | 0.05 |
| -1.25 | 0.0278 | 0.00228 | 0.053 |
| -1.00 | 0.0241 | 0.00336 | 0.0504 |
| -0.75 | 0.0206 | 0.00512 | 0.0454 |
| -0.50 | 0.0199 | 0.00828 | 0.0405 |
| -0.25 | 0.0221 | 0.0142 | 0.0362 |
| +0.00 | 0.0265 | 0.0238 | 0.0324 |
| +0.25 | 0.0314 | 0.0354 | 0.0289 |
| +0.50 | 0.0342 | 0.0446 | 0.0256 |
| +0.75 | 0.0332 | 0.0474 | 0.0222 |
| +1.00 | 0.0296 | 0.0438 | 0.0194 |
| +1.25 | 0.0262 | 0.0375 | 0.0174 |
| +1.50 | 0.0242 | 0.0321 | 0.0155 |
| +1.75 | 0.0237 | 0.0294 | 0.0132 |
| +2.00 | 0.0239 | 0.0296 | 0.011 |
| +2.25 | 0.0244 | 0.0319 | 0.0098 |
| +2.50 | 0.0246 | 0.0343 | 0.00922 |
| +2.75 | 0.0241 | 0.0343 | 0.00894 |
| +3.00 | 0.0228 | 0.0314 | 0.00904 |
| +3.25 | 0.0216 | 0.0284 | 0.00967 |
| +3.50 | 0.0213 | 0.0279 | 0.0105 |
| +3.75 | 0.022 | 0.0299 | 0.0112 |
| +4.00 | 0.0232 | 0.0317 | 0.0117 |
| +4.25 | 0.0243 | 0.0316 | 0.0125 |
| +4.50 | 0.0249 | 0.0303 | 0.0136 |
| +4.75 | 0.025 | 0.0292 | 0.0148 |
| +5.00 | 0.0249 | 0.0295 | 0.016 |
| +5.25 | 0.0246 | 0.0305 | 0.0173 |
| +5.50 | 0.0244 | 0.0302 | 0.0183 |
| +5.75 | 0.0242 | 0.0279 | 0.0185 |
| +6.00 | 0.0238 | 0.0247 | 0.018 |
| +6.25 | 0.0232 | 0.0224 | 0.0178 |
| +6.50 | 0.0225 | 0.0221 | 0.0183 |
| +6.75 | 0.0218 | 0.0235 | 0.0186 |
| +7.00 | 0.0212 | 0.0253 | 0.0185 |
| +7.25 | 0.0208 | 0.0263 | 0.0182 |
| +7.50 | 0.0205 | 0.0267 | 0.0182 |
| +7.75 | 0.0203 | 0.0264 | 0.0186 |
| +8.00 | 0.0201 | 0.0248 | 0.0191 |
| +8.25 | 0.0198 | 0.0218 | 0.0194 |
| +8.50 | 0.0192 | 0.018 | 0.0198 |
| +8.75 | 0.0186 | 0.0146 | 0.0202 |
| +9.00 | 0.0183 | 0.0122 | 0.0204 |
| +9.25 | 0.018 | 0.0107 | 0.0205 |
| +9.50 | 0.0176 | 0.0101 | 0.0203 |
| +9.75 | 0.0173 | 0.0104 | 0.0201 |
| +10.00 | 0.0171 | 0.0114 | 0.0202 |
| +10.25 | 0.0169 | 0.0127 | 0.0204 |
| +10.50 | 0.0168 | 0.0134 | 0.0204 |
| +10.75 | 0.0169 | 0.0134 | 0.0201 |
| +11.00 | 0.0172 | 0.0135 | 0.0198 |
| +11.25 | 0.0176 | 0.0145 | 0.0198 |
| +11.50 | 0.0179 | 0.0168 | 0.0199 |
| +11.75 | 0.018 | 0.0194 | 0.0196 |
| +12.00 | 0.0183 | 0.0218 | 0.0192 |
| +12.25 | 0.0187 | 0.0236 | 0.0189 |
| +12.50 | 0.0193 | 0.0248 | 0.0188 |
| +12.75 | 0.0201 | 0.0244 | 0.0187 |
| +13.00 | 0.021 | 0.0227 | 0.0186 |
| +13.25 | 0.0216 | 0.0214 | 0.0186 |
| +13.50 | 0.022 | 0.0212 | 0.0185 |
| +13.75 | 0.0222 | 0.0216 | 0.0183 |
| +14.00 | 0.0221 | 0.022 | 0.0181 |
| +14.25 | 0.0218 | 0.0218 | 0.0179 |
| +14.50 | 0.0213 | 0.021 | 0.0176 |
| +14.75 | 0.0209 | 0.0203 | 0.0174 |
| +15.00 | 0.0207 | 0.0204 | 0.0174 |
| +15.25 | 0.0208 | 0.0212 | 0.0177 |
| +15.50 | 0.021 | 0.0223 | 0.0182 |
| +15.75 | 0.0211 | 0.0231 | 0.0188 |
| +16.00 | 0.0211 | 0.0237 | 0.0192 |
| +16.25 | 0.0212 | 0.0237 | 0.0194 |
| +16.50 | 0.0212 | 0.023 | 0.0193 |
| +16.75 | 0.0213 | 0.0213 |  |
| +17.00 | 0.0211 | 0.0192 |  |
| +17.25 |  | 0.0177 |  |

#### Sb

The curves' zero, the half height of Sb2Se3's, lies at 237.14 eV on the scale with the file's constant. The cross-sections are in Mb per atom.

| Energy (eV) | Zn5SbSe4SCl3 (F3) | Sb2Se3 |
| --- | --- | --- |
| -2.95 | 0.000559 | 0.000537 |
| -2.70 | 0.000649 | 0.000628 |
| -2.45 | 0.000764 | 0.000741 |
| -2.20 | 0.000912 | 0.000886 |
| -1.95 | 0.00111 | 0.00108 |
| -1.70 | 0.00138 | 0.00134 |
| -1.45 | 0.00177 | 0.00173 |
| -1.20 | 0.00236 | 0.00232 |
| -0.95 | 0.00334 | 0.00331 |
| -0.70 | 0.00523 | 0.00525 |
| -0.45 | 0.00949 | 0.00965 |
| -0.20 | 0.0196 | 0.0196 |
| +0.05 | 0.039 | 0.0371 |
| +0.30 | 0.0622 | 0.056 |
| +0.55 | 0.0735 | 0.0631 |
| +0.80 | 0.066 | 0.0544 |
| +1.05 | 0.0482 | 0.0402 |
| +1.30 | 0.0309 | 0.0298 |
| +1.55 | 0.0195 | 0.024 |
| +1.80 | 0.0137 | 0.0207 |
| +2.05 | 0.0106 | 0.0184 |
| +2.30 | 0.00831 | 0.0165 |
| +2.55 | 0.00638 | 0.0149 |
| +2.80 | 0.00495 | 0.0135 |
| +3.05 | 0.00415 | 0.0123 |
| +3.30 | 0.00399 | 0.011 |
| +3.55 | 0.00431 | 0.00972 |
| +3.80 | 0.00482 | 0.00853 |
| +4.05 | 0.00517 | 0.00726 |
| +4.30 | 0.00521 | 0.00581 |
| +4.55 | 0.00522 | 0.00438 |
| +4.80 | 0.00546 | 0.00333 |
| +5.05 | 0.00577 | 0.00274 |
| +5.30 | 0.00582 | 0.00247 |
| +5.55 | 0.00553 | 0.00241 |
| +5.80 | 0.00515 | 0.00248 |
| +6.05 | 0.00496 | 0.00262 |
| +6.30 | 0.00497 | 0.00273 |
| +6.55 | 0.00499 | 0.00284 |
| +6.80 | 0.00503 | 0.00308 |
| +7.05 | 0.00499 | 0.00343 |
| +7.30 | 0.00492 | 0.00379 |
| +7.55 | 0.00483 | 0.00413 |
| +7.80 | 0.00478 | 0.0045 |
| +8.05 | 0.00481 | 0.0049 |
| +8.30 | 0.00489 | 0.00532 |
| +8.55 | 0.00501 | 0.00579 |
| +8.80 | 0.00521 | 0.00638 |
| +9.05 | 0.00553 | 0.00699 |
| +9.30 | 0.00595 | 0.0074 |
| +9.55 | 0.00639 | 0.00751 |
| +9.80 | 0.00676 | 0.00741 |
| +10.05 | 0.00703 | 0.00733 |
| +10.30 | 0.00723 | 0.00742 |
| +10.55 | 0.00741 | 0.00766 |
| +10.80 | 0.00763 | 0.00789 |
| +11.05 | 0.0079 | 0.00811 |
| +11.30 | 0.00827 | 0.00828 |
| +11.55 | 0.00879 | 0.00829 |
| +11.80 | 0.00932 | 0.00819 |
| +12.05 | 0.00965 | 0.00804 |
| +12.30 | 0.00981 | 0.00785 |
| +12.55 | 0.00988 | 0.00772 |
| +12.80 | 0.00976 | 0.00768 |
| +13.05 | 0.00937 | 0.00765 |
| +13.30 | 0.00883 | 0.00755 |
| +13.55 | 0.00836 | 0.00739 |
| +13.80 | 0.00805 | 0.00722 |
| +14.05 | 0.00781 | 0.00703 |
| +14.30 | 0.00767 | 0.00686 |
| +14.55 | 0.00771 | 0.00682 |
| +14.80 | 0.00784 | 0.00697 |
| +15.05 | 0.00783 | 0.00723 |
| +15.30 | 0.00767 | 0.00746 |
| +15.55 | 0.00761 | 0.00762 |
| +15.80 | 0.00776 | 0.00776 |
| +16.05 | 0.00794 | 0.00792 |
| +16.30 | 0.00796 | 0.00804 |
| +16.55 | 0.00779 | 0.0081 |
| +16.80 | 0.00755 | 0.00814 |
| +17.05 | 0.00734 | 0.0082 |
| +17.30 | 0.00717 | 0.00834 |
| +17.55 | 0.00706 | 0.00855 |
| +17.80 | 0.00709 | 0.0087 |
| +18.05 | 0.00727 | 0.00874 |
| +18.30 | 0.00744 | 0.00873 |
| +18.55 | 0.00742 | 0.00868 |
| +18.80 | 0.00727 | 0.00853 |
| +19.05 | 0.00716 |  |

| Element | Phase | Fitted shift (eV) | The fit's uncertainty (eV) | Difference of image energies (eV) |
| --- | --- | --- | --- | --- |
| S | Zn5SbSe4SCl3 (F3) | -0.28 | 0.12 | 0.17 |
| Zn | ZnS | +0.25 | 0.10 | 0.09 |

| Element | Phase | Reference | Up to five most prominent maxima, in eV (height in Mb) | Misfit to the reference (%) | Shift that aligns them (eV) |
| --- | --- | --- | --- | --- | --- |
| S | Zn5SbSe4SCl3 (F3) | ZnS | +0.4 (0.263), +2.2 (0.186), +3.8 (0.177), +14.2 (0.12) | 13.0 | -0.28 ± 0.17 |
| S | ZnS | ZnS | +0.7 (0.287), +4.0 (0.162), +7.7 (0.113), +12.5 (0.127), +15.8 (0.125) | the reference |  |
| Cl | Zn5SbSe4SCl3 (F3) | ZnCl2 | +0.5 (0.162), +5.4 (0.112), +14.2 (0.115) | 24.0 | shapes differ |
| Cl | ZnCl2 | ZnCl2 | +0.8 (0.19), +3.5 (0.129), +7.1 (0.141), +16.6 (0.145) | the reference |  |
| Zn | Zn5SbSe4SCl3 (F3) | ZnSe | +2.2 (0.0698), +10.1 (0.0346) | 18.8 | shapes differ |
| Zn | ZnSe | ZnSe | +0.5 (0.0536), +2.5 (0.0707), +7.1 (0.0374), +11.2 (0.0474), +16.3 (0.0311) | the reference |  |
| Zn | ZnCl2 | ZnSe | +2.0 (0.144), +5.1 (0.0584), +10.6 (0.0373) | 45.1 | shapes differ |
| Zn | ZnS | ZnSe | +0.7 (0.0559), +3.2 (0.0684), +7.7 (0.0431), +11.8 (0.0411), +16.0 (0.0375) | 10.7 | +0.25 ± 0.10 |
| Se | Zn5SbSe4SCl3 (F3) | ZnSe | -1.4 (0.0287), +0.5 (0.0343), +4.7 (0.0251), +13.8 (0.0222) | 25.9 | shapes differ |
| Se | ZnSe | ZnSe | +0.7 (0.0474), +2.6 (0.0347), +4.1 (0.0319), +7.5 (0.0267), +12.5 (0.0248) | the reference |  |
| Se | Sb2Se3 | ZnSe | -1.2 (0.053), +9.2 (0.0205) | 37.2 | shapes differ |
| Sb | Zn5SbSe4SCl3 (F3) | Sb2Se3 | +0.6 (0.0735), +12.5 (0.00988) | 20.0 | shapes differ |
| Sb | Sb2Se3 | Sb2Se3 | +0.6 (0.0631) | the reference |  |

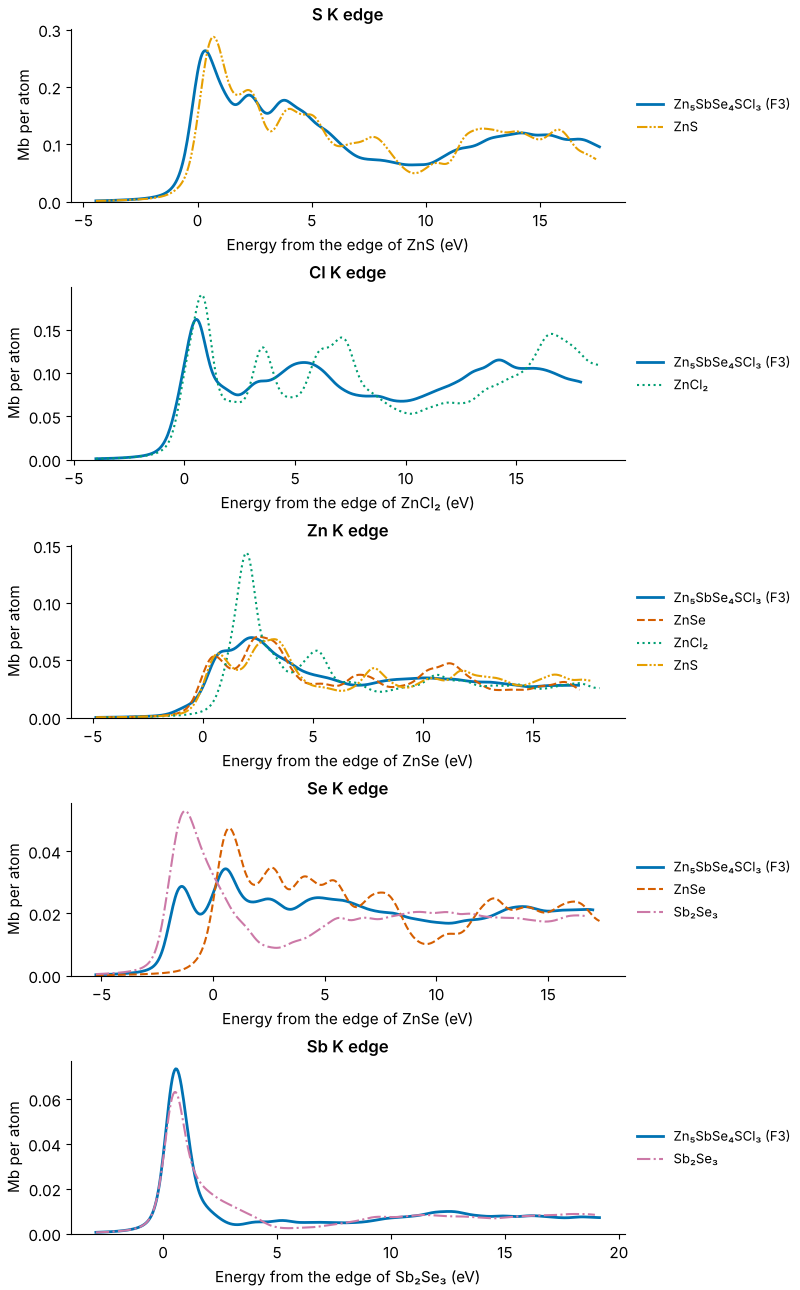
The K edges of a powder of Zn5SbSe4SCl3 (F3) and of its competing phases, with a whole core hole, in r²SCAN. Lines are broadened by a Gaussian of 0.7 eV and a Lorentzian of 0.4 eV. The hole's lifetime isn't included, and would blur a heavy element's edge much more.

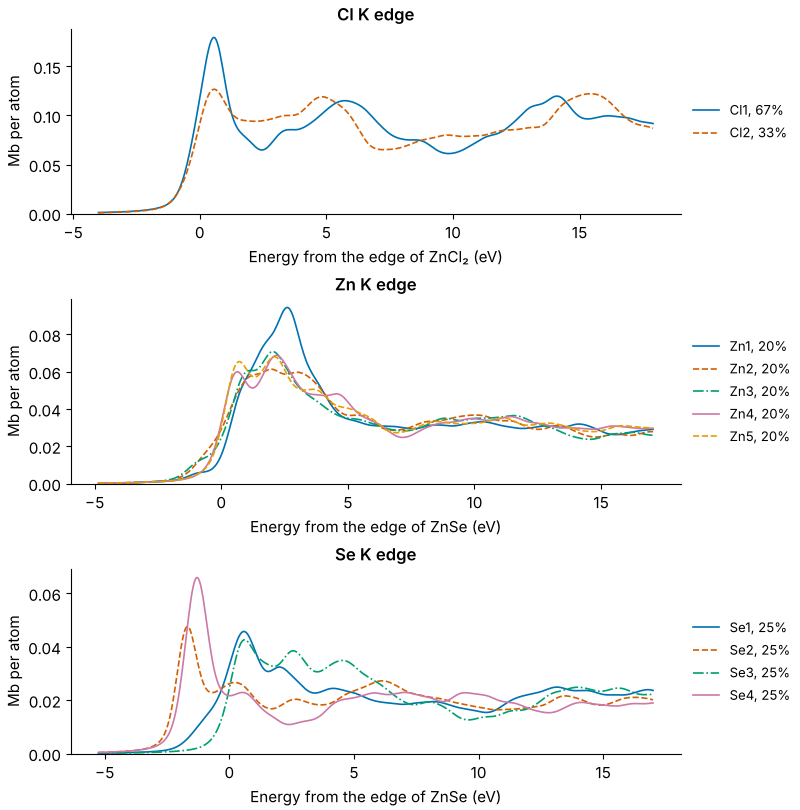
The K edges of single sites of Zn5SbSe4SCl3 (F3-1), each with the share of the element's atoms that it stands for.

Each is the whole time from the start to the converged result. Like runs can differ several times over from one machine to another.

```
```

## Surface energies, cleavage and equilibrium shape of Zn₅SbSe₄SCl₃, polymorph F3

### Set-up

The slabs are cut from F3-1, the ordering of polymorph F3 that stands for the most weight at 300 K, 54%. Miller indices refer to the conventional Pm cell with a = 6.386, b = 3.904 and c = 13.807 Å, α = 90.0°, β = 93.7° and γ = 90.0°.

A face's energy γ is what it costs to make a unit of its area, found from a slab with two faces: γ = (E_slab − N e_crystal)/2A, where the slab has N atoms and A is the area of one side. It sets which faces a crystal shows, where it cleaves, and how much small particles or thin films pay for their surface.

The many faces and cuts are ranked first in PET-MAD, an open machine-learned potential trained on r²SCAN, with the D3 dispersion correction added. The faces tried are the lattice's densest planes and those whose planes of atoms lie furthest apart. Each is cut between every two planes of atoms, through a plane whose atoms can be shared between the two sides, and along the path that breaks the weakest bonds, which needn't be flat. Every slab has the crystal's own composition. The lowest cuts are relaxed with their middle held, first in their own symmetry and then after a random shake of 0.1 Å.

### The ranking in PET-MAD

| Face | Spacing of lattice planes (Å) | Widest empty space between planes of atoms (Å) | Faces of its kind, with their opposites |
| --- | --- | --- | --- |
| (001) | 13.78 | 2.59 | 2 |
| (100) | 6.37 | 1.72 | 2 |
| (1 0 −1) | 5.93 | 1.16 | 2 |
| (101) | 5.65 | 1.52 | 2 |
| (1 0 −2) | 4.84 | 0.83 | 2 |
| (102) | 4.53 | 0.96 | 2 |
| (010) | 3.90 | 1.95 | 2 |
| (1 0 −3) | 3.85 | 0.82 | 2 |
| (011) | 3.76 | 0.71 | 4 |
| (103) | 3.62 | 0.86 | 2 |

For the cuts that were relaxed the program returned the following, with energies in J/m². Each relaxation has at most 90 steps, and a shake is kept only if it gains over 0.02 J/m² and 4%. A result is rejected if an atom moves over 3 Å, atoms come too close, the slab swells by 2.4 Å or its surface energy falls below −0.03 J/m², which may also drop a real reconstruction. Broken bonds are counted for one surface cell, whose area is given. A bond's cutoff is put in the widest gap among that pair's distances in the crystal, between 1.15 and 1.4 times the shortest, which gives 3.14 Å for Sb–Se, 2.91 Å for Zn–Cl, 2.94 Å for Zn–S and 3.06 Å for Zn–Se.

| Face | Atoms | Area (Å²) | Like sides | Broken bonds | Largest move (Å) | As cut | Relaxed | Shaken |
| --- | --- | --- | --- | --- | --- | --- | --- | --- |
| (001) | 28 | 24.9 | no | none | 0.08 | 0.121 | 0.117 | 0.117 |
| (103) | 56 | 95.0 | no | 1 Zn–S, 2 Zn–Se | 0.77 | 0.507 | 0.366 | 0.366 |
| (102) | 42 | 75.8 | no | 1 Zn–S, 2 Zn–Se | 0.82 | 0.593 | 0.398 | 0.398 |
| (101) | 42 | 60.8 | no | 2 Zn–Se, 1 Zn–S | 0.84 | 0.683 | 0.442 | 0.442 |
| (101) | 42 | 60.8 | no | 2 Zn–Se, 1 Zn–Cl | 0.67 | 0.680 | 0.473 | 0.473 |
| (011) | 56 | 91.4 | no | 1 Zn–Cl, 1 Zn–S, 1 Sb–Se, 3 Zn–Se | 0.82 | 0.821 | 0.497 | 0.497 |
| (1 0 −3) | 56 | 89.3 | no | 4 Zn–Se, 1 Zn–Cl, 1 Zn–S | 2.56 | 1.086 | 0.545 | 0.545 |
| (010) | 56 | 88.0 | no | 3 Zn–Se, 1 Sb–Se, 1 Zn–S, 1 Zn–Cl | 0.68 | 0.857 | 0.556 | 0.556 |
| (010) | 56 | 88.0 | no | 1 Zn–Cl, 3 Zn–Se, 1 Sb–Se, 1 Zn–S | 0.68 | 0.857 | 0.557 | 0.557 |
| (102) | 84 | 151.5 | no | 3 Zn–S, 3 Zn–Cl, 4 Zn–Se | 1.43 | 0.898 | 0.557 | 0.557 |
| (011) | 56 | 91.4 | no | 3 Zn–Se, 1 Sb–Se, 1 Zn–Cl, 1 Zn–S | 0.77 | 0.874 | 0.562 | 0.562 |
| (102) | 42 | 75.8 | no | 1 Zn–Cl, 2 Zn–Se, 1 Sb–Se | 0.84 | 0.798 | 0.562 | 0.562 |
| (1 0 −1) | 84 | 115.8 | no | 2 Zn–Cl, 3 Sb–Se, 2 Zn–S | 1.40 | 0.935 | 0.572 | 0.572 |
| (011) | 112 | 182.9 | no | 2 Zn–Cl, 6 Zn–Se, 2 Sb–Se, 2 Zn–S | 0.78 | 0.881 | 0.576 | 0.576 |
| (1 0 −1) | 84 | 115.8 | no | 2 Zn–Cl, 3 Sb–Se, 2 Zn–S | 0.96 | 0.890 | 0.582 | 0.582 |
| (011) | 112 | 182.9 | no | 2 Zn–Cl, 6 Zn–Se, 2 Sb–Se, 2 Zn–S | 1.74 | 0.898 | 0.585 | 0.585 |
| (101) | 84 | 121.7 | no | 2 Zn–Cl, 4 Zn–Se | 1.05 | 0.790 | 0.593 | 0.593 |
| (1 0 −2) | 84 | 142.0 | no | 5 Zn–Se, 2 Zn–Cl, 2 Zn–S | 1.18 | 0.901 | 0.594 | 0.594 |
| (1 0 −1) | 42 | 57.9 | no | 1 Zn–Cl, 2 Sb–Se, 1 Zn–S | 1.78 | 1.119 | 0.607 | 0.607 |
| (102) | 42 | 75.8 | no | 1 Zn–S, 1 Zn–Se, 1 Sb–Se | 0.76 | 0.772 | 0.624 | 0.624 |
| (1 0 −2) | 42 | 71.0 | no | 2 Zn–Se, 1 Zn–Cl, 1 Zn–S | 2.45 | 0.957 | 0.653 | 0.626 |
| (103) | 112 | 190.0 | no | 4 Zn–S, 2 Zn–Cl, 4 Zn–Se, 2 Sb–Se | 1.14 | 0.961 | 0.628 | 0.628 |
| (101) | 84 | 121.7 | no | 2 Zn–Cl, 4 Zn–Se | 1.61 | 0.835 | 0.629 | 0.629 |
| (1 0 −2) | 42 | 71.0 | no | 1 Zn–Se, 1 Zn–Cl, 1 Zn–S | 1.34 | 0.798 | 0.638 | 0.637 |
| (102) | 84 | 151.5 | no | 4 Zn–Cl, 4 Zn–Se, 2 Sb–Se | 2.07 | 0.998 | 0.639 | 0.639 |
| (1 0 −3) | 56 | 89.3 | no | 2 Sb–Se, 1 Zn–Cl, 1 Zn–S | 1.29 | 0.802 | 0.641 | 0.641 |
| (1 0 −1) | 42 | 57.9 | no | 1 Sb–Se, 1 Zn–S, 1 Zn–Cl | 2.93 | 0.953 | 0.645 | 0.635 |
| (010) | 56 | 88.0 | no | 1 Zn–S, 1 Zn–Cl, 3 Zn–Se, 1 Sb–Se | 0.80 | 0.966 | 0.650 | 0.650 |
| (103) | 112 | 190.0 | no | 4 Zn–S, 2 Zn–Cl, 4 Zn–Se, 2 Sb–Se | 1.58 | 1.007 | 0.661 | 0.661 |
| (102) | 42 | 75.8 | no | 1 Zn–S, 2 Zn–Cl, 2 Zn–Se | 1.66 | 0.983 | 0.679 | 0.679 |
| (101) | 42 | 60.8 | no | 1 Zn–Se, 1 Zn–S, 1 Sb–Se | 1.21 | 0.916 | 0.694 | 0.694 |
| (1 0 −1) | 42 | 57.9 | no | 1 Zn–Se, 1 Zn–Cl, 1 Zn–S | 1.51 | 0.956 | 0.704 | 0.705 |
| (1 0 −3) | 112 | 178.6 | no | 8 Zn–Se, 2 Zn–Cl, 2 Zn–S | 2.40 | 1.077 | 0.733 | 0.725 |
| (1 0 −2) | 42 | 71.0 | no | 2 Sb–Se, 1 Zn–Cl, 1 Zn–S | 1.26 | 0.965 | 0.736 | 0.736 |
| (1 0 −1) | 42 | 57.9 | no | 1 Zn–Se, 1 Sb–Se, 1 Zn–S | 1.27 | 0.955 | 0.750 | 0.750 |
| (1 0 −2) | 84 | 142.0 | no | 5 Zn–Se, 2 Zn–Cl, 2 Zn–S | 1.06 | 0.991 | 0.756 | 0.756 |
| (100) | 42 | 53.9 | no | 1 Zn–Se, 1 Sb–Se, 1 Zn–S | 1.27 | 0.997 | 0.759 | 0.759 |
| (100) | 42 | 53.9 | no | 1 Zn–S, 1 Zn–Cl, 1 Zn–Se | 1.49 | 1.027 | 0.772 | 0.772 |
| (100) | 42 | 53.9 | no | 1 Zn–Se, 1 Sb–Se, 1 Zn–Cl | 0.98 | 1.044 | 0.835 | 0.827 |
| (100) | 84 | 107.8 | no | 4 Zn–Se, 2 Zn–S, 2 Zn–Cl | 0.92 | 1.086 | 0.853 (cut to 15 steps, as more were rejected) | rejected |
| (100) | 84 | 107.8 | no | 2 Zn–Cl, 2 Zn–Se, 2 Sb–Se | 1.58 | 1.144 | 0.902 | 0.901 |

A face's best cut is its lowest, though a tie within 5% goes to one with like sides, and then to the one with fewest atoms.

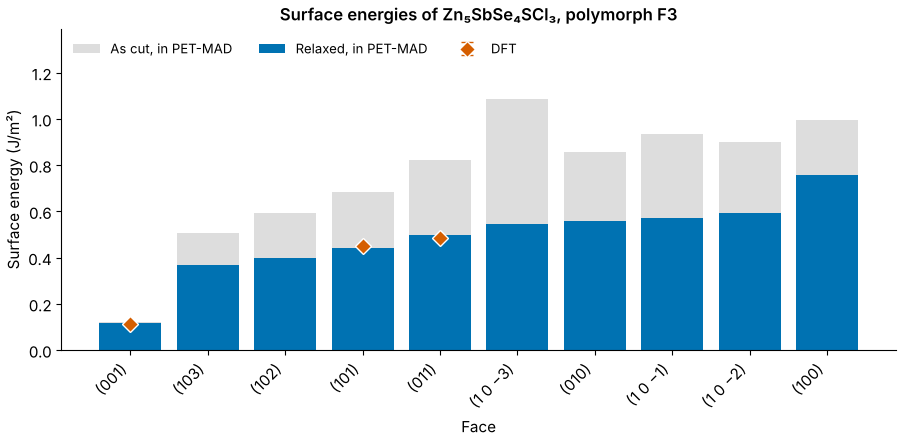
The energy of each face's best cut, before and after relaxing in PET-MAD, and in DFT for the faces that were run there, with their numerical errors where those are larger than the markers.

### The equilibrium shape

By Wulff's construction, the shape of least surface energy for its volume has each face at a distance from the centre in proportion to its γ. A face whose plane lies outside the others' doesn't appear. Where a slab's sides differ, both get their mean energy.

| Face | γ (J/m²) | Share of the area |
| --- | --- | --- |
| (001) | 0.117 | 66% |
| (103) | 0.366 | none |
| (102) | 0.398 | none |
| (101) | 0.442 | 18% |
| (011) | 0.497 | 17% |
| (1 0 −3) | 0.545 | none |
| (010) | 0.556 | none |
| (1 0 −1) | 0.572 | none |
| (1 0 −2) | 0.594 | none |
| (100) | 0.759 | none |

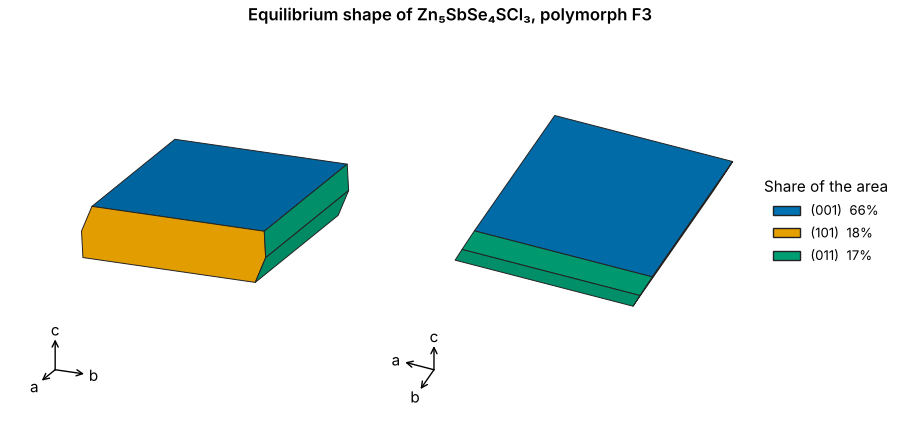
The equilibrium shape by Wulff's construction from PET-MAD's surface energies, seen from two directions. Faces that symmetry makes equal share a colour with their opposites, and the arrows are the cell's edges.

The mean over the area is Σ share × γ = 0.238 J/m², and the faces' spread about it is 70% of that. With the distances in units of γ, the shape has an area of 2.95 and a volume of 0.2342, so its shape factor A/V^(2/3) is 7.76, against (36π)^(1/3) = 4.84 for a sphere. The crystal has 24.54 Å³ an atom, so a particle whose volume is that of a cube of side L has a surface energy per atom of 14.86 meV/Å² × 7.76 × 24.54 Å³/L, which is 57 meV for 5 nm, 14 meV for 20 nm and 3 meV for 100 nm.

### Slabs in DFT

The faces (001), (101) and (011) are calculated in r²SCAN+rVV10, in VASP with a 600 eV cutoff. Each run starts from PET-MAD's slab. After each DFT point, the next geometry is the least of PET-MAD's energy with its slope corrected to DFT's forces, within 0.2 Å.

#### The (001) face

The slab has 28 atoms in 2 repeats of the crystal, and as cut is 25.0 Å thick between its outermost atoms, with 14.3 Å of vacuum. Its surface cell is 3.904 by 6.386 Å at 90.0°, with an area of 24.93 Å², and its k-mesh is 5×3×1. The cut breaks no bond of the crystal's first shells. Its two sides differ, so a dipole correction is applied, and the energy is the mean of the two. The 14 atoms nearest the middle are held.

The crystal itself is calculated first, in a cell with the same surface vectors and a 5×3×2 mesh, so that errors of the mesh cancel. VASP printed:

```
  FREE ENERGIE OF THE ION-ELECTRON SYSTEM (eV)
  ---------------------------------------------------
  free  energy   TOTEN  =      -162.11314861 eV

  energy  without entropy=     -162.11314861  energy(sigma->0) =     -162.11314861

 POSITION                                       TOTAL-FORCE (eV/Angst)
 -----------------------------------------------------------------------------------
      2.28012      3.77392      4.40745        -0.001225      0.001601     -0.002199
      0.32838      3.97993      1.29497        -0.001673      0.000747      0.002609
      0.32341      3.75499      7.59868         0.000584      0.000133      0.000714
      2.28086      0.61815      2.21997        -0.001108     -0.002960      0.005499
      2.28055      4.72309      2.30763         0.001885      0.005702     -0.004512
      0.32772      1.42036      7.85967         0.001386      0.003937      0.001100
      2.28040      1.59386     11.37288         0.002301      0.003435     -0.001494
      0.32793      4.53366      5.44321         0.003613     -0.002976     -0.000746
      2.28192      1.43690      4.38338        -0.001271     -0.001400     -0.010722
      2.27982      0.74464      9.08893        -0.000917      0.000566      0.007270
      0.32842      0.58129     12.48274        -0.001592     -0.001437      0.011367
      0.32932      0.58230      5.54776        -0.000210     -0.000349      0.000207
      2.28126      3.88636     12.19469         0.000320     -0.008765     -0.005034
      0.32950      5.04033     10.78683        -0.002094      0.001767     -0.004060
 -----------------------------------------------------------------------------------
    total drift:                                0.015629      0.000620     -0.015320
```

Its 14 atoms have −162.1131 eV, or −11.57951 eV each, and its largest force is 0.012 eV/Å. Those leftover forces are taken off the slab's, and the work that they do is added back to its energy, so that only the face moves the atoms.

The slab's point 1:

```
       N       E                     dE             d eps       ncg     rms          rms(c)
DAV:   1    -0.323975403208E+03   -0.32398E+03   -0.46843E+00  4920   0.294E+01    0.247E+00
DAV:   2    -0.323941853796E+03    0.33549E-01   -0.12120E+00  4624   0.119E+01    0.228E+00
DAV:   3    -0.323904185515E+03    0.37668E-01   -0.18796E-01  4648   0.559E+00    0.179E+00
DAV:   4    -0.323874589709E+03    0.29596E-01   -0.58789E-02  4312   0.511E+00    0.946E-01
DAV:   5    -0.323871297069E+03    0.32926E-02   -0.78034E-02  4480   0.356E+00    0.340E-01
DAV:   6    -0.323872663817E+03   -0.13667E-02   -0.44401E-02  4464   0.247E+00    0.237E-01
DAV:   7    -0.323870434804E+03    0.22290E-02   -0.57949E-03  4672   0.178E+00    0.158E-01
DAV:   8    -0.323870139262E+03    0.29554E-03   -0.63504E-03  4776   0.807E-01    0.837E-02
DAV:   9    -0.323870124713E+03    0.14549E-04   -0.15890E-03  4408   0.321E-01    0.716E-02
DAV:  10    -0.323869879332E+03    0.24538E-03   -0.11072E-04  3760   0.224E-01    0.650E-02
DAV:  11    -0.323869298977E+03    0.58036E-03   -0.83192E-04  4032   0.134E+00    0.297E-02
DAV:  12    -0.323869306452E+03   -0.74749E-05   -0.94749E-04  4296   0.281E-01    0.384E-02
DAV:  13    -0.323869308088E+03   -0.16361E-05   -0.30907E-04  4216   0.130E-01    0.376E-02
DAV:  14    -0.323869308247E+03   -0.15861E-06   -0.87855E-06  2144   0.393E-02
   1 F= -.32386931E+03 E0= -.32386931E+03  d E =-.823971E-30

  FREE ENERGIE OF THE ION-ELECTRON SYSTEM (eV)
  ---------------------------------------------------
  free  energy   TOTEN  =      -323.86930825 eV

  energy  without entropy=     -323.86930825  energy(sigma->0) =     -323.86930825

 dipolmoment           0.000000      0.000000     -0.203158 electrons x Angstroem

 POSITION                                       TOTAL-FORCE (eV/Angst)
 -----------------------------------------------------------------------------------
      2.28018      3.77294     10.24774        -0.001349      0.007351      0.013449
      2.28363      2.87860     24.03019        -0.001188     -0.005673      0.086035
      0.32850      4.02735      7.07184         0.000440      0.032112      0.049964
      2.28094      0.61049      8.09729        -0.001144     -0.009091      0.046308
      0.32341      3.75499     13.44371         0.000677     -0.019438      0.036178
      0.33189      3.08461     20.91771        -0.001732      0.023999      0.087398
      2.28492      6.10923     21.84271        -0.001102      0.020275      0.095149
      0.32678      2.85900     27.22944         0.000670     -0.013196      0.045272
      2.28101      4.70051      8.13280        -0.002152      0.004210     -0.080407
      2.28157      1.43966     10.24648         0.001194     -0.016951     -0.067453
      0.32798      4.53559     11.28292         0.005013     -0.019047     -0.033239
      0.32772      1.42036     13.70470         0.003607      0.025878     -0.042238
      2.28040      1.59386     17.21791         0.001346     -0.005982     -0.064649
      2.28406      3.82777     21.93037         0.001411     -0.000550     -0.137179
      2.28543      0.54158     24.00612        -0.003460     -0.003268     -0.104273
      0.33144      3.63834     25.06595         0.004425     -0.024471     -0.028651
      0.33056      0.52484     27.47289         0.002555      0.026413     -0.069239
      2.28450      0.70604     30.94637         0.000329      0.013267     -0.010457
      0.32911      0.58098     11.40698        -0.000672     -0.001816      0.020790
      2.27982      0.74464     14.93397        -0.000969     -0.016788      0.113791
      2.28126      3.88636     18.03972         0.000242     -0.018588      0.015153
      0.32842      0.58129     18.32777        -0.001612      0.001837      0.041687
      0.33337      6.07338     25.17050        -0.000755     -0.011355      0.015099
      2.28323      6.21383     28.69082        -0.000118     -0.022764      0.077071
      2.28471      2.97019     31.86020         0.001164      0.007583      0.000568
      0.33281      6.11147     32.09257        -0.001467     -0.010784      0.027043
      0.32950      5.04033     16.63186        -0.001991      0.029671     -0.071779
      0.33342      4.13910     30.45682        -0.003362      0.007165     -0.061390
 -----------------------------------------------------------------------------------
    total drift:                                0.033588      0.009699      0.075839
```

The slab's point 2, which is its lowest:

```
       N       E                     dE             d eps       ncg     rms          rms(c)
DAV:   1    -0.323724003901E+03   -0.32372E+03   -0.29436E+01  4328   0.187E+01    0.702E-01
DAV:   2    -0.323866644507E+03   -0.14264E+00   -0.11964E+00  4856   0.730E+00    0.249E-01
DAV:   3    -0.323871964833E+03   -0.53203E-02   -0.54171E-02  4880   0.197E+00    0.215E-01
DAV:   4    -0.323872216655E+03   -0.25182E-03   -0.52620E-03  4936   0.541E-01    0.182E-01
DAV:   5    -0.323871980248E+03    0.23641E-03   -0.16097E-03  4608   0.528E-01    0.632E-02
DAV:   6    -0.323872183678E+03   -0.20343E-03   -0.11014E-03  4944   0.324E-01    0.415E-02
DAV:   7    -0.323872249269E+03   -0.65591E-04   -0.49067E-04  4952   0.176E-01    0.322E-02
DAV:   8    -0.323872280705E+03   -0.31436E-04   -0.74762E-05  3824   0.805E-02    0.269E-02
DAV:   9    -0.323872412218E+03   -0.13151E-03   -0.11208E-04  3320   0.258E-01    0.905E-03
DAV:  10    -0.323872457919E+03   -0.45702E-04   -0.75858E-05  3904   0.592E-02    0.744E-03
DAV:  11    -0.323872471335E+03   -0.13416E-04   -0.98683E-06  2048   0.341E-02    0.684E-03
DAV:  12    -0.323872508884E+03   -0.37549E-04   -0.25014E-06  1864   0.404E-02    0.573E-03
DAV:  13    -0.323872689280E+03   -0.18040E-03   -0.14228E-05  2288   0.104E-01    0.388E-03
DAV:  14    -0.323872746873E+03   -0.57593E-04   -0.34341E-05  2896   0.378E-02    0.342E-03
DAV:  15    -0.323872758033E+03   -0.11159E-04   -0.41126E-06  1912   0.261E-02    0.307E-03
DAV:  16    -0.323872794262E+03   -0.36230E-04   -0.26218E-06  1952   0.387E-02    0.252E-03
DAV:  17    -0.323872896310E+03   -0.10205E-03   -0.22494E-05  2616   0.413E-02    0.300E-03
DAV:  18    -0.323872913028E+03   -0.16718E-04   -0.29734E-06  2112   0.367E-02    0.192E-03
DAV:  19    -0.323872927446E+03   -0.14418E-04   -0.27992E-06  2096   0.376E-02    0.173E-03
DAV:  20    -0.323872934604E+03   -0.71578E-05   -0.24272E-06  1920   0.376E-02
   1 F= -.32387293E+03 E0= -.32387293E+03  d E =-.119854E-20

  FREE ENERGIE OF THE ION-ELECTRON SYSTEM (eV)
  ---------------------------------------------------
  free  energy   TOTEN  =      -323.87293460 eV

  energy  without entropy=     -323.87293460  energy(sigma->0) =     -323.87293460

 dipolmoment           0.000000      0.000000     -0.148995 electrons x Angstroem

 POSITION                                       TOTAL-FORCE (eV/Angst)
 -----------------------------------------------------------------------------------
      2.28129      3.76793     10.23908        -0.001299      0.002481     -0.005635
      2.28363      2.87860     24.03019        -0.001055     -0.003413      0.084542
      0.32801      4.03393      7.06813        -0.001866     -0.005962     -0.005121
      2.28096      0.60751      8.09617        -0.001125     -0.000382     -0.003205
      0.32341      3.75499     13.44371         0.000619     -0.018266      0.002122
      0.33189      3.08461     20.91771        -0.001743      0.016244      0.066894
      2.28492      6.10923     21.84271        -0.001152      0.021436      0.077203
      0.32717      2.86304     27.23463         0.000543      0.003984     -0.007716
      2.27961      4.69864      8.12030         0.005363      0.001997      0.008750
      2.28375      1.43169     10.24008        -0.001581      0.004894      0.007889
      0.32932      4.52706     11.27458         0.002010     -0.000338      0.000568
      0.32772      1.42036     13.70470         0.003592      0.026355     -0.043502
      2.28040      1.59386     17.21791         0.001429     -0.005512     -0.059887
      2.28406      3.82777     21.93037         0.001389      0.000336     -0.118361
      2.28543      0.54158     24.00612        -0.003445     -0.002103     -0.094184
      0.33144      3.63834     25.06595         0.004381     -0.030134     -0.000239
      0.33114      0.53022     27.46378         0.001536      0.001548      0.021082
      2.28282      0.73554     30.95106         0.001960      0.009593      0.005653
      0.33081      0.57556     11.40762        -0.000013      0.000424     -0.002029
      2.27982      0.74464     14.93397        -0.000516     -0.017515      0.113556
      2.28126      3.88636     18.03972         0.000214     -0.017506      0.011608
      0.32842      0.58129     18.32777        -0.001596      0.001549      0.035963
      0.33337      6.07338     25.17050        -0.000783     -0.013362     -0.015274
      2.28356      6.22851     28.69820        -0.000504      0.003152      0.001297
      2.28368      3.00519     31.83978         0.000236     -0.001705     -0.010436
      0.33148      6.13050     32.08653        -0.001936     -0.002905      0.005063
      0.32950      5.04033     16.63186        -0.002047      0.027103     -0.075079
      0.33208      4.17112     30.43043        -0.002609     -0.001993     -0.001521
 -----------------------------------------------------------------------------------
    total drift:                                0.034756      0.000251      0.012224
```

For each point the relaxation's driver returned the following. Its force is the largest on a free atom, after the crystal's are taken off.

| Point | Energy (eV) | Work added back (eV) | Largest force (eV/Å) | Surface energy (J/m²) | Expected further fall (J/m²) | Electronic cycles |
| --- | --- | --- | --- | --- | --- | --- |
| 1 | −323.8693 | −0.0007 | 0.076 | 0.1145 | 0.0008 | 14 |
| 2 | −323.8729 | −0.0005 | 0.020 | 0.1134 | 0.0000 | 20 |

At the lowest point, γ = (E_slab + W − N e_crystal)/2A = (−323.8729 + (−0.0005) − 28 × (−11.57951))/(2 × 24.93) = 0.00708 eV/Å², or 0.113 J/m². PET-MAD gave 0.117. The largest force on a held atom is 0.12 eV/Å. The relaxation ends here, since the forces on free atoms are under 0.04 eV/Å.

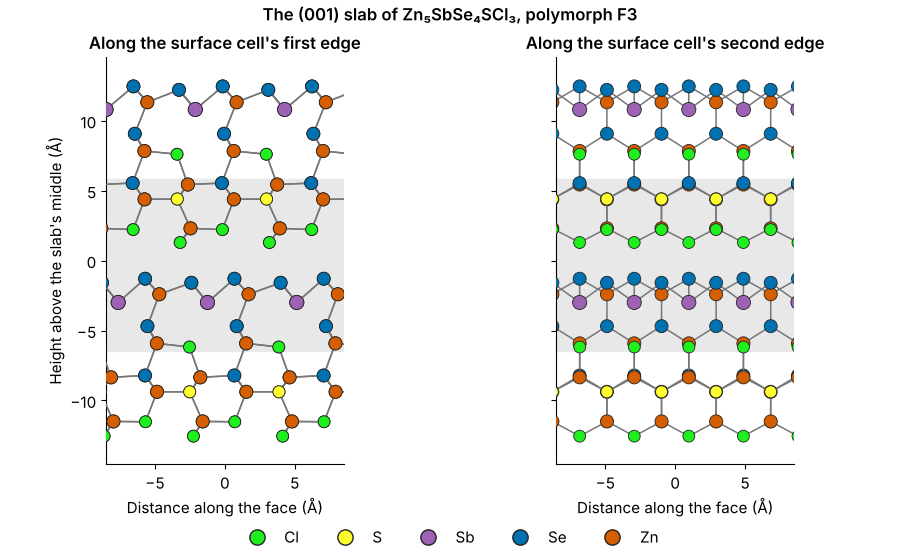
The (001) slab at its lowest point in DFT, seen edge on from two directions, with vacuum above and below. The grey band spans the atoms that were held where the crystal has them.

To test the thickness, the same cut is relaxed in PET-MAD with more repeats and a deeper skin of free atoms, in the cut's own symmetry. It returned:

| Atoms | Thickness (Å) | Energy (eV) | Crystal's energy per atom (eV) | γ (J/m²) |
| --- | --- | --- | --- | --- |
| 28 | 24.97 | −102.9383 | −3.689385 | 0.1171 |
| 42 | 38.74 | −154.5907 | −3.689385 | 0.1168 |
| 56 | 52.52 | −206.2423 | −3.689385 | 0.1167 |

To test the mesh, the first point is run again on 6×4×1, with the crystal on 6×4×2. The crystal's energy and then the slab's:

```
  FREE ENERGIE OF THE ION-ELECTRON SYSTEM (eV)
  ---------------------------------------------------
  free  energy   TOTEN  =      -162.12342887 eV

  energy  without entropy=     -162.12342887  energy(sigma->0) =     -162.12342887

  FREE ENERGIE OF THE ION-ELECTRON SYSTEM (eV)
  ---------------------------------------------------
  free  energy   TOTEN  =      -323.89076443 eV

  energy  without entropy=     -323.89076443  energy(sigma->0) =     -323.89076443
```

With −0.0006 eV of work added back, they give 0.1142 J/m² against 0.1145, a change of −0.0003.

Once relaxed it has Se outermost on top and Cl below. The atom that moved most is Cl 3, by 0.09 Å. The atoms are numbered in the order of VASP's output. In the table x and y lie in the face and z is the height above the slab's middle, all in Å. The move is from the atom's place in the crystal, and a positive outward move is away from the middle. Neighbours are counted out to the bonds' cutoffs.

| Atom | x | y | z | Move | Outward | Neighbours in the crystal, as cut and relaxed |
| --- | --- | --- | --- | --- | --- | --- |
| S 1 | 2.281 | 3.768 | −9.384 | 0.015 | +0.013 | 4, 4, 4 |
| S 2 | 2.284 | 2.879 | 4.407 | held |  | 4, 4, 4 |
| Cl 3 | 0.328 | 4.034 | −12.555 | 0.090 | +0.072 | 2, 2, 2 |
| Cl 4 | 2.281 | 0.608 | −11.527 | 0.033 | −0.031 | 2, 2, 2 |
| Cl 5 | 0.323 | 3.755 | −6.179 | held |  | 2, 2, 2 |
| Cl 6 | 0.332 | 3.085 | 1.295 | held |  | 2, 2, 2 |
| Cl 7 | 2.285 | 6.109 | 2.220 | held |  | 2, 2, 2 |
| Cl 8 | 0.327 | 2.863 | 7.612 | 0.014 | +0.013 | 2, 2, 2 |
| Zn 9 | 2.280 | 4.699 | −11.502 | 0.041 | +0.032 | 4, 4, 4 |
| Zn 10 | 2.284 | 1.432 | −9.383 | 0.013 | −0.012 | 4, 4, 4 |
| Zn 11 | 0.329 | 4.527 | −8.348 | 0.015 | +0.014 | 4, 4, 4 |
| Zn 12 | 0.328 | 1.420 | −5.918 | held |  | 4, 4, 4 |
| Zn 13 | 2.280 | 1.594 | −2.405 | held |  | 4, 4, 4 |
| Zn 14 | 2.284 | 3.828 | 2.308 | held |  | 4, 4, 4 |
| Zn 15 | 2.285 | 0.542 | 4.383 | held |  | 4, 4, 4 |
| Zn 16 | 0.331 | 3.638 | 5.443 | held |  | 4, 4, 4 |
| Zn 17 | 0.331 | 0.530 | 7.841 | 0.019 | −0.019 | 4, 4, 4 |
| Zn 18 | 2.283 | 0.736 | 11.328 | 0.058 | −0.045 | 4, 4, 4 |
| Se 19 | 0.331 | 0.576 | −8.215 | 0.016 | −0.015 | 4, 4, 4 |
| Se 20 | 2.280 | 0.745 | −4.689 | held |  | 3, 3, 3 |
| Se 21 | 2.281 | 3.886 | −1.583 | held |  | 3, 3, 3 |
| Se 22 | 0.328 | 0.581 | −1.295 | held |  | 3, 3, 3 |
| Se 23 | 0.333 | 6.073 | 5.548 | held |  | 4, 4, 4 |
| Se 24 | 2.284 | 6.229 | 9.075 | 0.015 | −0.013 | 3, 3, 3 |
| Se 25 | 2.284 | 3.005 | 12.217 | 0.026 | +0.022 | 3, 3, 3 |
| Se 26 | 0.331 | 6.130 | 12.464 | 0.061 | −0.019 | 3, 3, 3 |
| Sb 27 | 0.330 | 5.040 | −2.991 | held |  | 3, 3, 3 |
| Sb 28 | 0.332 | 4.171 | 10.808 | 0.033 | +0.021 | 3, 3, 3 |

These are the cut slab's bonds that have an atom within 2 Å of the outermost ones, with the same pairs of atoms after relaxing.

| Bond | Count | Mean and range as cut (Å) | Relaxed (Å) |
| --- | --- | --- | --- |
| Sb–Se | 3 | 2.635 (2.57 to 2.67) | 2.639 (2.57 to 2.68) |
| Zn–Cl | 4 | 2.310 (2.28 to 2.32) | 2.306 (2.30 to 2.32) |
| Zn–S | 1 | 2.304 (2.30) | 2.314 (2.31) |
| Zn–Se | 4 | 2.450 (2.44 to 2.46) | 2.448 (2.42 to 2.47) |

The surface stress f is the face's pull on the crystal along it. VASP printed these stresses for the slab's lowest point and then for the crystal, where a negative one is tension. x and y are those of the coordinates above, in which the surface cell's edges are (3.904, 0.000) and (0.001, 6.386) Å.

```
  Direction    XX          YY          ZZ          XY          YZ          ZX
  in kB      -0.78827    -0.08590    -0.17478    -0.01349    -0.15402     0.02430

  Direction    XX          YY          ZZ          XY          YZ          ZX
  in kB       0.09797    -0.01745    -0.18634    -0.01467    -0.13681     0.00310
```

With the slab's cell of 978.6 Å³, and the 687.1 Å³ that its atoms fill in the crystal, f = −0.01 (σ_slab V_slab − σ_crystal V_crystal)/2A in N/m. So f_xx = −0.01 × (−0.788 × 978.6 − (0.098) × 687.1)/(2 × 24.93) = 0.17 N/m, and likewise f_yy = 0.01 and f_xy = 0.00. Its principal values are 0.01 and 0.17 N/m. A positive value means that the face would shrink, and each is the mean of the slab's two sides.

At point 1, one step from the lowest, the slab's stress was:

```
  Direction    XX          YY          ZZ          XY          YZ          ZX
  in kB       3.71677     4.36133     4.35965    -0.00570    -0.36157     0.01291
```

That step changes a principal value by at most 0.88 N/m.

At the starting geometry the slab's stress and the crystal's on the finer mesh were:

```
  Direction    XX          YY          ZZ          XY          YZ          ZX
  in kB       4.01395     5.04924     5.06983    -0.00594    -0.39875     0.01304

  Direction    XX          YY          ZZ          XY          YZ          ZX
  in kB      -0.35956     0.08972    -0.06146    -0.01468    -0.19302     0.00304
```

There f_xx, f_yy and f_xy are −0.72, −0.86 and 0.00 N/m on the usual mesh, and −0.84, −0.98 and 0.00 on the finer. The largest change of a principal value is 0.12 N/m.

The error bar of this face's principal stresses, in N/m, is 0.884 for the last step and 0.121 for the mesh, which combine as √(0.884² + 0.121²) = 0.892. It leaves out the thickness and the held atoms.

By Tersoff and Hamann's rule, an STM's current follows the density of the states between the Fermi level and the bias, at the tip. The tip is set to follow the density that those states have on average 2.5 Å above the outermost atom, or 8 times their largest near 5 Å if that is more. From VASP's partial densities the program returned:

| States | Window on the slab's zero (eV) | Levels in it | Density followed (e/Å³) | Lowest and highest tip (Å) | Corrugation (Å) |
| --- | --- | --- | --- | --- | --- |
| filled | −0.67 to −0.16 | 10 | 3.33e−07 | 0.06 and 2.40 | at least 2.34 |
| empty | 1.19 to 1.70 | 2 | 4.64e−05 | −0.22 and 2.80 | 3.02 |

The tip is kept between −2.0 and 5 Å. An image that rests on few levels depends on the k-mesh. A crystal with a gap would have to be doped, or be a thin film on a conductor, to be imaged.

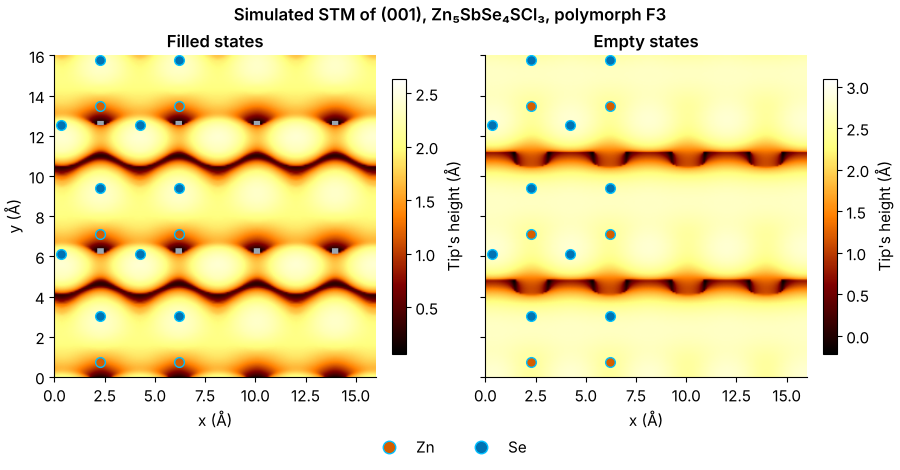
The (001) slab's upper side in a simulated constant-current STM, from its filled and empty states within 0.5 eV of the gap. Heights are from the outermost atom, and the atoms within 1.2 Å of that are marked in the left half. In the grey areas the tip came within 1.5 Å of an atom, or within 0.15 Å of its lowest allowed height, before it reached that current, and gaps of under about 1 Å between such areas are grey too.

#### The (101) face

The slab has 42 atoms in 3 repeats of the crystal, and as cut is 16.8 Å thick between its outermost atoms, with 14.3 Å of vacuum. Its surface cell is 3.904 by 15.584 Å at 90.0°, with an area of 60.84 Å², and its k-mesh is 5×1×1. The cut breaks 2 Zn–Se bonds and 1 Zn–S bond in each surface cell. Its two sides differ, so a dipole correction is applied, and the energy is the mean of the two. The 16 atoms nearest the middle are held.

The crystal itself is calculated first, in a cell with the same surface vectors and a 5×1×3 mesh, so that errors of the mesh cancel. VASP printed:

```
  FREE ENERGIE OF THE ION-ELECTRON SYSTEM (eV)
  ---------------------------------------------------
  free  energy   TOTEN  =      -162.11498590 eV

  energy  without entropy=     -162.11498590  energy(sigma->0) =     -162.11498590

 POSITION                                       TOTAL-FORCE (eV/Angst)
 -----------------------------------------------------------------------------------
      2.27364     16.25322      3.05056        -0.001219      0.001933     -0.001507
      0.32487      3.51767      1.77834        -0.001794      0.002378      0.000302
      0.31693     13.42295      4.52499         0.000541     -0.002130     -0.000309
      2.27789      4.11317      4.88468        -0.001203     -0.005401      0.000559
      2.27704      2.96962      2.90856         0.002109     -0.000705      0.007921
      0.32124     12.10131      2.58286         0.001095      0.011094      0.003867
      2.27392      9.07630      4.37787         0.001949      0.000244      0.001346
      0.32145     15.69248      4.20625         0.002643     -0.000947     -0.003158
      2.27544     15.18248      0.97312         0.000324     -0.000408     -0.003777
      2.27334     10.69876      2.55984        -0.000852     -0.005499      0.003464
      0.32194      7.62191      4.00124        -0.001584     -0.011213      0.002993
      0.32284     13.75371      0.76164        -0.000276      0.001274     -0.000329
      2.27424      6.43677      1.14239         0.000336      0.000633     -0.008446
      0.32248      8.22070      1.50478        -0.002071      0.008749     -0.002926
 -----------------------------------------------------------------------------------
    total drift:                                0.015485     -0.007013      0.004918
```

Its 14 atoms have −162.1150 eV, or −11.57964 eV each, and its largest force is 0.012 eV/Å. Those leftover forces are taken off the slab's, and the work that they do is added back to its energy, so that only the face moves the atoms.

The slab's point 1:

```
       N       E                     dE             d eps       ncg     rms          rms(c)
DAV:   1    -0.483367867621E+03   -0.48337E+03   -0.10615E+01  2688   0.301E+01    0.409E+00
DAV:   2    -0.482928890831E+03    0.43898E+00   -0.45163E+00  2368   0.221E+01    0.267E+00
DAV:   3    -0.482941530640E+03   -0.12640E-01   -0.76915E-01  2640   0.767E+00    0.232E+00
DAV:   4    -0.482913311921E+03    0.28219E-01   -0.15696E-01  2720   0.353E+00    0.160E+00
DAV:   5    -0.482898943346E+03    0.14369E-01   -0.10260E-01  2480   0.330E+00    0.467E-01
DAV:   6    -0.482902550525E+03   -0.36072E-02   -0.61219E-02  2680   0.176E+00    0.314E-01
DAV:   7    -0.482901534717E+03    0.10158E-02   -0.86222E-03  2656   0.833E-01    0.216E-01
DAV:   8    -0.482900827726E+03    0.70699E-03   -0.21174E-03  2432   0.764E-01    0.156E-01
DAV:   9    -0.482900431940E+03    0.39579E-03   -0.24463E-03  2792   0.417E-01    0.854E-02
DAV:  10    -0.482900320395E+03    0.11154E-03   -0.63312E-04  2296   0.359E-01    0.392E-02
DAV:  11    -0.482900324675E+03   -0.42794E-05   -0.35791E-04  2360   0.214E-01    0.268E-02
DAV:  12    -0.482900329166E+03   -0.44913E-05   -0.22745E-04  2296   0.165E-01    0.197E-02
DAV:  13    -0.482900376671E+03   -0.47505E-04   -0.16418E-04  2056   0.129E-01    0.153E-02
DAV:  14    -0.482900467135E+03   -0.90463E-04   -0.86792E-05  1840   0.758E-02    0.150E-02
DAV:  15    -0.482900497617E+03   -0.30483E-04   -0.33230E-05  1440   0.623E-02    0.108E-02
DAV:  16    -0.482900588003E+03   -0.90385E-04   -0.29017E-05  1272   0.925E-02    0.619E-03
DAV:  17    -0.482900703311E+03   -0.11531E-03   -0.52077E-05  1488   0.843E-02    0.712E-03
DAV:  18    -0.482900722989E+03   -0.19678E-04   -0.31143E-05  1392   0.616E-02    0.433E-03
DAV:  19    -0.482900749863E+03   -0.26874E-04   -0.86524E-06  1176   0.386E-02    0.324E-03
DAV:  20    -0.482900836069E+03   -0.86206E-04   -0.30730E-05  1336   0.407E-02    0.420E-03
DAV:  21    -0.482900847120E+03   -0.11051E-04   -0.66877E-06  1176   0.349E-02
   1 F= -.48290085E+03 E0= -.48290017E+03  d E =-.134984E-02

  FREE ENERGIE OF THE ION-ELECTRON SYSTEM (eV)
  ---------------------------------------------------
  free  energy   TOTEN  =      -482.90084712 eV

  energy  without entropy=     -482.89949729  energy(sigma->0) =     -482.90017220

 dipolmoment           0.000000      0.000000     -0.722310 electrons x Angstroem

 POSITION                                       TOTAL-FORCE (eV/Angst)
 -----------------------------------------------------------------------------------
      2.28514      0.71496      8.99618        -0.009334      0.007562      0.055102
      2.27715      3.65378     14.69449        -0.000718      0.149015      0.563383
      2.28161      6.54284     20.37204         0.005375      0.054140      0.077590
      0.33115      3.76087      7.94943        -0.002793     -0.038856      0.064741
      0.32951     13.61130     10.78832        -0.000353      0.162727      0.110757
      2.28146      4.16013     10.98505        -0.001172     -0.040159      0.079786
      0.32541      6.50183     13.42226        -0.001444      0.032242      0.125297
      0.32044      0.82351     16.16891        -0.000035     -0.117395      0.384178
      2.27843      7.09733     16.52860        -0.001024      0.009526      0.334103
      0.32993      9.37422     18.87817        -0.004485     -0.030460      0.068950
      0.32302      3.66859     21.89811         0.000778      0.044424      0.001558
      2.28521     10.02651     21.94143         0.000665      0.008332      0.060407
      0.32594     11.92891      9.37215         0.015460     -0.158694     -0.114770
      2.28303      2.96952      8.95056         0.001143      0.067372     -0.068618
      0.33257      0.36798     10.10382         0.010350     -0.035048     -0.068139
      2.27778      8.94342     10.29822         0.000338      0.021963     -0.209891
      2.27895      2.58304     12.61705         0.007251     -0.056151     -0.254219
      0.32179     15.08547     14.22678         0.002281      0.102362     -0.352094
      2.27758      5.95378     14.55249         0.002674     -0.131299     -0.347946
      0.32496      3.09304     15.85017         0.004101      0.043737     -0.442346
      2.27446     12.06046     16.02179         0.000291     -0.028953     -0.576284
      2.27949      5.56720     18.26336         0.001161     -0.070646     -0.322929
      0.32520      2.57329     19.88148         0.005610      0.018534     -0.041522
      2.28139      8.81171     19.98058         0.001989     -0.009044     -0.099096
      0.33080      5.96313     21.57690        -0.001718     -0.037070     -0.058464
      2.27293     15.10305     21.26853         0.014652      0.037197      0.028436
      2.29207      8.12904     23.17992         0.007348     -0.017160     -0.042805
      2.27961      6.44412      6.61918        -0.006496      0.065840      0.112658
      2.27931     10.84153      8.67544        -0.011963     -0.040310      0.072600
      0.32562      7.54418      9.84419         0.000355     -0.051384      0.176007
      0.32760      1.17147     12.46397        -0.005326      0.003036      0.076629
      2.27478      9.42094     12.78632         0.002357     -0.068646     -0.190669
      2.27388     13.68292     14.20377         0.000259     -0.188134      0.319146
      0.32249     10.60607     15.64516        -0.001122     -0.003993      0.364047
      0.32689      4.13843     18.05188         0.001481      0.234887      0.068069
      2.27532     12.40510     18.43263        -0.003012      0.109024      0.311768
      2.27826      1.16894     19.61202        -0.007028     -0.036872      0.074631
      0.32249     13.71669     21.38627        -0.010752      0.018116      0.144440
      0.34081      6.96501     23.78258        -0.018993      0.077045      0.119698
      0.32643      8.04788      7.27116         0.004301      0.058210     -0.147863
      0.32302     11.20486     13.14871        -0.003766     -0.049624     -0.292792
      0.32235     14.19442     18.74785         0.001317     -0.115389     -0.163533
 -----------------------------------------------------------------------------------
    total drift:                                0.051021      0.012814     -0.014773
```

The slab's point 2, which is its lowest:

```
       N       E                     dE             d eps       ncg     rms          rms(c)
DAV:   1    -0.482038157717E+03   -0.48204E+03   -0.14204E+02  2352   0.324E+01    0.238E+00
DAV:   2    -0.482855304801E+03   -0.81715E+00   -0.67043E+00  2768   0.144E+01    0.572E-01
DAV:   3    -0.482920943340E+03   -0.65639E-01   -0.64505E-01  2832   0.621E+00    0.545E-01
DAV:   4    -0.482928633825E+03   -0.76905E-02   -0.97493E-02  2832   0.217E+00    0.489E-01
DAV:   5    -0.482926505020E+03    0.21288E-02   -0.16975E-02  2768   0.114E+00    0.295E-01
DAV:   6    -0.482926770027E+03   -0.26501E-03   -0.19486E-02  2720   0.874E-01    0.156E-01
DAV:   7    -0.482926967436E+03   -0.19741E-03   -0.66280E-03  2696   0.441E-01    0.112E-01
DAV:   8    -0.482927091957E+03   -0.12452E-03   -0.61609E-04  2624   0.187E-01    0.112E-01
DAV:   9    -0.482927033479E+03    0.58478E-04   -0.67508E-05  1736   0.919E-02    0.100E-01
DAV:  10    -0.482926928594E+03    0.10489E-03   -0.23883E-03  2696   0.377E-01    0.140E-01
DAV:  11    -0.482926952283E+03   -0.23689E-04   -0.75392E-04  2704   0.191E-01    0.124E-01
DAV:  12    -0.482926928653E+03    0.23630E-04   -0.90829E-05  2000   0.587E-02    0.106E-01
DAV:  13    -0.482926915761E+03    0.12892E-04   -0.98621E-06  1104   0.487E-02    0.841E-02
DAV:  14    -0.482926872965E+03    0.42796E-04   -0.59936E-04  2264   0.189E-01    0.576E-02
DAV:  15    -0.482926887151E+03   -0.14186E-04   -0.24916E-04  2440   0.101E-01    0.452E-02
DAV:  16    -0.482926886592E+03    0.55929E-06   -0.11438E-05  1136   0.312E-02
   1 F= -.48292689E+03 E0= -.48292683E+03  d E =-.122581E-03

  FREE ENERGIE OF THE ION-ELECTRON SYSTEM (eV)
  ---------------------------------------------------
  free  energy   TOTEN  =      -482.92688659 eV

  energy  without entropy=     -482.92676401  energy(sigma->0) =     -482.92682530

 dipolmoment           0.000000      0.000000     -0.688881 electrons x Angstroem

 POSITION                                       TOTAL-FORCE (eV/Angst)
 -----------------------------------------------------------------------------------
      2.28338      0.75883      9.01255        -0.001236      0.004770     -0.000504
      2.27715      3.65378     14.69449        -0.001301      0.163423      0.603945
      2.27763      6.56528     20.38216        -0.002167      0.002053     -0.007330
      0.32868      3.80102      7.98574        -0.002367     -0.000428      0.003978
      0.32806     13.64600     10.80239        -0.000814      0.010946      0.004067
      2.28012      4.18205     11.01993        -0.001404     -0.005506      0.004439
      0.32541      6.50183     13.42226        -0.001783      0.033495      0.133945
      0.32044      0.82351     16.16891        -0.000209     -0.125325      0.414259
      2.27843      7.09733     16.52860        -0.001301      0.014963      0.342250
      0.32503      9.38466     18.87784        -0.002705      0.001741     -0.001020
      0.32339      3.70761     21.90050        -0.000181     -0.004355      0.000878
      2.27866     10.05272     21.93098        -0.001575      0.000745     -0.003905
      0.33158     11.93784      9.39169        -0.000075      0.005822     -0.005542
      2.28031      3.01525      8.96844         0.001672      0.004701     -0.010083
      0.33176      0.38461     10.10171         0.000609      0.007113      0.001280
      2.27913      8.95872     10.27075         0.004982      0.003454      0.005367
      2.27895      2.58304     12.61705         0.002278     -0.075646     -0.190196
      0.32179     15.08547     14.22678         0.001788      0.095437     -0.329340
      2.27758      5.95378     14.55249         0.002370     -0.145381     -0.354685
      0.32496      3.09304     15.85017         0.003594      0.045171     -0.458205
      2.27446     12.06046     16.02179         0.000127     -0.029096     -0.610327
      2.27949      5.56720     18.26336        -0.000504     -0.038439     -0.235604
      0.32576      2.58612     19.88877         0.002164      0.025202      0.001956
      2.27681      8.82557     19.96488         0.004055      0.004701      0.026137
      0.32532      5.99558     21.59446         0.001895     -0.005311      0.000886
      2.27647     15.11096     21.31843         0.003427      0.000512      0.009836
      2.27856      8.15913     23.16821         0.004643     -0.000696      0.004872
      2.27983      6.47108      6.69726         0.002264      0.022666     -0.003730
      2.28311     10.86358      8.69050        -0.000566     -0.005334     -0.004269
      0.32737      7.56258      9.86883        -0.002543     -0.004568     -0.005944
      0.32679      1.17671     12.47702        -0.000392      0.000214      0.002489
      2.27478      9.42094     12.78632         0.003111     -0.027498     -0.224780
      2.27388     13.68292     14.20377        -0.000256     -0.191295      0.329906
      0.32249     10.60607     15.64516        -0.001273      0.009516      0.381091
      0.32689      4.13843     18.05188        -0.000187      0.247725      0.087678
      2.27532     12.40510     18.43263         0.001085      0.024257      0.339345
      2.27805      1.17458     19.67008        -0.002064     -0.006573     -0.003978
      0.32421     13.72642     21.42350        -0.002181     -0.007617      0.002969
      0.32642      7.01718     23.80769        -0.001320      0.004632      0.003165
      0.32827      8.09068      7.28353        -0.005122     -0.023212      0.016393
      0.32302     11.20486     13.14871        -0.004441     -0.085126     -0.299901
      0.32370     14.18173     18.75512        -0.002098      0.048148      0.028213
 -----------------------------------------------------------------------------------
    total drift:                                0.059985      0.008947     -0.022867
```

For each point the relaxation's driver returned the following. Its force is the largest on a free atom, after the crystal's are taken off.

| Point | Energy (eV) | Work added back (eV) | Largest force (eV/Å) | Surface energy (J/m²) | Expected further fall (J/m²) | Electronic cycles |
| --- | --- | --- | --- | --- | --- | --- |
| 1 | −482.9002 | 0.0000 | 0.212 | 0.4536 | 0.0034 | 21 |
| 2 | −482.9268 | 0.0000 | 0.050 | 0.4501 | 0.0001 | 16 |

At the lowest point, γ = (E_slab + W − N e_crystal)/2A = (−482.9268 + (0.0000) − 42 × (−11.57964))/(2 × 60.84) = 0.02809 eV/Å², or 0.450 J/m². PET-MAD gave 0.442. The largest force on a held atom is 0.63 eV/Å. The relaxation ends here, since a further step is expected to gain under 0.004 J/m².

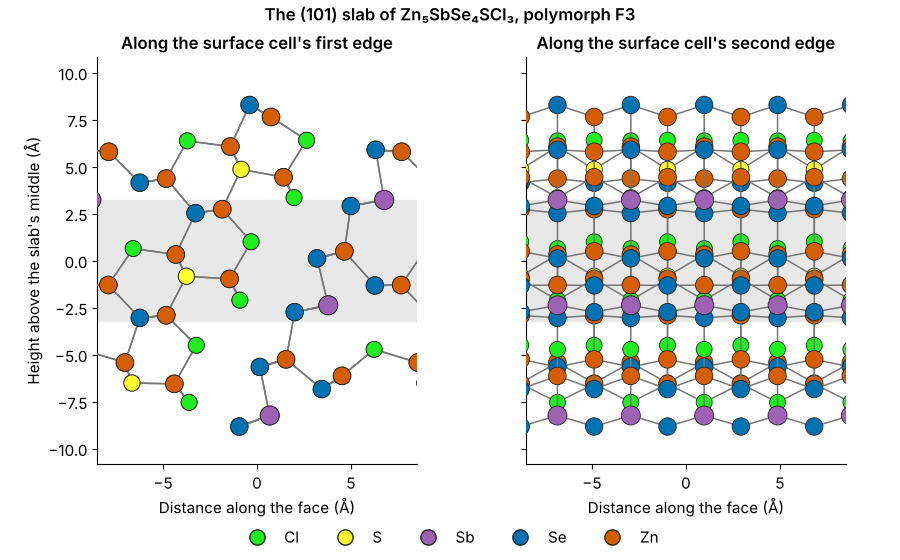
The (101) slab at its lowest point in DFT, seen edge on from two directions, with vacuum above and below. The grey band spans the atoms that were held where the crystal has them.

The crystal has a gap of 1.91 eV, but this slab has only 0.12 eV, from −0.649 to −0.529 eV. The vacuum levels of its two sides differ by 2.05 eV, so it is polar, and charge can cross it by an amount that depends on the thickness. PET-MAD has no long-range field and can't test that, so this γ is rough and has no error bar.

Once relaxed it has Se outermost on top and Se and Sb below. The atom that moved most is Zn 27, by 0.84 Å. The atoms are numbered in the order of VASP's output. In the table x and y lie in the face and z is the height above the slab's middle, all in Å. The move is from the atom's place in the crystal, and a positive outward move is away from the middle. Neighbours are counted out to the bonds' cutoffs.

| Atom | x | y | z | Move | Outward | Neighbours in the crystal, as cut and relaxed |
| --- | --- | --- | --- | --- | --- | --- |
| S 1 | 2.283 | 0.759 | −6.512 | 0.096 | +0.036 | 4, 3, 3 |
| S 2 | 2.277 | 3.654 | −0.830 | held |  | 4, 4, 4 |
| S 3 | 2.278 | 6.565 | 4.857 | 0.084 | +0.041 | 4, 4, 4 |
| Cl 4 | 0.329 | 3.801 | −7.539 | 0.353 | −0.210 | 2, 2, 2 |
| Cl 5 | 0.328 | 13.646 | −4.722 | 0.358 | −0.280 | 2, 2, 2 |
| Cl 6 | 2.280 | 4.182 | −4.505 | 0.154 | −0.138 | 2, 2, 2 |
| Cl 7 | 0.325 | 6.502 | −2.103 | held |  | 2, 2, 2 |
| Cl 8 | 0.320 | 0.824 | 0.644 | held |  | 2, 2, 2 |
| Cl 9 | 2.278 | 7.097 | 1.004 | held |  | 2, 2, 2 |
| Cl 10 | 0.325 | 9.385 | 3.353 | 0.216 | −0.191 | 2, 2, 2 |
| Cl 11 | 0.323 | 3.708 | 6.376 | 0.131 | +0.085 | 2, 2, 2 |
| Cl 12 | 2.279 | 10.053 | 6.406 | 0.246 | −0.244 | 2, 2, 2 |
| Zn 13 | 0.332 | 11.938 | −6.133 | 0.828 | −0.811 | 4, 3, 3 |
| Zn 14 | 2.280 | 3.015 | −6.556 | 0.077 | −0.062 | 4, 4, 4 |
| Zn 15 | 0.332 | 0.385 | −5.423 | 0.294 | +0.102 | 4, 4, 4 |
| Zn 16 | 2.279 | 8.959 | −5.254 | 0.158 | +0.105 | 4, 4, 4 |
| Zn 17 | 2.279 | 2.583 | −2.908 | held |  | 4, 4, 4 |
| Zn 18 | 0.322 | 15.085 | −1.298 | held |  | 4, 4, 4 |
| Zn 19 | 2.278 | 5.954 | −0.972 | held |  | 4, 4, 4 |
| Zn 20 | 0.325 | 3.093 | 0.325 | held |  | 4, 4, 4 |
| Zn 21 | 2.274 | 12.060 | 0.497 | held |  | 4, 4, 4 |
| Zn 22 | 2.279 | 5.567 | 2.739 | held |  | 4, 4, 4 |
| Zn 23 | 0.326 | 2.586 | 4.364 | 0.101 | +0.016 | 4, 4, 4 |
| Zn 24 | 2.277 | 8.826 | 4.440 | 0.260 | −0.234 | 4, 4, 4 |
| Zn 25 | 0.325 | 5.996 | 6.070 | 0.128 | +0.098 | 4, 4, 4 |
| Zn 26 | 2.276 | 15.111 | 5.794 | 0.356 | −0.350 | 4, 3, 3 |
| Zn 27 | 2.279 | 8.159 | 7.643 | 0.839 | −0.741 | 4, 3, 3 |
| Se 28 | 2.280 | 6.471 | −8.828 | 0.444 | +0.443 | 3, 2, 2 |
| Se 29 | 2.283 | 10.864 | −6.834 | 0.212 | −0.133 | 3, 3, 3 |
| Se 30 | 0.327 | 7.563 | −5.656 | 0.143 | +0.130 | 3, 3, 3 |
| Se 31 | 0.327 | 1.177 | −3.048 | 0.075 | −0.071 | 4, 4, 4 |
| Se 32 | 2.275 | 9.421 | −2.739 | held |  | 3, 3, 3 |
| Se 33 | 2.274 | 13.683 | −1.321 | held |  | 3, 3, 3 |
| Se 34 | 0.322 | 10.606 | 0.120 | held |  | 3, 3, 3 |
| Se 35 | 0.327 | 4.138 | 2.527 | held |  | 4, 4, 4 |
| Se 36 | 2.275 | 12.405 | 2.908 | held |  | 3, 3, 3 |
| Se 37 | 2.278 | 1.175 | 4.145 | 0.202 | −0.180 | 3, 3, 3 |
| Se 38 | 0.324 | 13.726 | 5.899 | 0.190 | +0.132 | 3, 3, 3 |
| Se 39 | 0.326 | 7.017 | 8.283 | 0.152 | +0.109 | 4, 3, 3 |
| Sb 40 | 0.328 | 8.091 | −8.241 | 0.255 | +0.219 | 3, 3, 3 |
| Sb 41 | 0.323 | 11.205 | −2.376 | held |  | 3, 3, 3 |
| Sb 42 | 0.324 | 14.182 | 3.230 | 0.041 | −0.040 | 3, 3, 3 |

These are the cut slab's bonds that have an atom within 2 Å of the outermost ones, with the same pairs of atoms after relaxing.

| Bond | Count | Mean and range as cut (Å) | Relaxed (Å) |
| --- | --- | --- | --- |
| Sb–Se | 3 | 2.635 (2.57 to 2.67) | 2.615 (2.60 to 2.64) |
| Zn–Cl | 6 | 2.313 (2.28 to 2.35) | 2.306 (2.26 to 2.32) |
| Zn–Se | 6 | 2.423 (2.40 to 2.44) | 2.381 (2.34 to 2.48) |

No surface stress is taken from this slab, since a held atom is under more than 0.5 eV/Å or has lost a neighbour.

#### The (011) face

The slab has 56 atoms in 4 repeats of the crystal, and as cut is 14.7 Å thick between its outermost atoms, with 14.3 Å of vacuum. Its surface cell is 6.386 by 14.347 Å at 93.6°, with an area of 91.45 Å², and its k-mesh is 3×2×1. The cut breaks 1 Zn–Cl bond, 1 Zn–S bond, 1 Sb–Se bond and 3 Zn–Se bonds in each surface cell. For speed the projectors are applied in real space, here and in the crystal's run. Its two sides differ, so a dipole correction is applied, and the energy is the mean of the two. The 18 atoms nearest the middle are held.

The crystal itself is calculated first, in a cell with the same surface vectors and a 3×2×5 mesh, so that errors of the mesh cancel. VASP printed:

```
  FREE ENERGIE OF THE ION-ELECTRON SYSTEM (eV)
  ---------------------------------------------------
  free  energy   TOTEN  =      -162.12176088 eV

  energy  without entropy=     -162.12176088  energy(sigma->0) =     -162.12176088

 POSITION                                       TOTAL-FORCE (eV/Angst)
 -----------------------------------------------------------------------------------
      4.66977     -0.03792      3.08014        -0.003579     -0.002885     -0.000411
      3.97995     11.81822      0.35433        -0.001495      0.001605      0.000954
      4.65067      3.56565      2.06675        -0.003289     -0.001745      0.003800
      0.61834     12.17629      2.48522        -0.007201      0.003949      0.001393
      4.72329     12.26081      2.50847         0.002392     -0.011542      0.004251
      2.31604      3.81554      2.14219         0.006692      0.002704      0.002264
      2.48938      7.72752      1.22141         0.002143     -0.006066      0.000940
      5.42934      1.49048      1.48387        -0.008133      0.010934      0.007247
      2.33274     -0.06163      3.07550        -0.005329     -0.001921     -0.009316
      1.64016      5.53009      0.59875        -0.001047      0.003193     -0.016589
      1.47697      8.26356      3.40229         0.007262      0.016835     -0.014763
      1.47798      1.59060      1.51401         0.009010     -0.019403      0.010120
      4.78188      8.51807      1.44592         0.003409      0.009671      0.011596
     -0.45039      6.63159      2.94098        -0.000835     -0.005329     -0.001484
 -----------------------------------------------------------------------------------
    total drift:                                0.040081      0.007451     -0.008069
```

Its 14 atoms have −162.1218 eV, or −11.58013 eV each, and its largest force is 0.024 eV/Å. Those leftover forces are taken off the slab's, and the work that they do is added back to its energy, so that only the face moves the atoms.

The slab's point 1:

```
       N       E                     dE             d eps       ncg     rms          rms(c)
DAV:   1    -0.643106354713E+03   -0.64311E+03   -0.11571E+01  4656   0.306E+01    0.398E+00
DAV:   2    -0.642950943629E+03    0.15541E+00   -0.15880E+00  4000   0.157E+01    0.304E+00
DAV:   3    -0.642899930673E+03    0.51013E-01   -0.10108E+00  3904   0.137E+01    0.169E+00
DAV:   4    -0.642938663346E+03   -0.38733E-01   -0.40185E-01  5040   0.383E+00    0.126E+00
DAV:   5    -0.642922784399E+03    0.15879E-01   -0.11596E-01  3248   0.734E+00    0.630E-01
DAV:   6    -0.642922279319E+03    0.50508E-03   -0.10314E-01  4400   0.280E+00    0.285E-01
DAV:   7    -0.642924815983E+03   -0.25367E-02   -0.31586E-02  4896   0.118E+00    0.258E-01
DAV:   8    -0.642924560135E+03    0.25585E-03   -0.29711E-03  4640   0.428E-01    0.251E-01
DAV:   9    -0.642923484650E+03    0.10755E-02   -0.65855E-04  3792   0.391E-01    0.180E-01
DAV:  10    -0.642922847268E+03    0.63738E-03   -0.69368E-03  4624   0.740E-01    0.141E-01
DAV:  11    -0.642922997532E+03   -0.15026E-03   -0.29774E-03  4736   0.365E-01    0.140E-01
DAV:  12    -0.642922874361E+03    0.12317E-03   -0.29538E-04  3864   0.113E-01    0.136E-01
DAV:  13    -0.642922647314E+03    0.22705E-03   -0.56481E-04  3360   0.542E-01    0.388E-02
DAV:  14    -0.642922862945E+03   -0.21563E-03   -0.18571E-03  4304   0.281E-01    0.586E-02
DAV:  15    -0.642922810621E+03    0.52325E-04   -0.42838E-04  3864   0.243E-01    0.457E-02
DAV:  16    -0.642922851445E+03   -0.40824E-04   -0.11772E-04  2776   0.160E-01    0.462E-02
DAV:  17    -0.642922852989E+03   -0.15438E-05   -0.14922E-04  3048   0.283E-01
   1 F= -.64292285E+03 E0= -.64292285E+03  d E =-.619630E-17

  FREE ENERGIE OF THE ION-ELECTRON SYSTEM (eV)
  ---------------------------------------------------
  free  energy   TOTEN  =      -642.92285299 eV

  energy  without entropy=     -642.92285299  energy(sigma->0) =     -642.92285299

 dipolmoment           0.000000      0.000000      0.698379 electrons x Angstroem

 POSITION                                       TOTAL-FORCE (eV/Angst)
 -----------------------------------------------------------------------------------
      3.72205     14.28399      7.65192         0.035143     -0.039619     -0.012327
      3.73044     13.25893     11.46940         0.003539     -0.011829     -0.035050
      3.77478     12.15420     15.24815         0.024702      0.092380     -0.388846
      3.83216     11.11788     18.95394        -0.023393     -0.028805     -0.028200
      0.49788     12.22535      7.00209        -0.022618     -0.028949      0.001748
      3.96991     10.58681      8.86784         0.018763      0.010123     -0.045127
      4.50418      2.56851     10.26554        -0.033646      0.032002     -0.015382
      0.58109     11.20791     10.77794        -0.009575     -0.011365     -0.040020
      3.98062      9.69110     12.52234        -0.051102     -0.104746     -0.084743
      4.65133      1.43853     14.23477         0.060384     -0.089509     -0.126856
      0.61901     10.04918     14.65324         0.009235      0.057788     -0.123649
      3.98095      8.62754     16.27896         0.063000      0.254995     -0.393201
      4.63722      0.36733     18.00684         0.021694     -0.055326     -0.030717
      0.65846      9.02494     18.30978         0.008173      0.000106     -0.037618
      3.94687      7.53863     19.89178        -0.019670     -0.011177      0.029483
      3.89076     13.68277     21.86899         0.000763     -0.045507     -0.026449
      4.78203     12.35144      7.80989        -0.042207      0.025817      0.038680
      1.59963     13.85192      8.15955         0.055791     -0.000702     -0.005004
      2.48146      6.73457      9.59128         0.024147      0.042899      0.121881
      5.28429      0.47283      9.83939        -0.043975     -0.003805      0.005826
      2.12654      2.89745     10.49471         0.023133     -0.050461      0.125022
      4.69096     11.21360     11.02849         0.008027      0.005602      0.028874
      1.39553     13.25471     11.51177        -0.001256      0.010646      0.082981
      2.49004      5.60040     13.38943         0.044965      0.112878      0.214148
      4.53435     13.68260     13.65188        -0.090105      0.045817      0.218955
      2.31670      1.68842     14.31020         0.051683      0.064541      0.347630
      4.72395     10.13369     14.67648        -0.025555     -0.185583      0.478842
      1.43775     12.13049     15.24352         0.019452     -0.112587      0.222723
      2.49037      4.53684     17.14604         0.036771      0.076254      0.229482
      4.56724     12.63614     17.37461        -0.009788      0.037264      0.036385
      2.27501      0.62740     18.06715         0.024180      0.012994      0.085411
      4.74392      8.96426     18.48881         0.038342      0.053736      0.016239
      1.47658     11.01152     19.06322        -0.031602      0.045347      0.088875
      2.76779      3.28979     20.45676         0.015932     -0.030628     -0.019039
      4.94586     12.06796     20.67834         0.002493      0.001230      0.021534
      1.71243     13.64690     21.18636         0.020311     -0.081364      0.017631
      1.53363      7.97834      7.69397        -0.100229     -0.096362     -0.069145
      1.75565      4.51512      8.73714        -0.077395      0.064597     -0.121115
      4.87415      7.25435      9.77955         0.012929     -0.024394     -0.136688
      1.35181      0.57875      9.91590        -0.003393      0.033328     -0.008958
      1.47730      7.20000     11.81369         0.103026      0.024405     -0.295969
      1.64082      3.40297     12.76677         0.054694     -0.098793     -0.299898
      4.78254      6.39095     13.61394        -0.038634      0.077583     -0.118533
      0.58299     13.78273     13.68202        -0.139885      0.016462     -0.021280
      1.47764      6.13644     15.57031         0.011616      0.005193     -0.198206
      1.64115      2.33941     16.52339        -0.008078     -0.044364     -0.418922
      4.78366      5.34385     17.33813        -0.017531      0.054656     -0.101304
      0.61192     12.70303     17.44868         0.004056     -0.028470     -0.055609
      1.48449      5.01159     19.37143         0.060115      0.026389     -0.051548
      1.56985      1.20723     20.31518        -0.076458      0.031764      0.015971
      4.85329      3.93808     21.24763        -0.013890      0.007589     -0.061106
      0.73253     11.50372     21.33143         0.066113     -0.054436      0.004443
     -0.14663      6.13281      7.74007         0.058621      0.108103     -0.031978
      5.95930      5.52136     11.42892        -0.017473     -0.016413      0.159573
      5.93667      4.50448     15.10900        -0.113634     -0.114728      0.598035
      5.84613      3.45226     18.97407         0.029302     -0.062567      0.212114
 -----------------------------------------------------------------------------------
    total drift:                               -0.099204     -0.137366     -0.049192
```

The slab's point 2, which is its lowest:

```
       N       E                     dE             d eps       ncg     rms          rms(c)
DAV:   1    -0.641711761839E+03   -0.64171E+03   -0.20872E+02  4344   0.401E+01    0.268E+00
DAV:   2    -0.642808798891E+03   -0.10970E+01   -0.99602E+00  5016   0.177E+01    0.683E-01
DAV:   3    -0.642927957281E+03   -0.11916E+00   -0.11791E+00  5056   0.743E+00    0.576E-01
DAV:   4    -0.642948060383E+03   -0.20103E-01   -0.21651E-01  5056   0.287E+00    0.562E-01
DAV:   5    -0.642947544431E+03    0.51595E-03   -0.41604E-02  5008   0.156E+00    0.381E-01
DAV:   6    -0.642947466583E+03    0.77848E-04   -0.26926E-02  4888   0.116E+00    0.179E-01
DAV:   7    -0.642947909933E+03   -0.44335E-03   -0.10593E-02  4560   0.546E-01    0.110E-01
DAV:   8    -0.642948076863E+03   -0.16693E-03   -0.15640E-03  4864   0.288E-01    0.107E-01
DAV:   9    -0.642948044286E+03    0.32577E-04   -0.26456E-04  4016   0.129E-01    0.914E-02
DAV:  10    -0.642948096849E+03   -0.52563E-04   -0.13537E-03  4480   0.271E-01    0.404E-02
DAV:  11    -0.642948112371E+03   -0.15522E-04   -0.39870E-04  4472   0.150E-01    0.415E-02
DAV:  12    -0.642948116179E+03   -0.38080E-05   -0.28937E-05  2328   0.611E-02
   1 F= -.64294812E+03 E0= -.64294812E+03  d E =-.133273E-26

  FREE ENERGIE OF THE ION-ELECTRON SYSTEM (eV)
  ---------------------------------------------------
  free  energy   TOTEN  =      -642.94811618 eV

  energy  without entropy=     -642.94811618  energy(sigma->0) =     -642.94811618

 dipolmoment           0.000000      0.000000      0.634631 electrons x Angstroem

 POSITION                                       TOTAL-FORCE (eV/Angst)
 -----------------------------------------------------------------------------------
      3.73650     14.27795      7.64067        -0.007829     -0.004086      0.007398
      3.73183     13.26591     11.46146        -0.003759     -0.007501      0.003629
      3.77478     12.15420     15.24815         0.036605      0.097643     -0.376820
      3.83518     11.11331     18.94246        -0.003393     -0.003747     -0.002657
      0.50559     12.20758      7.02688        -0.006146      0.002193      0.000520
      3.97708     10.57591      8.86625        -0.008041     -0.006814      0.002312
      4.48947      2.58943     10.21925        -0.000809     -0.004253      0.011761
      0.58087     11.21826     10.75944        -0.007133     -0.002737      0.003384
      3.98062      9.69110     12.52234        -0.041090     -0.091749     -0.099429
      4.65133      1.43853     14.23477         0.059956     -0.089083     -0.132829
      0.61901     10.04918     14.65324         0.013031      0.067812     -0.133052
      3.98095      8.62754     16.27896         0.067900      0.246529     -0.387508
      4.63621      0.36862     17.99745        -0.002472      0.001598      0.004868
      0.67530      9.03958     18.26116        -0.010926     -0.003614      0.009039
      3.97526      7.56078     19.90678        -0.007079     -0.007195      0.002380
      3.90112     13.62119     21.86958        -0.002135      0.011054     -0.001705
      4.78598     12.34743      7.82767         0.003235     -0.003101      0.011809
      1.61727     13.84975      8.15977         0.006164     -0.013031     -0.005919
      2.45764      6.73425      9.59291        -0.000148     -0.010867     -0.012464
      5.27611      0.48480      9.83032        -0.005712      0.012293     -0.000524
      2.11975      2.89011     10.50225         0.006567      0.000045     -0.006383
      4.69263     11.21732     11.03068        -0.000394     -0.015034      0.000113
      1.39581     13.26254     11.51870        -0.006379     -0.004308     -0.017032
      2.49004      5.60040     13.38943         0.046630      0.108984      0.210378
      4.53435     13.68260     13.65188        -0.104577      0.037920      0.195551
      2.31670      1.68842     14.31020         0.054768      0.063091      0.346470
      4.72395     10.13369     14.67648        -0.033162     -0.197159      0.474963
      1.43775     12.13049     15.24352         0.029622     -0.124583      0.212343
      2.49037      4.53684     17.14604         0.062898      0.051870      0.197917
      4.57150     12.64349     17.37707        -0.008150      0.001229      0.003687
      2.27161      0.63721     18.09544         0.007938      0.002549     -0.003023
      4.76692      8.97375     18.48293         0.003403     -0.012971     -0.006970
      1.47724     11.01673     19.06764        -0.010278      0.000546     -0.010212
      2.77687      3.24710     20.46461        -0.006039     -0.015755     -0.002348
      4.96399     12.00956     20.68386         0.009684     -0.022106     -0.013197
      1.71971     13.58820     21.19792        -0.001581      0.000847      0.002902
      1.51282      7.94021      7.65104        -0.002469      0.013824      0.003813
      1.71364      4.51160      8.73001        -0.008278      0.013533      0.005833
      4.86215      7.21425      9.73123         0.011952      0.021564     -0.000671
      1.35042      0.58307      9.90750         0.018848     -0.014917      0.013569
      1.47730      7.20000     11.81369         0.045103      0.031067     -0.299719
      1.64082      3.40297     12.76677         0.059788     -0.095909     -0.251130
      4.78254      6.39095     13.61394        -0.077404      0.121297     -0.089528
      0.58299     13.78273     13.68202        -0.156104      0.021243      0.024368
      1.47764      6.13644     15.57031         0.018596      0.007043     -0.187419
      1.64115      2.33941     16.52339        -0.014419     -0.081031     -0.322148
      4.78958      5.33217     17.33280         0.005791     -0.021449      0.015210
      0.61509     12.71063     17.44743         0.002495     -0.010992      0.005655
      1.51600      4.99534     19.38500        -0.005356      0.031488     -0.001511
      1.56547      1.17001     20.35682        -0.000093      0.025378     -0.026182
      4.84346      3.95358     21.26194         0.019476      0.012404      0.007358
      0.75116     11.44183     21.34370         0.015829     -0.040883      0.019371
     -0.16699      6.10793      7.69085         0.023408      0.016152      0.034506
      5.95382      5.51874     11.43575         0.007915      0.018935     -0.010966
      5.93667      4.50448     15.10900        -0.092483     -0.143890      0.589591
      5.86346      3.44677     19.01865        -0.003761      0.008632     -0.019350
 -----------------------------------------------------------------------------------
    total drift:                               -0.037302      0.022830     -0.041250
```

For each point the relaxation's driver returned the following. Its force is the largest on a free atom, after the crystal's are taken off.

| Point | Energy (eV) | Work added back (eV) | Largest force (eV/Å) | Surface energy (J/m²) | Expected further fall (J/m²) | Electronic cycles |
| --- | --- | --- | --- | --- | --- | --- |
| 1 | −642.9229 | 0.0027 | 0.223 | 0.4877 | 0.0026 | 17 |
| 2 | −642.9481 | 0.0012 | 0.047 | 0.4853 | 0.0002 | 12 |

At the lowest point, γ = (E_slab + W − N e_crystal)/2A = (−642.9481 + (0.0012) − 56 × (−11.58013))/(2 × 91.45) = 0.03029 eV/Å², or 0.485 J/m². PET-MAD gave 0.497. The largest force on a held atom is 0.61 eV/Å. The relaxation ends here, since a further step is expected to gain under 0.004 J/m².

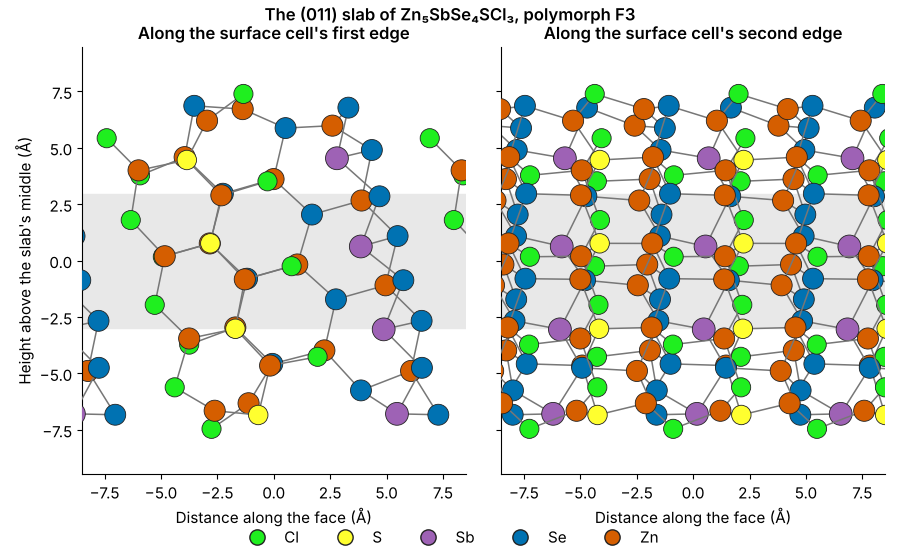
The (011) slab at its lowest point in DFT, seen edge on from two directions, with vacuum above and below. The grey band spans the atoms that were held where the crystal has them.

To test the thickness, the same cut is relaxed in PET-MAD with more repeats and a deeper skin of free atoms, in the cut's own symmetry. It returned:

| Atoms | Thickness (Å) | Energy (eV) | Crystal's energy per atom (eV) | γ (J/m²) |
| --- | --- | --- | --- | --- |
| 56 | 14.68 | −200.9101 | −3.688995 | 0.4970 |
| 70 | 18.44 | −252.5666 | −3.688995 | 0.4961 |
| 84 | 22.20 | −304.2357 | −3.688995 | 0.4941 |

Once relaxed it has Cl and Se outermost on top and Cl below. The atom that moved most is Zn 35, by 0.79 Å. The atoms are numbered in the order of VASP's output. In the table x and y lie in the face and z is the height above the slab's middle, all in Å. The move is from the atom's place in the crystal, and a positive outward move is away from the middle. Neighbours are counted out to the bonds' cutoffs.

| Atom | x | y | z | Move | Outward | Neighbours in the crystal, as cut and relaxed |
| --- | --- | --- | --- | --- | --- | --- |
| S 1 | 3.736 | 14.278 | −6.841 | 0.102 | +0.094 | 4, 3, 3 |
| S 2 | 3.732 | 13.266 | −3.020 | 0.071 | +0.030 | 4, 4, 4 |
| S 3 | 3.775 | 12.154 | 0.766 | held |  | 4, 4, 4 |
| S 4 | 3.835 | 11.113 | 4.461 | 0.089 | −0.062 | 4, 4, 4 |
| Cl 5 | 0.506 | 12.208 | −7.455 | 0.163 | +0.113 | 2, 2, 2 |
| Cl 6 | 3.977 | 10.576 | −5.615 | 0.205 | −0.101 | 2, 2, 2 |
| Cl 7 | 4.489 | 2.589 | −4.262 | 0.317 | +0.259 | 2, 2, 2 |
| Cl 8 | 0.581 | 11.218 | −3.722 | 0.177 | +0.137 | 2, 2, 2 |
| Cl 9 | 3.981 | 9.691 | −1.959 | held |  | 2, 2, 2 |
| Cl 10 | 4.651 | 1.439 | −0.247 | held |  | 2, 2, 2 |
| Cl 11 | 0.619 | 10.049 | 0.172 | held |  | 2, 2, 2 |
| Cl 12 | 3.981 | 8.628 | 1.797 | held |  | 2, 2, 2 |
| Cl 13 | 4.636 | 0.369 | 3.516 | 0.018 | +0.006 | 2, 2, 2 |
| Cl 14 | 0.675 | 9.040 | 3.779 | 0.168 | −0.149 | 2, 2, 2 |
| Cl 15 | 3.975 | 7.561 | 5.425 | 0.129 | −0.129 | 2, 1, 1 |
| Cl 16 | 3.901 | 13.621 | 7.388 | 0.189 | +0.122 | 2, 2, 2 |
| Zn 17 | 4.786 | 12.347 | −6.654 | 0.673 | −0.664 | 4, 3, 3 |
| Zn 18 | 1.617 | 13.850 | −6.322 | 0.619 | −0.429 | 4, 3, 3 |
| Zn 19 | 2.458 | 6.734 | −4.889 | 0.087 | +0.040 | 4, 4, 4 |
| Zn 20 | 5.276 | 0.485 | −4.651 | 0.176 | +0.065 | 4, 4, 4 |
| Zn 21 | 2.120 | 2.890 | −3.979 | 0.246 | +0.051 | 4, 4, 4 |
| Zn 22 | 4.693 | 11.217 | −3.451 | 0.117 | −0.111 | 4, 4, 4 |
| Zn 23 | 1.396 | 13.263 | −2.963 | 0.086 | −0.032 | 4, 4, 4 |
| Zn 24 | 2.490 | 5.600 | −1.092 | held |  | 4, 4, 4 |
| Zn 25 | 4.534 | 13.683 | −0.830 | held |  | 4, 4, 4 |
| Zn 26 | 2.317 | 1.688 | −0.172 | held |  | 4, 4, 4 |
| Zn 27 | 4.724 | 10.134 | 0.195 | held |  | 4, 4, 4 |
| Zn 28 | 1.438 | 12.130 | 0.762 | held |  | 4, 4, 4 |
| Zn 29 | 2.490 | 4.537 | 2.664 | held |  | 4, 4, 4 |
| Zn 30 | 4.572 | 12.643 | 2.895 | 0.054 | −0.031 | 4, 4, 4 |
| Zn 31 | 2.272 | 0.637 | 3.614 | 0.055 | +0.029 | 4, 4, 4 |
| Zn 32 | 4.767 | 8.974 | 4.001 | 0.117 | +0.050 | 4, 4, 4 |
| Zn 33 | 1.477 | 11.017 | 4.586 | 0.093 | +0.068 | 4, 4, 4 |
| Zn 34 | 2.777 | 3.247 | 5.983 | 0.570 | −0.438 | 4, 3, 3 |
| Zn 35 | 4.964 | 12.010 | 6.202 | 0.789 | −0.481 | 4, 3, 3 |
| Zn 36 | 1.720 | 13.588 | 6.716 | 0.752 | −0.626 | 4, 3, 3 |
| Se 37 | 1.513 | 7.940 | −6.831 | 0.520 | +0.406 | 3, 2, 2 |
| Se 38 | 1.714 | 4.512 | −5.752 | 0.293 | +0.280 | 3, 2, 3 |
| Se 39 | 4.862 | 7.214 | −4.750 | 0.283 | +0.126 | 3, 3, 3 |
| Se 40 | 1.350 | 0.583 | −4.574 | 0.141 | +0.018 | 4, 4, 4 |
| Se 41 | 1.477 | 7.200 | −2.668 | held |  | 3, 3, 3 |
| Se 42 | 1.641 | 3.403 | −1.715 | held |  | 3, 3, 3 |
| Se 43 | 4.783 | 6.391 | −0.868 | held |  | 3, 3, 3 |
| Se 44 | 0.583 | 13.783 | −0.800 | held |  | 4, 4, 4 |
| Se 45 | 1.478 | 6.136 | 1.089 | held |  | 3, 3, 3 |
| Se 46 | 1.641 | 2.339 | 2.042 | held |  | 3, 3, 3 |
| Se 47 | 4.790 | 5.332 | 2.851 | 0.039 | −0.038 | 3, 3, 3 |
| Se 48 | 0.615 | 12.711 | 2.966 | 0.034 | +0.009 | 4, 4, 4 |
| Se 49 | 1.516 | 4.995 | 4.903 | 0.104 | +0.058 | 3, 3, 3 |
| Se 50 | 1.565 | 1.170 | 5.875 | 0.151 | +0.077 | 3, 3, 3 |
| Se 51 | 4.843 | 3.954 | 6.780 | 0.344 | +0.135 | 3, 2, 2 |
| Se 52 | 0.751 | 11.442 | 6.862 | 0.310 | +0.148 | 4, 3, 3 |
| Sb 53 | 6.219 | 6.108 | −6.791 | 0.603 | −0.095 | 3, 2, 3 |
| Sb 54 | 5.954 | 5.519 | −3.046 | 0.098 | −0.083 | 3, 3, 3 |
| Sb 55 | 5.937 | 4.504 | 0.627 | held |  | 3, 3, 3 |
| Sb 56 | 5.863 | 3.447 | 4.537 | 0.170 | +0.153 | 3, 3, 3 |

These are the cut slab's bonds that have an atom within 2 Å of the outermost ones, with the same pairs of atoms after relaxing.

| Bond | Count | Mean and range as cut (Å) | Relaxed (Å) |
| --- | --- | --- | --- |
| Sb–Se | 3 | 2.635 (2.57 to 2.67) | 2.564 (2.49 to 2.69) |
| Zn–Cl | 7 | 2.314 (2.28 to 2.35) | 2.260 (2.16 to 2.37) |
| Zn–S | 4 | 2.329 (2.30 to 2.34) | 2.258 (2.21 to 2.34) |
| Zn–Se | 12 | 2.433 (2.40 to 2.46) | 2.399 (2.33 to 2.50) |

No surface stress is taken from this slab, since a held atom is under more than 0.5 eV/Å or has lost a neighbour.

By Tersoff and Hamann's rule, an STM's current follows the density of the states between the Fermi level and the bias, at the tip. The tip is set to follow the density that those states have on average 2.5 Å above the outermost atom, or 8 times their largest near 5 Å if that is more. From VASP's partial densities the program returned:

| States | Window on the slab's zero (eV) | Levels in it | Density followed (e/Å³) | Lowest and highest tip (Å) | Corrugation (Å) |
| --- | --- | --- | --- | --- | --- |
| filled | −1.61 to −1.10 | 8 | 8.56e−06 | −0.11 and 3.26 | 3.37 |
| empty | 0.25 to 0.76 | 6 | 4.93e−07 | −1.56 and 3.20 | 4.76 |

The tip is kept between −2.0 and 5 Å. An image that rests on few levels depends on the k-mesh. A crystal with a gap would have to be doped, or be a thin film on a conductor, to be imaged.

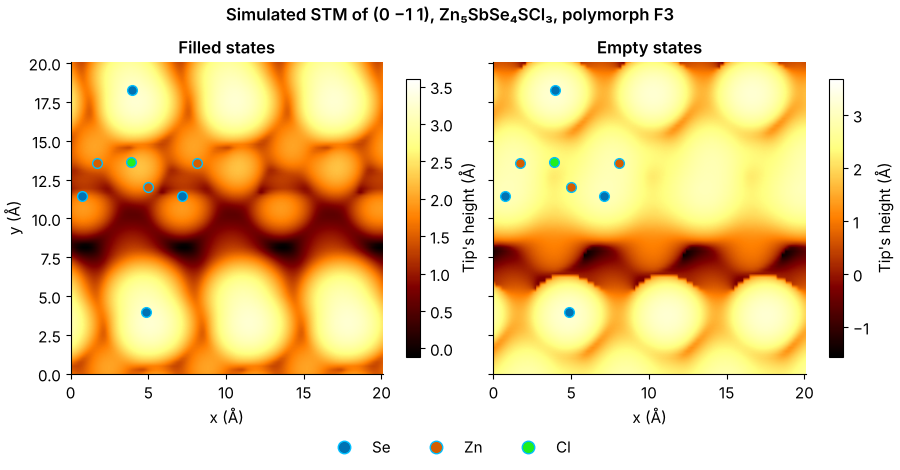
The (011) slab's upper side, which is (0 −1 1), in a simulated constant-current STM, from its filled and empty states within 0.5 eV of the gap. Heights are from the outermost atom, and the atoms within 1.2 Å of that are marked in the left half.

### What the slabs give

| Face | DFT (J/m²) | PET-MAD (J/m²) | Ratio | 2γ in DFT (meV/Å²) |
| --- | --- | --- | --- | --- |
| (001) | 0.113 | 0.117 | 0.97 | 14.2 |
| (101) | 0.450 | 0.442 | 1.02 | 56.2 |
| (011) | 0.485 | 0.497 | 0.98 | 60.6 |

The errors of (001) in J/m² are 0.000 for further relaxation, 0.000 for the thickness and 0.000 for the mesh, which combine as √(0.000² + 0.000² + 0.000²) = 0.000 (rounded up to 0.01). The errors of (011) in J/m² are 0.000 for further relaxation, 0.003 for the thickness and 0.000 for the mesh, which combine as √(0.000² + 0.003² + 0.000²) = 0.003 (rounded up to 0.01). The mesh's was found on (001), and is taken for every face. The error bars cover further relaxation, the thickness and the mesh. They don't cover the functional's own error.

The least work that parts the crystal along (001) is that of making two faces, 2γ = 0.227 J/m². A real crack takes more. Since that cut breaks no bond of the first shells, it is also the energy of peeling thick flakes apart there.

### Other orderings of this polymorph

Each of these is ranked in the same way, and the faces below are calculated in DFT. Its indices refer to its own conventional cell, so they needn't name the same plane.

#### F3-2

It stands for 38% of the weight, and its P1 cell has a = 7.492, b = 7.495 and c = 13.871 Å, α = 86.7°, β = 86.7° and γ = 62.7°. In PET-MAD its faces have (001) 0.115, (1 1 −1) 0.441, (111) 0.544, (1 −1 0) 0.545, (100) 0.570, (110) 0.571, (1 0 −1) 0.589, (010) 0.600, (0 1 −1) 0.601, (101) 0.604 and (011) 0.654 J/m².

##### The (001) face of F3-2

The slab has 28 atoms in 1 repeat of the crystal, and as cut is 11.3 Å thick between its outermost atoms, with 14.3 Å of vacuum. Its surface cell is 7.492 by 7.495 Å at 62.7°, with an area of 49.89 Å², and its k-mesh is 3×3×1. The cut breaks no bond of the crystal's first shells. Its two sides differ, so a dipole correction is applied, and the energy is the mean of the two. The 14 atoms nearest the middle are held.

The crystal itself is calculated first, in a cell with the same surface vectors and a 3×3×2 mesh, so that errors of the mesh cancel. VASP printed:

```
  FREE ENERGIE OF THE ION-ELECTRON SYSTEM (eV)
  ---------------------------------------------------
  free  energy   TOTEN  =      -324.18480981 eV

  energy  without entropy=     -324.18480981  energy(sigma->0) =     -324.18480981

 POSITION                                       TOTAL-FORCE (eV/Angst)
 -----------------------------------------------------------------------------------
      3.60267      4.84683      9.35168        -0.000319     -0.000262      0.000938
      7.35455      4.85381      8.21979        -0.001617     -0.001237     -0.001111
      4.82255      3.32365     12.55613         0.002242     -0.002324      0.000526
      4.62682      3.23449      6.14738        -0.003098      0.001626      0.000798
      8.43163      3.26920     11.51742         0.000256      0.000406      0.000990
     10.31905      6.64886     12.55184        -0.000699      0.002220      0.001157
     10.04372      6.45250      6.16220        -0.000107     -0.004737      0.000160
      6.35753      6.48595     11.50480         0.001368      0.001114      0.001555
      4.39004      5.32521     11.46692         0.002574     -0.001952      0.000228
      2.64855      1.98350      5.89419        -0.002234     -0.000789      0.003080
      9.21851      3.72205      2.43391        -0.005174     -0.001959      0.003062
      5.32886      3.68264      8.28695        -0.004143      0.004877     -0.002361
      9.05058      3.66655      9.31699         0.000935     -0.002296     -0.000333
      6.49654      2.05410     11.56637         0.002785     -0.009576      0.000986
      8.02532      5.25977      5.99363         0.001829      0.004887      0.004534
      3.77011      0.36941      2.41804        -0.002247     -0.000345      0.008202
     10.79273      6.88754      8.27957         0.003629      0.005205     -0.006585
      7.02533      6.87457      9.33399        -0.004690      0.005379     -0.001987
      8.48905      3.26902      4.71616        -0.002756     -0.001093     -0.010432
      1.88736      1.52383      1.32380         0.001841     -0.000287     -0.006613
      1.90307      1.53384      8.18913        -0.000266     -0.002059     -0.002312
      3.68640      4.91107      1.60684         0.003584      0.002023      0.000553
      6.48690      6.59686      4.70813         0.002103      0.000853      0.001298
      5.63821      1.53203      9.37824         0.001096     -0.000872      0.003222
      7.34984      4.84769      1.28372         0.000410      0.001609     -0.008058
      5.72521      1.56870      1.59718         0.008426      0.004248      0.008802
      7.73198      0.51890      3.01952        -0.002645     -0.002690     -0.000192
      5.70413      3.84727      2.98258        -0.003084     -0.001969     -0.000108
 -----------------------------------------------------------------------------------
    total drift:                                0.001328      0.001406     -0.013378
```

Its 28 atoms have −324.1848 eV, or −11.57803 eV each, and its largest force is 0.013 eV/Å. Those leftover forces are taken off the slab's, and the work that they do is added back to its energy, so that only the face moves the atoms.

The slab's point 1:

```
       N       E                     dE             d eps       ncg     rms          rms(c)
DAV:   1    -0.323623360046E+03   -0.32362E+03   -0.50118E+00  3056   0.238E+01    0.257E+00
DAV:   2    -0.323562058155E+03    0.61302E-01   -0.76479E-01  2696   0.127E+01    0.226E+00
DAV:   3    -0.323512102501E+03    0.49956E-01   -0.19274E-01  2512   0.754E+00    0.150E+00
DAV:   4    -0.323510459386E+03    0.16431E-02   -0.16931E-01  3024   0.479E+00    0.810E-01
DAV:   5    -0.323510084028E+03    0.37536E-03   -0.34083E-02  2952   0.345E+00    0.394E-01
DAV:   6    -0.323509954199E+03    0.12983E-03   -0.15488E-02  3120   0.183E+00    0.153E-01
DAV:   7    -0.323510061996E+03   -0.10780E-03   -0.11123E-02  2608   0.159E+00    0.121E-01
DAV:   8    -0.323509963166E+03    0.98831E-04   -0.23117E-03  3032   0.722E-01    0.898E-02
DAV:   9    -0.323510069325E+03   -0.10616E-03   -0.86505E-04  2592   0.436E-01    0.506E-02
DAV:  10    -0.323510125589E+03   -0.56264E-04   -0.29448E-04  2792   0.428E-01    0.250E-02
DAV:  11    -0.323510291861E+03   -0.16627E-03   -0.23146E-04  2448   0.456E-01    0.177E-02
DAV:  12    -0.323510562937E+03   -0.27108E-03   -0.24685E-04  2648   0.222E-01    0.215E-02
DAV:  13    -0.323510762009E+03   -0.19907E-03   -0.20156E-04  2360   0.151E-01    0.142E-02
DAV:  14    -0.323510845195E+03   -0.83185E-04   -0.62571E-05  2136   0.846E-02    0.129E-02
DAV:  15    -0.323511095025E+03   -0.24983E-03   -0.20409E-05  1384   0.118E-01    0.119E-02
DAV:  16    -0.323511589330E+03   -0.49430E-03   -0.13806E-04  2096   0.202E-01    0.150E-02
DAV:  17    -0.323511825507E+03   -0.23618E-03   -0.37256E-05  1816   0.154E-01    0.670E-03
DAV:  18    -0.323512184580E+03   -0.35907E-03   -0.11072E-04  1800   0.161E-01    0.167E-02
DAV:  19    -0.323512410715E+03   -0.22614E-03   -0.37016E-05  1792   0.695E-02    0.125E-02
DAV:  20    -0.323512477437E+03   -0.66722E-04   -0.17554E-05  1440   0.932E-02    0.637E-03
DAV:  21    -0.323512492859E+03   -0.15422E-04   -0.29439E-05  1632   0.439E-02    0.464E-03
DAV:  22    -0.323512497624E+03   -0.47647E-05   -0.45314E-06  1240   0.517E-02
   1 F= -.32351250E+03 E0= -.32351250E+03  d E =-.521332E-12

  FREE ENERGIE OF THE ION-ELECTRON SYSTEM (eV)
  ---------------------------------------------------
  free  energy   TOTEN  =      -323.51249762 eV

  energy  without entropy=     -323.51249762  energy(sigma->0) =     -323.51249762

 dipolmoment           0.000000      0.000000      0.151313 electrons x Angstroem

 POSITION                                       TOTAL-FORCE (eV/Angst)
 -----------------------------------------------------------------------------------
      7.35455      4.85381     14.07606        -0.001514     -0.002151     -0.110244
      3.60267      4.84683     15.20796        -0.000790      0.003869      0.062149
      4.62682      3.23449     12.00366        -0.016242     -0.007549     -0.092752
     10.04372      6.45250     12.01848        -0.017490     -0.013859     -0.090541
      6.35179      6.47927     17.34163        -0.025296     -0.010984     -0.013055
      8.42189      3.26561     17.35392        -0.032776     -0.022658     -0.012564
      6.91803      0.00907     18.47768         0.018585      0.022484     -0.044460
      4.85333      3.34389     18.47657         0.029861      0.002013     -0.044618
      3.79010      0.38221      8.30281        -0.001061      0.008262     -0.009137
      9.23520      3.73512      8.31716         0.002126     -0.003296     -0.012638
      2.64855      1.98350     11.75047         0.007866      0.005883      0.114737
      8.02532      5.25977     11.84991        -0.001082      0.012107      0.121676
      7.35528      0.22753     14.13585         0.009360     -0.001024      0.072374
      5.32886      3.68264     14.14323         0.012942      0.004092      0.091137
      9.05058      3.66656     15.17327         0.015223      0.016974      0.016575
      3.58788      0.21456     15.19027         0.018614      0.003721     -0.002813
      4.36940      5.31276     17.34943         0.006035      0.005206      0.014970
      6.47275      2.03794     17.44527         0.011619      0.001156      0.018338
      7.38056      4.86881      7.14927        -0.004724     -0.005291     -0.006009
      1.91976      1.54422      7.19284        -0.006267     -0.005552     -0.008506
      5.72419      1.56576      7.40736         0.028706      0.017002      0.034583
      3.68149      4.90957      7.41467         0.024344      0.017777      0.027449
      6.48690      6.59686     10.56441        -0.036544     -0.022822     -0.017725
      8.48905      3.26902     10.57244        -0.046698     -0.024366     -0.041351
      1.90307      1.53384     14.04541         0.001157      0.000202     -0.097745
      5.63821      1.53203     15.23451        -0.004108     -0.008958      0.045527
      5.70353      3.84670      8.80097         0.004556      0.002782     -0.004111
      7.73329      0.51920      8.84214         0.003599      0.004979     -0.011248
 -----------------------------------------------------------------------------------
    total drift:                                0.021319      0.005874      0.002318
```

The slab's point 2, which is its lowest:

```
       N       E                     dE             d eps       ncg     rms          rms(c)
DAV:   1    -0.323417739895E+03   -0.32342E+03   -0.17894E+01  2576   0.157E+01    0.629E-01
DAV:   2    -0.323509034012E+03   -0.91294E-01   -0.74473E-01  2976   0.544E+00    0.201E-01
DAV:   3    -0.323514690665E+03   -0.56567E-02   -0.55131E-02  3112   0.190E+00    0.197E-01
DAV:   4    -0.323514883306E+03   -0.19264E-03   -0.43976E-03  3136   0.586E-01    0.165E-01
DAV:   5    -0.323514750874E+03    0.13243E-03   -0.15373E-03  3176   0.283E-01    0.634E-02
DAV:   6    -0.323514997179E+03   -0.24631E-03   -0.94014E-04  2760   0.172E-01    0.411E-02
DAV:   7    -0.323514979829E+03    0.17350E-04   -0.16059E-04  2680   0.100E-01    0.341E-02
DAV:   8    -0.323514983505E+03   -0.36755E-05   -0.74653E-06  1216   0.392E-02
   1 F= -.32351498E+03 E0= -.32351498E+03  d E =-.110065E-10

  FREE ENERGIE OF THE ION-ELECTRON SYSTEM (eV)
  ---------------------------------------------------
  free  energy   TOTEN  =      -323.51498350 eV

  energy  without entropy=     -323.51498350  energy(sigma->0) =     -323.51498350

 dipolmoment           0.000000      0.000000      0.142993 electrons x Angstroem

 POSITION                                       TOTAL-FORCE (eV/Angst)
 -----------------------------------------------------------------------------------
      7.35455      4.85381     14.07606        -0.003883     -0.002702     -0.111844
      3.60267      4.84683     15.20796        -0.006495      0.002642      0.039395
      4.62682      3.23449     12.00366        -0.021363     -0.010112     -0.099140
     10.04372      6.45250     12.01848        -0.022182     -0.016993     -0.097311
      6.35046      6.48233     17.33944        -0.002678      0.002942     -0.004084
      8.42195      3.26570     17.35166        -0.000680     -0.000696     -0.004845
      6.92392      0.01720     18.46501         0.000928      0.006618     -0.009452
      4.86048      3.34926     18.46324         0.003384      0.000768     -0.010160
      3.79879      0.39117      8.30112        -0.003743     -0.005664      0.008489
      9.24689      3.74082      8.31617        -0.000892     -0.001442      0.002463
      2.64855      1.98350     11.75047         0.005968      0.004511      0.120951
      8.02532      5.25977     11.84991        -0.001568      0.012662      0.125892
      7.35528      0.22753     14.13585         0.004030     -0.002425      0.071484
      5.32886      3.68264     14.14323         0.009031     -0.000722      0.091164
      9.05058      3.66656     15.17327         0.017895      0.018174      0.001996
      3.58788      0.21456     15.19027         0.021241      0.006541     -0.015876
      4.37185      5.31836     17.34507         0.000301     -0.007931     -0.000378
      6.47708      2.04425     17.44010         0.002026     -0.015703     -0.000356
      7.39053      4.87526      7.15345         0.001205      0.002142     -0.008133
      1.92660      1.54981      7.19456         0.002109      0.000635     -0.009051
      5.73823      1.57813      7.42710         0.008487      0.005358      0.010992
      3.69739      4.92039      7.43474         0.004358      0.002484      0.003748
      6.48690      6.59686     10.56441        -0.020389     -0.010319     -0.026338
      8.48905      3.26902     10.57244        -0.028420     -0.012965     -0.047855
      1.90307      1.53384     14.04541        -0.000941     -0.000246     -0.101037
      5.63821      1.53203     15.23451        -0.009802     -0.011122      0.019136
      5.72122      3.85980      8.81772         0.022887      0.017942      0.026003
      7.74769      0.53117      8.85659         0.019186      0.015622      0.024148
 -----------------------------------------------------------------------------------
    total drift:                                0.091737      0.047584      0.035448
```

For each point the relaxation's driver returned the following. Its force is the largest on a free atom, after the crystal's are taken off.

| Point | Energy (eV) | Work added back (eV) | Largest force (eV/Å) | Surface energy (J/m²) | Expected further fall (J/m²) | Electronic cycles |
| --- | --- | --- | --- | --- | --- | --- |
| 1 | −323.5125 | −0.0002 | 0.053 | 0.1079 | 0.0003 | 22 |
| 2 | −323.5150 | −0.0001 | 0.042 | 0.1075 | 0.0002 | 8 |

At the lowest point, γ = (E_slab + W − N e_crystal)/2A = (−323.5150 + (−0.0001) − 28 × (−11.57803))/(2 × 49.89) = 0.00671 eV/Å², or 0.108 J/m². PET-MAD gave 0.115. The largest force on a held atom is 0.13 eV/Å. The relaxation ends here, since a further step is expected to gain under 0.004 J/m².

To test the thickness, the same cut is relaxed in PET-MAD with more repeats and a deeper skin of free atoms, in the cut's own symmetry. It returned:

| Atoms | Thickness (Å) | Energy (eV) | Crystal's energy per atom (eV) | γ (J/m²) |
| --- | --- | --- | --- | --- |
| 28 | 11.27 | −102.5583 | −3.688274 | 0.1145 |
| 56 | 25.11 | −205.8286 | −3.688274 | 0.1148 |
| 84 | 38.95 | −309.1027 | −3.688274 | 0.1144 |

Once relaxed it has Cl outermost on top and Se below. The atom that moved most is Cl 7, by 0.08 Å. The atoms are numbered in the order of VASP's output. In the table x and y lie in the face and z is the height above the slab's middle, all in Å. The move is from the atom's place in the crystal, and a positive outward move is away from the middle. Neighbours are counted out to the bonds' cutoffs.

| Atom | x | y | z | Move | Outward | Neighbours in the crystal, as cut and relaxed |
| --- | --- | --- | --- | --- | --- | --- |
| S 1 | 7.355 | 4.854 | 1.300 | held |  | 4, 4, 4 |
| S 2 | 3.603 | 4.847 | 2.432 | held |  | 4, 4, 4 |
| Cl 3 | 4.627 | 3.234 | −0.773 | held |  | 2, 2, 2 |
| Cl 4 | 10.044 | 6.452 | −0.758 | held |  | 2, 2, 2 |
| Cl 5 | 6.350 | 6.482 | 4.563 | 0.023 | −0.022 | 2, 2, 2 |
| Cl 6 | 8.422 | 3.266 | 4.575 | 0.024 | −0.022 | 2, 2, 2 |
| Cl 7 | 10.361 | 6.677 | 5.689 | 0.076 | +0.057 | 2, 2, 2 |
| Cl 8 | 4.860 | 3.349 | 5.687 | 0.068 | +0.051 | 2, 2, 2 |
| Zn 9 | 3.799 | 0.391 | −4.475 | 0.045 | −0.027 | 4, 4, 4 |
| Zn 10 | 9.247 | 3.741 | −4.460 | 0.043 | −0.026 | 4, 4, 4 |
| Zn 11 | 2.649 | 1.984 | −1.026 | held |  | 4, 4, 4 |
| Zn 12 | 8.025 | 5.260 | −0.926 | held |  | 4, 4, 4 |
| Zn 13 | 7.355 | 0.228 | 1.360 | held |  | 4, 4, 4 |
| Zn 14 | 5.329 | 3.683 | 1.367 | held |  | 4, 4, 4 |
| Zn 15 | 9.051 | 3.667 | 2.397 | held |  | 4, 4, 4 |
| Zn 16 | 3.588 | 0.215 | 2.414 | held |  | 4, 4, 4 |
| Zn 17 | 4.372 | 5.318 | 4.569 | 0.029 | +0.022 | 4, 4, 4 |
| Zn 18 | 6.477 | 2.044 | 4.664 | 0.028 | +0.017 | 4, 4, 4 |
| Se 19 | 7.391 | 4.875 | −5.623 | 0.051 | −0.013 | 3, 3, 3 |
| Se 20 | 1.927 | 1.550 | −5.582 | 0.049 | −0.014 | 3, 3, 3 |
| Se 21 | 5.738 | 1.578 | −5.349 | 0.031 | +0.026 | 3, 3, 3 |
| Se 22 | 3.697 | 4.920 | −5.341 | 0.032 | +0.028 | 3, 3, 3 |
| Se 23 | 6.487 | 6.597 | −2.212 | held |  | 3, 3, 3 |
| Se 24 | 8.489 | 3.269 | −2.204 | held |  | 3, 3, 3 |
| Se 25 | 1.903 | 1.534 | 1.269 | held |  | 4, 4, 4 |
| Se 26 | 5.638 | 1.532 | 2.458 | held |  | 4, 4, 4 |
| Sb 27 | 5.721 | 3.860 | −3.958 | 0.030 | +0.021 | 3, 3, 3 |
| Sb 28 | 7.748 | 0.531 | −3.920 | 0.028 | +0.019 | 3, 3, 3 |

These are the cut slab's bonds that have an atom within 2 Å of the outermost ones, with the same pairs of atoms after relaxing.

| Bond | Count | Mean and range as cut (Å) | Relaxed (Å) |
| --- | --- | --- | --- |
| Sb–Se | 6 | 2.636 (2.57 to 2.67) | 2.639 (2.57 to 2.68) |
| Zn–Cl | 8 | 2.309 (2.28 to 2.32) | 2.306 (2.29 to 2.32) |
| Zn–S | 1 | 2.307 (2.31) | 2.320 (2.32) |
| Zn–Se | 9 | 2.447 (2.41 to 2.47) | 2.445 (2.41 to 2.47) |

Over the orderings F3-1 and F3-2, which stand for 93% of the weight at 300 K, the lowest face in DFT averages 0.11 J/m², with a spread of 0.00. The weighted mean is (0.545 × 0.113 + 0.383 × 0.108)/0.928 = 0.111 J/m².

### Result

Of the 3 faces calculated in r²SCAN+rVV10, the lowest is (001) at 0.11 ± 0.01 J/m², with Se outermost on top and Cl below. Its cut breaks no bond of the crystal's first shells. Making two such faces takes 2γ = 0.23 J/m², or 14 meV/Å². Next come (101) at roughly 0.45 and (011) at 0.49 ± 0.01 J/m². PET-MAD gives 0.12, 0.44 and 0.50 for these. The error bars cover further relaxation, the thickness and the mesh. They don't cover the functional's own error. In PET-MAD the 10 faces run from 0.12 to 0.76 J/m².

By PET-MAD's energies the equilibrium crystal has the most area on (001) (66% of its area), (101) (18%) and (011) (17%), with a mean of 0.24 J/m².

### Limits

The faces are clean, in vacuum and at 0 K, and have the crystal's own composition. A rearrangement that one shake missed, a reconstruction in a larger cell, another termination or adsorbed molecules could lower them. The two sides of (001) differ, so its energy is their mean. The two sides of (101) differ, so its energy is their mean. The two sides of (011) differ, so its energy is their mean. In PET-MAD an atom moves over 2 Å on (1 0 −3), which may be a reaction. DFT didn't check that, and the ranking depends on it. The (101) slab is polar and has lost the crystal's gap, so its γ may change with the thickness, and a real face would probably reconstruct or take up ions.

On (011) of F3-1 the slab's unlike sides leave an electric field in its middle, so γ in DFT may change with the thickness by more than PET-MAD's test and the ± show.

Further known sources of error: the slab's atoms that were held still; the cell's limited size.

## Adsorption of small molecules on Zn₅SbSe₄SCl₃, polymorph F3

### Set-up

The slabs are cut from F3-1, the ordering of polymorph F3 that stands for the most weight at 300 K, 54%. Its indices are those of the surface energies.

The adsorption energy is E = E_both − E_slab − E_molecule, which is negative where the molecule binds. It bears on how the crystal takes to air, and on its use as a sensor or a catalyst.

The face is (001), on its best cut. It is the upper side of the (001) slab, whose other side differs and isn't searched. It is in a slab of 56 atoms whose surface cell is 7.81 by 6.39 Å at 90.0°, with one molecule in it. The sites are searched in PET-MAD, an open machine-learned potential trained on r²SCAN, with the D3 dispersion correction added. In each try the molecule is turned at random, lowered at a random place until it touches, and relaxed together with 10 of the slab's atoms. Those over 4 Å under the top are held. Water is also started split, as OH and H. A molecule counts as split if its own bonds have changed. After each try the molecule is taken away and the face relaxed again. If that lies over 0.05 eV under the clean face, the molecule has also set off a change of the face, and E_slab is the changed face's energy. A try doesn't count if it gains over 6 eV, if it only swaps an H with the slab, or if the molecule or a piece of it ends over 4.5 Å from the slab.

### The search

PET-MAD returned −205.8734 eV for the clean slab, and the following for the molecules alone.

| Molecule | Energy (eV) | Bonds (Å) |
| --- | --- | --- |
| H₂O | −15.3019 | O–H 0.96, O–H 0.96 |
| CO₂ | −24.7570 | C–O 1.16, C–O 1.16 |
| CO | −16.0395 | O–C 1.13 |
| NH₃ | −20.7768 | N–H 1.01, N–H 1.01, N–H 1.01 |

#### H₂O

The contacts are the shortest distance from each of the molecule's elements to the slab, and name the molecule's atom first. The height is its mean above the face's outermost atom.

| Started | Ended | Energy (eV) | E_slab (eV) | Adsorption energy (eV) | Its bonds (Å) | Closest contacts (Å) | Height (Å) | Face's largest move (Å) | Counts |
| --- | --- | --- | --- | --- | --- | --- | --- | --- | --- |
| whole | whole | −221.3603 | −205.8734 | −0.185 | O–H 0.96, O–H 0.96 | H–Se 2.89, O–Se 3.32 | 2.40 | 0.05 | yes |
| split | whole | −221.3591 | −205.8734 | −0.184 | O–H 0.96, O–H 0.96 | H–Se 3.11, O–Se 3.25 | 2.34 | 0.05 | yes |
| whole | whole | −221.3526 | −205.8734 | −0.177 | O–H 0.96, O–H 0.96 | H–Se 3.09, O–Se 3.35 | 2.35 | 0.09 | yes |
| whole | whole | −221.3474 | −205.8734 | −0.172 | O–H 0.96, O–H 0.96 | H–Se 3.15, O–Se 3.23 | 2.44 | 0.06 | yes |
| whole | whole | −221.3368 | −205.8734 | −0.161 | O–H 0.96, O–H 0.96 | H–Se 3.13, O–Se 3.23 | 2.55 | 0.04 | yes |
| split | whole | −221.3363 | −205.8734 | −0.161 | O–H 0.96, O–H 0.96 | H–Se 3.20, O–Se 3.30 | 2.41 | 0.05 | yes |
| whole | whole | −221.3356 | −205.8734 | −0.160 | O–H 0.96, O–H 0.96 | H–Se 2.84, O–Se 3.57 | 2.72 | 0.04 | yes |
| whole | whole | −221.3341 | −205.8734 | −0.159 | O–H 0.96, O–H 0.96 | H–Se 3.13, O–Se 3.30 | 2.41 | 0.05 | yes |
| whole | whole | −221.3331 | −205.8734 | −0.158 | O–H 0.96, O–H 0.96 | H–Se 2.96, O–Se 3.28 | 2.44 | 0.08 | yes |
| whole | whole | −221.3291 | −205.8734 | −0.154 | O–H 0.96, O–H 0.96 | H–Se 2.72, O–Se 3.69 | 2.76 | 0.03 | yes |
| whole | whole | −221.3286 | −205.8734 | −0.153 | O–H 0.96, O–H 0.96 | H–Se 2.73, O–Se 3.68 | 2.77 | 0.06 | yes |
| split | whole | −221.3263 | −205.8734 | −0.151 | O–H 0.96, O–H 0.96 | H–Se 2.69, O–Se 3.65 | 2.84 | 0.05 | yes |
| split | whole | −221.3263 | −205.8734 | −0.151 | O–H 0.96, O–H 0.96 | H–Se 2.82, O–Se 3.34 | 2.51 | 0.04 | yes |
| whole | whole | −221.3214 | −205.8734 | −0.146 | O–H 0.96, O–H 0.96 | H–Se 2.80, O–Se 3.63 | 2.65 | 0.06 | yes |
| split | whole | −221.3190 | −205.8734 | −0.144 | O–H 0.96, O–H 0.96 | H–Se 2.74, O–Se 3.68 | 2.94 | 0.04 | yes |
| whole | whole | −221.3122 | −205.8734 | −0.137 | O–H 0.96, O–H 0.96 | H–Se 3.02, O–Se 3.37 | 2.68 | 0.08 | yes |
| whole | whole | −221.3064 | −205.8734 | −0.131 | O–H 0.96, O–H 0.96 | H–Se 2.80, O–Se 3.66 | 3.11 | 0.05 | yes |
| whole | whole | −221.2933 | −205.8734 | −0.118 | O–H 0.96, O–H 0.96 | H–Se 2.71, O–Se 3.51 | 2.81 | 0.09 | yes |
| whole | whole | −221.2887 | −205.8734 | −0.113 | O–H 0.96, O–H 0.96 | H–Se 2.67, O–Se 3.54 | 3.13 | 0.07 | yes |
| split | split | −220.1816 | −205.8734 | 0.994 | O–H 0.97 | H–Se 1.48, O–Zn 2.05 | −1.39 | 2.08 | yes |
| split | split | −219.5497 | −205.8734 | 1.626 | O–H 0.96 | H–Se 1.49, O–Zn 1.81 | 0.12 | 2.05 | yes |
| split | split | −219.2118 | −205.8734 | 1.964 | O–H 0.96 | H–Se 1.47, O–Sb 2.01 | 1.08 | 1.05 | yes |
| split | split | −218.9371 | −205.8734 | 2.238 | O–H 0.96 | H–Sb 1.73, O–Se 1.85 | 0.41 | 0.53 | yes |
| split | split | −218.7689 | −205.8734 | 2.406 | O–H 0.96 | H–Se 1.47, O–Se 1.98 | 0.01 | 0.84 | yes |
| split | split | −218.6258 | −205.8734 | 2.550 | O–H 0.96 | H–Se 1.47, O–Se 2.05 | 1.42 | 0.49 | yes |
| split | split | −218.6162 | −205.8734 | 2.559 | O–H 0.96 | H–Se 1.47, O–Se 2.05 | 1.40 | 0.45 | yes |
| split | split | −218.3893 | −205.8734 | 2.786 | O–H 0.97 | H–Se 1.48, O–Se 1.92 | 1.36 | 0.71 | yes, though still falling |
| split | split | −218.1912 | −205.8734 | 2.984 | O–H 0.97 | H–Se 1.48, O–Se 1.80 | 1.09 | 1.04 | yes |

#### CO₂

| Started | Ended | Energy (eV) | E_slab (eV) | Adsorption energy (eV) | Its bonds (Å) | Closest contacts (Å) | Height (Å) | Face's largest move (Å) | Counts |
| --- | --- | --- | --- | --- | --- | --- | --- | --- | --- |
| whole | whole | −230.9483 | −205.8734 | −0.318 | C–O 1.16, C–O 1.16 | O–Se 3.50, C–Se 3.60 | 3.02 | 0.06 | yes |
| whole | whole | −230.9464 | −205.8734 | −0.316 | C–O 1.16, C–O 1.16 | O–Se 3.56, C–Se 3.72 | 3.12 | 0.02 | yes |
| whole | whole | −230.9449 | −205.8734 | −0.314 | C–O 1.16, C–O 1.16 | O–Se 3.46, C–Se 3.58 | 3.03 | 0.04 | yes |
| whole | whole | −230.9427 | −205.8734 | −0.312 | C–O 1.16, C–O 1.16 | O–Se 3.55, C–Se 3.74 | 3.11 | 0.06 | yes |
| whole | whole | −230.9380 | −205.8734 | −0.308 | C–O 1.16, C–O 1.16 | O–Se 3.79, C–Se 3.81 | 3.58 | 0.03 | yes |
| whole | whole | −230.9377 | −205.8734 | −0.307 | C–O 1.16, C–O 1.16 | C–Se 3.68, O–Se 3.77 | 3.38 | 0.07 | yes |
| whole | whole | −230.9376 | −205.8734 | −0.307 | C–O 1.16, C–O 1.16 | C–Se 3.61, O–Se 3.70 | 3.49 | 0.03 | yes |
| whole | whole | −230.9356 | −205.8734 | −0.305 | C–O 1.16, C–O 1.16 | O–Se 3.49, C–Se 3.80 | 3.27 | 0.06 | yes |
| whole | whole | −230.9349 | −205.8734 | −0.304 | C–O 1.16, C–O 1.16 | C–Se 3.50, O–Se 3.66 | 3.10 | 0.07 | yes |
| whole | whole | −230.9262 | −205.8734 | −0.296 | C–O 1.16, C–O 1.16 | C–Se 3.61, O–Se 3.66 | 3.17 | 0.06 | yes |
| whole | whole | −230.9251 | −205.8734 | −0.295 | C–O 1.16, C–O 1.16 | O–Se 3.59, C–Se 3.87 | 3.19 | 0.03 | yes |
| whole | whole | −230.9181 | −205.8734 | −0.288 | C–O 1.16, C–O 1.16 | O–Se 3.64, C–Se 3.83 | 3.24 | 0.03 | yes |
| whole | whole | −230.9030 | −205.8734 | −0.273 | C–O 1.16, C–O 1.16 | C–Se 3.57, O–Se 3.62 | 3.01 | 0.07 | yes |
| whole | whole | −230.8947 | −205.8734 | −0.264 | C–O 1.16, C–O 1.16 | O–Se 3.44, C–Se 3.44 | 3.38 | 0.04 | yes |

#### CO

| Started | Ended | Energy (eV) | E_slab (eV) | Adsorption energy (eV) | Its bonds (Å) | Closest contacts (Å) | Height (Å) | Face's largest move (Å) | Counts |
| --- | --- | --- | --- | --- | --- | --- | --- | --- | --- |
| whole | whole | −222.0561 | −205.8734 | −0.143 | O–C 1.13 | O–Se 3.65, C–Se 3.79 | 3.17 | 0.05 | yes |
| whole | whole | −222.0532 | −205.8734 | −0.140 | O–C 1.13 | O–Se 3.67, C–Se 3.87 | 3.20 | 0.04 | yes |
| whole | whole | −222.0383 | −205.8734 | −0.125 | O–C 1.13 | O–Se 3.77, C–Se 3.86 | 3.25 | 0.04 | yes |
| whole | whole | −222.0318 | −205.8734 | −0.119 | O–C 1.13 | C–Se 3.80, O–Se 3.82 | 3.34 | 0.07 | yes |
| whole | whole | −222.0307 | −205.8734 | −0.118 | O–C 1.13 | C–Se 3.70, O–Se 3.86 | 3.10 | 0.02 | yes |
| whole | whole | −222.0305 | −205.8734 | −0.118 | O–C 1.13 | C–Se 3.60, O–Se 3.75 | 3.01 | 0.03 | yes |
| whole | whole | −222.0294 | −205.8734 | −0.117 | O–C 1.13 | O–Se 3.74, C–Se 3.74 | 3.01 | 0.04 | yes |
| whole | whole | −222.0247 | −205.8734 | −0.112 | O–C 1.13 | C–Se 3.67, O–Se 3.79 | 3.02 | 0.05 | yes |
| whole | whole | −222.0233 | −205.8734 | −0.110 | O–C 1.13 | O–Se 3.69, C–Se 3.71 | 3.16 | 0.05 | yes |
| whole | whole | −222.0197 | −205.8734 | −0.107 | O–C 1.13 | C–Se 3.59, O–Se 3.75 | 2.95 | 0.06 | yes |
| whole | whole | −222.0183 | −205.8734 | −0.105 | O–C 1.13 | C–Se 3.61, O–Se 3.79 | 3.50 | 0.04 | yes |
| whole | whole | −222.0114 | −205.8734 | −0.098 | O–C 1.13 | O–Se 3.60, C–Se 3.63 | 3.02 | 0.04 | yes |
| whole | whole | −222.0093 | −205.8734 | −0.096 | O–C 1.13 | O–Se 3.77, C–Se 3.79 | 3.18 | 0.05 | yes |
| whole | whole | −222.0029 | −205.8734 | −0.090 | O–C 1.13 | C–Se 3.65, O–Se 3.84 | 3.67 | 0.04 | yes |

#### NH₃

| Started | Ended | Energy (eV) | E_slab (eV) | Adsorption energy (eV) | Its bonds (Å) | Closest contacts (Å) | Height (Å) | Face's largest move (Å) | Counts |
| --- | --- | --- | --- | --- | --- | --- | --- | --- | --- |
| whole | whole | −226.9156 | −205.8734 | −0.265 | N–H 1.01, N–H 1.01, N–H 1.01 | N–Se 3.18, H–Se 3.27 | 2.43 | 0.06 | yes |
| whole | whole | −226.9156 | −205.8734 | −0.265 | N–H 1.01, N–H 1.01, N–H 1.01 | N–Se 3.17, H–Se 3.29 | 2.45 | 0.06 | yes |
| whole | whole | −226.9143 | −205.8734 | −0.264 | N–H 1.01, N–H 1.01, N–H 1.01 | N–Se 3.21, H–Se 3.25 | 2.41 | 0.08 | yes |
| whole | whole | −226.9122 | −205.8734 | −0.262 | N–H 1.01, N–H 1.01, N–H 1.01 | N–Se 3.15, H–Se 3.29 | 2.46 | 0.07 | yes |
| whole | whole | −226.8005 | −205.8734 | −0.150 | N–H 1.01, N–H 1.01, N–H 1.01 | H–Se 3.05, N–Se 3.37 | 2.94 | 0.05 | yes |
| whole | whole | −226.8002 | −205.8734 | −0.150 | N–H 1.01, N–H 1.01, N–H 1.01 | H–Se 3.26, N–Se 3.49 | 2.95 | 0.06 | yes |
| whole | whole | −226.7963 | −205.8734 | −0.146 | N–H 1.01, N–H 1.01, N–H 1.01 | H–Se 2.86, N–Se 3.73 | 3.06 | 0.09 | yes |
| whole | whole | −226.7959 | −205.8734 | −0.146 | N–H 1.01, N–H 1.01, N–H 1.01 | H–Se 2.97, N–Se 3.92 | 3.29 | 0.05 | yes |
| whole | whole | −226.7834 | −205.8734 | −0.133 | N–H 1.01, N–H 1.01, N–H 1.01 | H–Se 3.13, N–Se 3.91 | 3.29 | 0.05 | yes |
| whole | whole | −226.7834 | −205.8734 | −0.133 | N–H 1.01, N–H 1.01, N–H 1.01 | H–Se 2.87, N–Se 3.81 | 3.16 | 0.07 | yes |
| whole | whole | −226.7734 | −205.8734 | −0.123 | N–H 1.01, N–H 1.01, N–H 1.01 | H–Se 2.91, N–Se 3.85 | 3.49 | 0.07 | yes |
| whole | whole | −226.7720 | −205.8734 | −0.122 | N–H 1.01, N–H 1.01, N–H 1.01 | H–Se 3.04, N–Se 3.89 | 3.04 | 0.07 | yes |
| whole | whole | −226.7683 | −205.8734 | −0.118 | N–H 1.01, N–H 1.01, N–H 1.01 | H–Se 3.32, N–Se 3.42 | 2.93 | 0.08 | yes |
| whole | whole | −226.7644 | −205.8734 | −0.114 | N–H 1.01, N–H 1.01, N–H 1.01 | H–Se 3.19, N–Se 3.73 | 3.58 | 0.07 | yes |

For the most strongly bound try, CO₂, E = −230.9483 − (−205.8734) − (−24.7570) = −0.318 eV.

### The check in DFT

These lowest tries are run as they are in r²SCAN+rVV10, with a dipole correction, a 600 eV cutoff and a 2×3×1 mesh. Forces remain, since DFT relaxes nothing here and the held atoms never moved. For the clean slab VASP printed:

```
       N       E                     dE             d eps       ncg     rms          rms(c)
DAV:   1    -0.647826357881E+03   -0.64783E+03   -0.11908E+01  4408   0.242E+01    0.406E+00
DAV:   2    -0.647570201742E+03    0.25616E+00   -0.21281E+00  3344   0.242E+01    0.184E+00
DAV:   3    -0.647629404005E+03   -0.59202E-01   -0.51956E-01  4096   0.852E+00    0.127E+00
DAV:   4    -0.647630542782E+03   -0.11388E-02   -0.10454E-01  3456   0.693E+00    0.477E-01
DAV:   5    -0.647640661371E+03   -0.10119E-01   -0.12533E-01  4624   0.276E+00    0.222E-01
DAV:   6    -0.647642485762E+03   -0.18244E-02   -0.22216E-02  4528   0.110E+00    0.137E-01
DAV:   7    -0.647642671801E+03   -0.18604E-03   -0.34361E-03  3472   0.744E-01    0.471E-02
DAV:   8    -0.647642840761E+03   -0.16896E-03   -0.16807E-03  3296   0.574E-01    0.312E-02
DAV:   9    -0.647642949967E+03   -0.10921E-03   -0.11345E-03  2888   0.273E-01    0.266E-02
DAV:  10    -0.647642934518E+03    0.15449E-04   -0.12274E-04  2024   0.131E-01
   1 F= -.64764293E+03 E0= -.64764293E+03  d E =-.358192E-11

  FREE ENERGIE OF THE ION-ELECTRON SYSTEM (eV)
  ---------------------------------------------------
  free  energy   TOTEN  =      -647.64293452 eV

  energy  without entropy=     -647.64293452  energy(sigma->0) =     -647.64293452

 dipolmoment           0.000000      0.000000     -0.335612 electrons x Angstroem
```

With CO₂:

```
       N       E                     dE             d eps       ncg     rms          rms(c)
DAV:   1    -0.673177175745E+03   -0.67318E+03   -0.12199E+01  4600   0.236E+01    0.405E+00
DAV:   2    -0.672909881024E+03    0.26729E+00   -0.19210E+00  3464   0.234E+01    0.191E+00
DAV:   3    -0.672975301788E+03   -0.65421E-01   -0.65559E-01  4224   0.107E+01    0.129E+00
DAV:   4    -0.672976485738E+03   -0.11840E-02   -0.12932E-01  3664   0.724E+00    0.585E-01
DAV:   5    -0.672991986583E+03   -0.15501E-01   -0.17901E-01  4960   0.268E+00    0.237E-01
DAV:   6    -0.672992929358E+03   -0.94278E-03   -0.14732E-02  4560   0.120E+00    0.123E-01
DAV:   7    -0.672993530177E+03   -0.60082E-03   -0.59156E-03  3968   0.711E-01    0.550E-02
DAV:   8    -0.672993631748E+03   -0.10157E-03   -0.13486E-03  2992   0.640E-01    0.299E-02
DAV:   9    -0.672993818936E+03   -0.18719E-03   -0.15032E-03  3544   0.226E-01    0.273E-02
DAV:  10    -0.672993833847E+03   -0.14911E-04   -0.16782E-04  2272   0.148E-01
   1 F= -.67299383E+03 E0= -.67299383E+03  d E =-.760981E-23

  FREE ENERGIE OF THE ION-ELECTRON SYSTEM (eV)
  ---------------------------------------------------
  free  energy   TOTEN  =      -672.99383385 eV

  energy  without entropy=     -672.99383385  energy(sigma->0) =     -672.99383385

 dipolmoment           0.000000      0.000000     -0.338131 electrons x Angstroem

 POSITION                                       TOTAL-FORCE (eV/Angst)
 -----------------------------------------------------------------------------------
      6.72379      1.67583     35.40536        -0.002805      0.006515     -0.027424
      5.70499      1.20431     35.69667        -0.107839     -0.056381     -0.008257
      7.74251      2.14956     35.11265         0.147376      0.040045     -0.022962
      2.28017      3.77294     10.53803        -0.000818      0.004382      0.007958
      2.28363      2.87860     24.32048        -0.000531     -0.006863      0.076744
      6.18445      3.77294     10.53803        -0.000971      0.004239      0.008060
      6.18790      2.87860     24.32048        -0.001105     -0.006926      0.076296
      0.32850      4.02735      7.36213         0.001545      0.030812      0.045007
      2.28094      0.61049      8.38758        -0.000190     -0.010395      0.041078
      0.32341      3.75499     13.73400         0.002043     -0.024192      0.039822
      0.33189      3.08461     21.20800        -0.000941      0.020189      0.067431
      2.28492      6.10923     22.13300        -0.000551      0.017952      0.083364
      0.32678      2.85900     27.51973        -0.001679     -0.007221      0.044717
      4.23277      4.02735      7.36213         0.001554      0.030984      0.045235
      6.18521      0.61049      8.38758        -0.000282     -0.010220      0.041231
      4.22768      3.75499     13.73400         0.001985     -0.024129      0.039872
      4.23616      3.08461     21.20800        -0.000660      0.020076      0.067344
      6.18919      6.10923     22.13300        -0.000817      0.018631      0.085747
      4.23105      2.85900     27.51973         0.001127     -0.010371      0.041266
      2.28101      4.70051      8.42309         0.004803      0.002531     -0.062274
      2.28157      1.43966     10.53677        -0.000936     -0.010725     -0.058539
      0.32798      4.53559     11.57321         0.003022     -0.014047     -0.042040
      0.32772      1.42036     13.99499         0.003091      0.025921     -0.052804
      2.28040      1.59386     17.50820         0.000937     -0.005765     -0.060554
      2.28406      3.82777     22.22066         0.002863      0.002733     -0.127044
      2.28543      0.54158     24.29641         0.000032      0.002221     -0.104212
      0.33144      3.63834     25.35624         0.003238     -0.019635     -0.036709
      0.33056      0.52484     27.76318         0.010307      0.035492     -0.078996
      2.28626      0.72562     31.26959         0.002567      0.069053     -0.055337
      6.18529      4.70051      8.42309         0.004659      0.002488     -0.062222
      6.18584      1.43966     10.53677        -0.000906     -0.010714     -0.058778
      4.23226      4.53559     11.57321         0.002967     -0.013995     -0.042008
      4.23200      1.42036     13.99499         0.003089      0.025884     -0.052822
      6.18467      1.59386     17.50820         0.000941     -0.005585     -0.060485
      6.18833      3.82777     22.22066         0.002908      0.001850     -0.127372
      6.18970      0.54158     24.29641         0.001016      0.004432     -0.103196
      4.23571      3.63834     25.35624         0.003556     -0.019592     -0.038272
      4.23483      0.52484     27.76318        -0.028064      0.033704     -0.073596
      6.18689      0.71925     31.22667         0.002060      0.046603     -0.032946
      0.32911      0.58098     11.69727        -0.005412     -0.009587     -0.007039
      2.27982      0.74464     15.22426        -0.004003     -0.027765      0.145680
      2.28126      3.88636     18.33001        -0.001520      0.004907      0.035890
      0.32842      0.58129     18.61806         0.002126     -0.003658      0.027653
      0.33337      6.07338     25.46079         0.008024     -0.011624      0.021870
      2.28023      6.24100     28.99782         0.017147     -0.016135      0.065003
      2.28577      3.00407     32.13285         0.017243      0.076398     -0.020963
      0.32343      6.13902     32.38602         0.021517     -0.048448      0.054428
      4.23338      0.58098     11.69727        -0.005423     -0.009606     -0.006840
      6.18409      0.74464     15.22426        -0.003916     -0.027636      0.145994
      6.18553      3.88636     18.33001        -0.001416      0.004668      0.035852
      4.23270      0.58129     18.61806         0.002401     -0.003651      0.027704
      4.23765      6.07338     25.46079        -0.008387     -0.011840      0.023121
      6.18566      6.21530     28.97398         0.011170     -0.045802      0.119825
      6.18060      2.99236     32.09602        -0.011784      0.044300     -0.030368
      4.24648      6.13624     32.38503        -0.051550     -0.071460      0.024939
      0.32950      5.04033     16.92215        -0.001286      0.037633     -0.064585
      0.34302      4.18090     30.72429        -0.015167     -0.050895      0.023822
      4.23377      5.04033     16.92215        -0.001139      0.037923     -0.063730
      4.22944      4.18670     30.71269        -0.027219     -0.057707      0.019422
 -----------------------------------------------------------------------------------
    total drift:                                0.033684      0.032459      0.132794
```

For CO₂ alone:

```
  FREE ENERGIE OF THE ION-ELECTRON SYSTEM (eV)
  ---------------------------------------------------
  free  energy   TOTEN  =       -25.19075556 eV

  energy  without entropy=      -25.19075556  energy(sigma->0) =      -25.19075556
```

So E = −672.9938 − (−647.6429) − (−25.1908) = −0.160 eV, against PET-MAD's −0.318. The largest force on the molecule's atoms is 0.15 eV/Å.

With NH₃:

```
       N       E                     dE             d eps       ncg     rms          rms(c)
DAV:   1    -0.668237579715E+03   -0.66824E+03   -0.11835E+01  4488   0.237E+01    0.397E+00
DAV:   2    -0.667969731311E+03    0.26785E+00   -0.18989E+00  3352   0.238E+01    0.192E+00
DAV:   3    -0.668046307283E+03   -0.76576E-01   -0.86405E-01  4200   0.121E+01    0.136E+00
DAV:   4    -0.668048653966E+03   -0.23467E-02   -0.16078E-01  3696   0.739E+00    0.693E-01
DAV:   5    -0.668062847528E+03   -0.14194E-01   -0.17327E-01  4832   0.287E+00    0.246E-01
DAV:   6    -0.668063976748E+03   -0.11292E-02   -0.17034E-02  4192   0.176E+00    0.137E-01
DAV:   7    -0.668064755227E+03   -0.77848E-03   -0.80015E-03  3856   0.885E-01    0.754E-02
DAV:   8    -0.668065053088E+03   -0.29786E-03   -0.31563E-03  3600   0.590E-01    0.383E-02
DAV:   9    -0.668065202033E+03   -0.14895E-03   -0.10645E-03  3104   0.334E-01    0.272E-02
DAV:  10    -0.668065272599E+03   -0.70566E-04   -0.30415E-04  2600   0.194E-01    0.122E-02
DAV:  11    -0.668065348414E+03   -0.75814E-04   -0.78702E-05  2032   0.132E-01    0.574E-03
DAV:  12    -0.668065386623E+03   -0.38210E-04   -0.51014E-05  1896   0.112E-01
   1 F= -.66806539E+03 E0= -.66806539E+03  d E =-.245473E-24

  FREE ENERGIE OF THE ION-ELECTRON SYSTEM (eV)
  ---------------------------------------------------
  free  energy   TOTEN  =      -668.06538662 eV

  energy  without entropy=     -668.06538662  energy(sigma->0) =     -668.06538662

 dipolmoment           0.000000      0.000000     -0.636417 electrons x Angstroem

 POSITION                                       TOTAL-FORCE (eV/Angst)
 -----------------------------------------------------------------------------------
      7.30189      1.70229     34.96751        -0.096005     -0.043771      0.039366
      1.11812      1.58399     34.98681         0.081497     -0.040446      0.034862
      0.40839      3.03223     34.75031         0.005797      0.101100     -0.011303
      0.34013      2.04582     34.53296         0.007650      0.001369      0.008290
      2.28017      3.77294     10.53803        -0.001013      0.004502      0.007904
      2.28363      2.87860     24.32048         0.001681     -0.006719      0.076744
      6.18445      3.77294     10.53803        -0.001167      0.004364      0.007906
      6.18790      2.87860     24.32048        -0.003652     -0.006614      0.076939
      0.32850      4.02735      7.36213         0.001378      0.030125      0.049421
      2.28094      0.61049      8.38758        -0.000509     -0.010428      0.042992
      0.32341      3.75499     13.73400         0.001742     -0.021405      0.042775
      0.33189      3.08461     21.20800        -0.001138      0.017428      0.067314
      2.28492      6.10923     22.13300         0.000039      0.021527      0.082281
      0.32678      2.85900     27.51973         0.002431     -0.007739      0.007182
      4.23277      4.02735      7.36213         0.001339      0.030132      0.049438
      6.18521      0.61049      8.38758        -0.000422     -0.010342      0.043140
      4.22768      3.75499     13.73400         0.001762     -0.020933      0.042801
      4.23616      3.08461     21.20800        -0.001000      0.017691      0.067171
      6.18919      6.10923     22.13300        -0.001383      0.021544      0.082122
      4.23105      2.85900     27.51973        -0.003219     -0.019425      0.042991
      2.28101      4.70051      8.42309         0.004450      0.002152     -0.064702
      2.28157      1.43966     10.53677        -0.001110     -0.010952     -0.060677
      0.32798      4.53559     11.57321         0.002819     -0.014964     -0.040467
      0.32772      1.42036     13.99499         0.002858      0.024940     -0.052419
      2.28040      1.59386     17.50820         0.000741     -0.005921     -0.058761
      2.28406      3.82777     22.22066         0.003064      0.000528     -0.128354
      2.28543      0.54158     24.29641        -0.003743      0.004022     -0.103661
      0.33144      3.63834     25.35624         0.003623     -0.021371     -0.029187
      0.33056      0.52484     27.76318         0.024433      0.038944     -0.070175
      2.29116      0.69398     31.24528         0.006673      0.058797     -0.023501
      6.18529      4.70051      8.42309         0.004523      0.002069     -0.064697
      6.18584      1.43966     10.53677        -0.001107     -0.010929     -0.060669
      4.23226      4.53559     11.57321         0.002793     -0.015013     -0.040460
      4.23200      1.42036     13.99499         0.002819      0.024935     -0.052351
      6.18467      1.59386     17.50820         0.000733     -0.005905     -0.058815
      6.18833      3.82777     22.22066         0.002296      0.000567     -0.128367
      6.18970      0.54158     24.29641         0.003191      0.003995     -0.103688
      4.23571      3.63834     25.35624         0.002934     -0.017921     -0.044983
      4.23483      0.52484     27.76318         0.004430      0.019841     -0.050665
      6.20931      0.70020     31.24924         0.001281      0.053174     -0.015722
      0.32911      0.58098     11.69727        -0.005678     -0.009186     -0.005696
      2.27982      0.74464     15.22426        -0.004332     -0.028615      0.145655
      2.28126      3.88636     18.33001        -0.001739      0.005329      0.037477
      0.32842      0.58129     18.61806         0.002030     -0.003892      0.029335
      0.33337      6.07338     25.46079         0.001965     -0.013038      0.020520
      2.28246      6.21358     28.98380        -0.019889     -0.032993      0.061038
      2.32063      2.97135     32.09980         0.031796      0.092691     -0.023575
      0.34779      6.08771     32.38336        -0.010032     -0.016341     -0.005184
      4.23338      0.58098     11.69727        -0.005538     -0.009290     -0.005826
      6.18409      0.74464     15.22426        -0.003919     -0.028613      0.145739
      6.18553      3.88636     18.33001        -0.001604      0.005236      0.037443
      4.23270      0.58129     18.61806         0.002049     -0.003876      0.029448
      4.23765      6.07338     25.46079         0.003003     -0.012933      0.028320
      6.19152      6.22660     28.98548         0.025770     -0.045300      0.061108
      6.18882      2.97517     32.11058        -0.036426      0.074965     -0.048400
      4.25188      6.11182     32.38135        -0.006737     -0.070014      0.029309
      0.32950      5.04033     16.92215        -0.001293      0.035870     -0.063785
      0.35249      4.14066     30.71628        -0.012499     -0.084153     -0.005806
      4.23377      5.04033     16.92215        -0.001335      0.035937     -0.064226
      4.26143      4.16388     30.69774        -0.019102     -0.084734     -0.010912
 -----------------------------------------------------------------------------------
    total drift:                                0.046916      0.033776      0.130672
```

For NH₃ alone:

```
  FREE ENERGIE OF THE ION-ELECTRON SYSTEM (eV)
  ---------------------------------------------------
  free  energy   TOTEN  =       -20.19720939 eV

  energy  without entropy=      -20.19720939  energy(sigma->0) =      -20.19720939
```

So E = −668.0654 − (−647.6429) − (−20.1972) = −0.225 eV, against PET-MAD's −0.265. The largest force on the molecule's atoms is 0.11 eV/Å.

With H₂O:

```
       N       E                     dE             d eps       ncg     rms          rms(c)
DAV:   1    -0.663093483069E+03   -0.66309E+03   -0.11858E+01  4632   0.227E+01    0.400E+00
DAV:   2    -0.662835078269E+03    0.25840E+00   -0.18199E+00  3376   0.226E+01    0.191E+00
DAV:   3    -0.662902196628E+03   -0.67118E-01   -0.67032E-01  4240   0.105E+01    0.130E+00
DAV:   4    -0.662901050968E+03    0.11457E-02   -0.10795E-01  3664   0.714E+00    0.550E-01
DAV:   5    -0.662912678378E+03   -0.11627E-01   -0.13874E-01  4992   0.239E+00    0.241E-01
DAV:   6    -0.662913301970E+03   -0.62359E-03   -0.11625E-02  4544   0.114E+00    0.141E-01
DAV:   7    -0.662913800926E+03   -0.49896E-03   -0.33137E-03  3664   0.797E-01    0.597E-02
DAV:   8    -0.662914032142E+03   -0.23122E-03   -0.22067E-03  3384   0.743E-01    0.372E-02
DAV:   9    -0.662914305954E+03   -0.27381E-03   -0.22599E-03  3720   0.282E-01    0.302E-02
DAV:  10    -0.662914286966E+03    0.18987E-04   -0.18265E-04  2296   0.157E-01
   1 F= -.66291429E+03 E0= -.66291429E+03  d E =-.127174E-20

  FREE ENERGIE OF THE ION-ELECTRON SYSTEM (eV)
  ---------------------------------------------------
  free  energy   TOTEN  =      -662.91428697 eV

  energy  without entropy=     -662.91428697  energy(sigma->0) =     -662.91428697

 dipolmoment           0.000000      0.000000     -0.297784 electrons x Angstroem

 POSITION                                       TOTAL-FORCE (eV/Angst)
 -----------------------------------------------------------------------------------
      1.19877      3.20562     35.11432         0.063978      0.006373      0.031184
      0.16500      4.09785     34.45642        -0.003595      0.041375      0.000991
      0.28118      3.21862     34.83257        -0.067493     -0.045728     -0.039380
      2.28017      3.77294     10.53803        -0.000389      0.005110      0.007437
      2.28363      2.87860     24.32048         0.000764     -0.005842      0.076936
      6.18445      3.77294     10.53803        -0.000474      0.005374      0.007419
      6.18790      2.87860     24.32048        -0.001543     -0.005780      0.076945
      0.32850      4.02735      7.36213         0.002507      0.033245      0.047906
      2.28094      0.61049      8.38758         0.000229     -0.013296      0.041948
      0.32341      3.75499     13.73400         0.002385     -0.024444      0.039691
      0.33189      3.08461     21.20800        -0.000355      0.021599      0.069398
      2.28492      6.10923     22.13300         0.000311      0.017459      0.086968
      0.32678      2.85900     27.51973         0.000802     -0.005398      0.045127
      4.23277      4.02735      7.36213         0.001438      0.033189      0.047646
      6.18521      0.61049      8.38758         0.000207     -0.012923      0.041465
      4.22768      3.75499     13.73400         0.002545     -0.024655      0.039332
      4.23616      3.08461     21.20800        -0.000392      0.021444      0.069131
      6.18919      6.10923     22.13300        -0.000655      0.017315      0.086468
      4.23105      2.85900     27.51973        -0.000326     -0.018558      0.036601
      2.28101      4.70051      8.42309         0.005142      0.004142     -0.061878
      2.28157      1.43966     10.53677        -0.000460     -0.010532     -0.058208
      0.32798      4.53559     11.57321         0.003514     -0.013711     -0.041338
      0.32772      1.42036     13.99499         0.003510      0.027908     -0.052731
      2.28040      1.59386     17.50820         0.001422     -0.005249     -0.060606
      2.28406      3.82777     22.22066         0.003393      0.002673     -0.126392
      2.28543      0.54158     24.29641        -0.001773      0.004905     -0.103385
      0.33144      3.63834     25.35624         0.003970     -0.019920     -0.031751
      0.33056      0.52484     27.76318         0.014514      0.041158     -0.066884
      2.29353      0.70320     31.24570         0.009721      0.057451     -0.031871
      6.18529      4.70051      8.42309         0.005132      0.004075     -0.061603
      6.18584      1.43966     10.53677        -0.000475     -0.010486     -0.058267
      4.23226      4.53559     11.57321         0.003433     -0.013756     -0.041370
      4.23200      1.42036     13.99499         0.003564      0.027974     -0.052708
      6.18467      1.59386     17.50820         0.001363     -0.005332     -0.060540
      6.18833      3.82777     22.22066         0.003261      0.002792     -0.126254
      6.18970      0.54158     24.29641         0.003380      0.004527     -0.103605
      4.23571      3.63834     25.35624         0.003841     -0.019807     -0.039794
      4.23483      0.52484     27.76318         0.000504      0.029637     -0.049049
      6.18285      0.71358     31.25429        -0.005332      0.056245     -0.036735
      0.32911      0.58098     11.69727        -0.004485     -0.008468     -0.006735
      2.27982      0.74464     15.22426        -0.003569     -0.026481      0.146734
      2.28126      3.88636     18.33001        -0.001041      0.005156      0.036240
      0.32842      0.58129     18.61806         0.002691     -0.002433      0.027889
      0.33337      6.07338     25.46079        -0.000272     -0.011559      0.022710
      2.28119      6.21803     28.98470         0.000926     -0.040119      0.051974
      2.30642      2.98147     32.09954        -0.001903      0.076000     -0.033228
      0.33259      6.12756     32.40126         0.013659     -0.023693      0.023382
      4.23338      0.58098     11.69727        -0.005371     -0.008394     -0.006852
      6.18409      0.74464     15.22426        -0.003419     -0.026570      0.146745
      6.18553      3.88636     18.33001        -0.001042      0.005228      0.036275
      4.23270      0.58129     18.61806         0.002659     -0.002506      0.027723
      4.23765      6.07338     25.46079         0.002630     -0.011977      0.029358
      6.18958      6.22734     28.98849         0.002999     -0.029280      0.093381
      6.18443      2.98754     32.11786        -0.009610      0.077071     -0.027927
      4.23933      6.11407     32.39156        -0.019017     -0.054735      0.004030
      0.32950      5.04033     16.92215        -0.000733      0.037608     -0.060134
      0.33867      4.17531     30.73434        -0.003695     -0.119196     -0.015765
      4.23377      5.04033     16.92215        -0.000787      0.037550     -0.059827
      4.25720      4.17484     30.70076        -0.032191     -0.083755      0.015786
 -----------------------------------------------------------------------------------
    total drift:                                0.007715     -0.004553      0.087846
```

For H₂O alone:

```
  FREE ENERGIE OF THE ION-ELECTRON SYSTEM (eV)
  ---------------------------------------------------
  free  energy   TOTEN  =       -15.06444121 eV

  energy  without entropy=      -15.06444121  energy(sigma->0) =      -15.06444121
```

So E = −662.9143 − (−647.6429) − (−15.0644) = −0.207 eV, against PET-MAD's −0.185. The largest force on the molecule's atoms is 0.09 eV/Å.

### Result

| Molecule | PET-MAD (eV) | DFT at that geometry, where checked (eV) | Closest contacts (Å) |
| --- | --- | --- | --- |
| CO₂ | −0.32 | −0.16 | O–Se 3.50, C–Se 3.60 |
| NH₃ | −0.27 | −0.23 | N–Se 3.18, H–Se 3.27 |
| H₂O | −0.18 | −0.21 | H–Se 2.89, O–Se 3.32 |
| CO | −0.14 |  | O–Se 3.65, C–Se 3.79 |
| H₂O, split | 0.99 |  | H–Se 1.48, O–Zn 2.05 |

DFT differs from PET-MAD by +0.16, +0.04 and −0.02 eV. The largest in size, 0.16 eV, is taken as PET-MAD's error bar for the molecules that were checked.

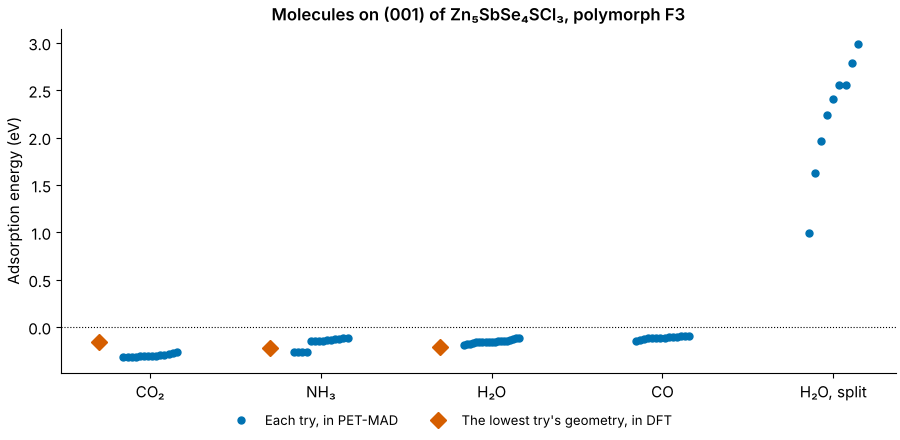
The adsorption energy at the end of each try that counts. Below zero the molecule is bound.

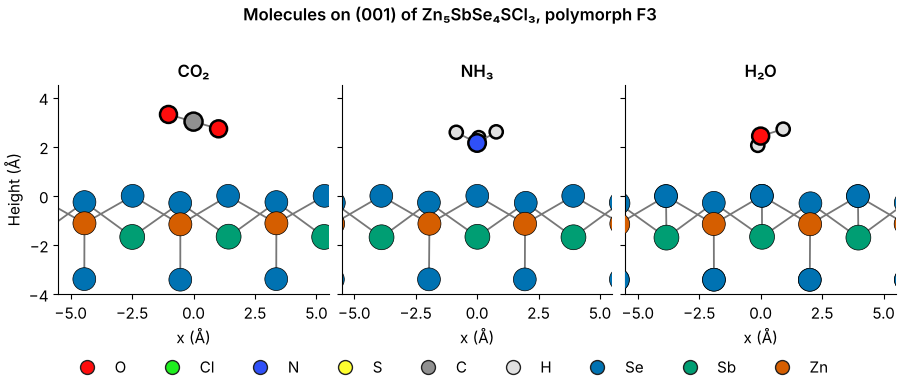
The geometries of the most strongly bound molecules in PET-MAD, seen along y, with a slice of the slab 7.2 Å deep. The molecule's atoms have heavy outlines and are drawn in front, and heights are from the face's outermost atom, which can lie outside the slice.

### Limits

These are static energies at 0 K for one molecule in each cell, with no zero-point energy or entropy. No barrier to splitting was calculated, and a search from random starts can miss the lowest site. Molecules with a spin, such as O₂, were left out, as PET-MAD has none. CO₂ was only started straight, and its lowest try stayed nearly so. Bent and bonded to the face, it might bind far more strongly. Under H₂O, split, an atom of the face moves 2.1 Å.
